# Simulated properties of Na2Cu4TeCl8, polymorph S777

The nominal charges in Na2Cu4TeCl8 are Na +1, Cu +2, Te -2 and Cl -1. A structure search gave the polymorphs and their orderings their names. “The learned potential” is the interatomic potential of that search. PET-MAD and PET-OMat are open learned potentials, and are named wherever they're used. Our DFT code, like VASP, is a plane-wave DFT code. These logs supplement a report on the compound, whose other calculations supply the inputs that aren't derived here.

S777, an ordered state, as relaxed in r²SCAN+rVV10 with no U, in fractional coordinates:
P1; a 3.731, b 8.953, c 9.929, α 93.5, β 100.7, γ 91.8
Na 0.899 0.085 0.829
Na 0.040 0.849 0.129
Cu 0.404 0.542 0.811
Cu 0.783 0.767 0.529
Cu 0.233 0.221 0.516
Cu 0.609 0.465 0.259
Te 0.030 0.342 0.121
Cl 0.465 0.959 0.973
Cl 0.368 0.292 0.751
Cl 0.974 0.580 0.951
Cl 0.842 0.027 0.555
Cl 0.679 0.395 0.480
Cl 0.337 0.710 0.648
Cl 0.116 0.130 0.280
Cl 0.625 0.722 0.295
Na has 6 Te/Cl at 2.62–3.54 Å; Cu has 4 or 5 Te/Cl at 2.25–2.62 Å; Te–Cl contacts of 2.53–2.79 Å.
By those neighbours, the Na polyhedra share corners and edges with one another and form chains; the Cu polyhedra share corners with one another and form sheets. All the bonds between cations and anions together form a three-dimensional network.

A calculation below may use another cell or other axes, or relax the structure again.

## Magnetism of Na2Cu4TeCl8, polymorph S777

The report has this polymorph's magnetic study, which fixed its Hubbard U as follows.

Our DFT code, linear response in r²SCAN+U, polymorph S777, in a first state, with U in = Cu 4.0 eV, cell repeated 2×1×1
Crystal: 30 atoms, lattice volume = 650.078 Å³
Cu (atom 10 and its equivalents): n₀ = 9.8583, χ₀ = -0.1354 eV⁻¹, χ = -0.0644 eV⁻¹, U = 8.325 eV
Cu (atom 11 and its equivalents): n₀ = 9.7838, χ₀ = -0.1951 eV⁻¹, χ = -0.0825 eV⁻¹, U = 7.097 eV
Cu (atom 12 and its equivalents): n₀ = 9.4777, χ₀ = -0.1963 eV⁻¹, χ = -0.1066 eV⁻¹, U = 4.155 eV
Cu (atom 13 and its equivalents): n₀ = 9.8026, χ₀ = -0.1111 eV⁻¹, χ = -0.0659 eV⁻¹, U = 6.661 eV

Our DFT code, linear response in r²SCAN+U, polymorph S777, in the lowest state of an earlier search, with U in = Cu 6.56 eV, cell repeated 2×1×1
Crystal: 30 atoms, lattice volume = 650.078 Å³
Cu (atom 10 and its equivalents): n₀ = 9.9025, χ₀ = -0.0487 eV⁻¹, χ = -0.0319 eV⁻¹, U = 10.854 eV
Cu (atom 11 and its equivalents): n₀ = 9.8338, χ₀ = -0.1039 eV⁻¹, χ = -0.0581 eV⁻¹, U = 7.468 eV
Cu (atom 12 and its equivalents): n₀ = 9.4348, χ₀ = -0.1637 eV⁻¹, χ = -0.0996 eV⁻¹, U = 3.883 eV
Cu (atom 13 and its equivalents): n₀ = 9.8449, χ₀ = -0.0642 eV⁻¹, χ = -0.0432 eV⁻¹, U = 8.054 eV

Our DFT code, linear response in r²SCAN+U, polymorph S777, in the lowest state of an earlier search, with U in = Cu 7.56 eV, cell repeated 2×1×1
Crystal: 30 atoms, lattice volume = 650.078 Å³
Cu (atom 10 and its equivalents): n₀ = 9.9135, χ₀ = -0.0352 eV⁻¹, χ = -0.0246 eV⁻¹, U = 12.334 eV
Cu (atom 11 and its equivalents): n₀ = 9.8514, χ₀ = -0.0866 eV⁻¹, χ = -0.0511 eV⁻¹, U = 8.033 eV
Cu (atom 12 and its equivalents): n₀ = 9.4114, χ₀ = -0.1522 eV⁻¹, χ = -0.0973 eV⁻¹, U = 3.678 eV
Cu (atom 13 and its equivalents): n₀ = 9.8592, χ₀ = -0.0524 eV⁻¹, χ = -0.0360 eV⁻¹, U = 9.075 eV

Our DFT code, linear response in r²SCAN+U, polymorph S777, in the lowest state of that study, with U in = Cu 2.97 eV, cell repeated 2×1×1
Crystal: 30 atoms, lattice volume = 650.078 Å³
Cu (atom 10 and its equivalents): n₀ = 9.8321, χ₀ = -0.2087 eV⁻¹, χ = -0.0813 eV⁻¹, U = 7.661 eV
Cu (atom 11 and its equivalents): n₀ = 9.7617, χ₀ = -0.2476 eV⁻¹, χ = -0.0921 eV⁻¹, U = 6.950 eV
Cu (atom 12 and its equivalents): n₀ = 9.4927, χ₀ = -0.2190 eV⁻¹, χ = -0.1103 eV⁻¹, U = 4.333 eV
Cu (atom 13 and its equivalents): n₀ = 9.7837, χ₀ = -0.1369 eV⁻¹, χ = -0.0746 eV⁻¹, U = 6.495 eV

U by element, polymorph S777. The U used comes from the state before the last search, as the mean over that element's sites, and the last column is how far it moves when recalculated in that search's lowest state
element  U used (eV)  from              change (eV)
Cu       2.97         matched to HSE06  3.39
Cu's change is to a value by linear response, so it mixes two definitions of U

## The Hubbard U of Na2Cu4TeCl8, polymorph S777

Semilocal functionals spread the electrons of a partly filled d or f shell too far, because each electron partly repels itself. DFT+U adds a penalty on fractional occupations of that shell, and its strength U has to come from somewhere. Here it is calculated in two ways, in VASP 6.6.1 with r²SCAN.

The structure is polymorph S777. These are its lattice vectors in Å, and its atoms with their fractional coordinates:

```
   3.7314    0.0117   -0.0033
  -0.3081    8.9473   -0.0131
  -1.8299   -0.6480    9.7374
1 Na 0.8990 0.0854 0.8294
2 Na 0.0404 0.8485 0.1291
3 Cl 0.4655 0.9589 0.9727
4 Cl 0.3683 0.2924 0.7512
5 Cl 0.9737 0.5798 0.9513
6 Cl 0.8422 0.0270 0.5548
7 Cl 0.6786 0.3954 0.4799
8 Cl 0.3373 0.7097 0.6484
9 Cl 0.1161 0.1304 0.2798
10 Cl 0.6249 0.7215 0.2950
11 Cu 0.4036 0.5423 0.8109
12 Cu 0.7826 0.7667 0.5286
13 Cu 0.2331 0.2209 0.5164
14 Cu 0.6088 0.4650 0.2585
15 Te 0.0305 0.3419 0.1212
```

### The U that matches a hybrid functional

A hybrid functional removes part of the same self-interaction error as a U does, with no parameter for each element. So one way to fix U is to ask at which value r²SCAN+U leaves the same moment on the open shell as HSE06 does. That moment measures how far the shell's electrons are shared with its neighbours. All these runs have the cell of 15 atoms, a 4×2×2 k-mesh and a cutoff of 500 eV, so that they can be compared directly. The U has Dudarev's form, in which it stands for U − J. Every run starts from the orbitals at U = 4 eV, directly or through its neighbours in U, and is restarted if it doesn't settle, sometimes from free atoms. The inputs shown are excerpts, and the cycles shown are the last start's last. HSE06 has PRECFOCK = Fast. In the tables of moments, ion 11 is Cu, ion 12 is Cu, ion 13 is Cu, ion 14 is Cu.

#### r²SCAN+U at U = 0 eV

```
DAV:  12    -0.139097734737E+03    0.98439E-04   -0.10204E-04  4560   0.293E-01    0.434E-02
DAV:  13    -0.139097722919E+03    0.11818E-04   -0.55295E-05  3550   0.263E-01
   1 F= -.13909772E+03 E0= -.13909576E+03  d E =-.391819E-02  mag=     1.5000

 magnetization (x)
# of ion       s       p       d       f       tot
   11        0.000   0.001   0.198   0.000   0.199
   12       -0.001   0.006   0.266  -0.000   0.272
   13       -0.002  -0.004   0.473  -0.000   0.466
   14       -0.001   0.004   0.091  -0.000   0.095
```

| Spin | Highest filled level (eV) | Lowest empty level (eV) |
| --- | --- | --- |
| 1 | 2.5430 | 3.8498 |
| 2 | 2.6910 | 2.7047 |

The number of filled bands differs between k-points. A band crosses the Fermi level on this mesh, so there is no gap.

#### r²SCAN+U at U = 2 eV

```
DAV:  12    -0.135937090413E+03    0.42897E-04   -0.13583E-04  5610   0.457E-01    0.201E-02
DAV:  13    -0.135937082297E+03    0.81167E-05   -0.11343E-05  2880   0.120E-01
   1 F= -.13593708E+03 E0= -.13593585E+03  d E =-.246131E-02  mag=     1.5000

 magnetization (x)
# of ion       s       p       d       f       tot
   11        0.000   0.000   0.168   0.000   0.168
   12       -0.001   0.006   0.247  -0.000   0.252
   13       -0.002  -0.004   0.545  -0.000   0.538
   14       -0.001   0.004   0.079  -0.000   0.082
```

| Spin | Highest filled level (eV) | Lowest empty level (eV) |
| --- | --- | --- |
| 1 | 2.4217 | 3.8049 |
| 2 | 2.5964 | 2.6384 |

The number of filled bands differs between k-points. A band crosses the Fermi level on this mesh, so there is no gap.

#### r²SCAN+U at U = 4 eV

```
ENCUT = 500
LASPH = True
LMAXMIX = 6
EDIFF = 1.4999999999999999e-05
ISMEAR = 0
SIGMA = 0.03
ISPIN = 2
LDAU = True
LDAUTYPE = 2
LDAUL = -1 -1 2 -1
LDAUU = 0 0 4 0
LDAUJ = 0 0 0 0
METAGGA = R2SCAN
ISTART = 0
ICHARG = 2
```

```
DAV:  25    -0.132969873384E+03   -0.19712E-04   -0.85881E-05  3670   0.178E-01    0.106E-02
DAV:  26    -0.132969885642E+03   -0.12258E-04   -0.10098E-04  3900   0.935E-02
   1 F= -.13296989E+03 E0= -.13296936E+03  d E =-.105189E-02  mag=     1.4998

 magnetization (x)
# of ion       s       p       d       f       tot
   11       -0.000  -0.000   0.120   0.000   0.120
   12       -0.001   0.005   0.244  -0.000   0.248
   13       -0.002  -0.004   0.645  -0.000   0.639
   14       -0.001   0.003   0.062   0.000   0.064
```

| Spin | Highest filled level (eV) | Lowest empty level (eV) |
| --- | --- | --- |
| 1 | 2.3409 | 3.7882 |
| 2 | 2.5123 | 2.5827 |

The number of filled bands differs between k-points. A band crosses the Fermi level on this mesh, so there is no gap.

#### r²SCAN+U at U = 6 eV

```
DAV:  14    -0.130215892337E+03   -0.13209E-04   -0.18236E-04  4270   0.355E-01    0.300E-02
DAV:  15    -0.130215905558E+03   -0.13221E-04   -0.11320E-04  4780   0.476E-01
   1 F= -.13021591E+03 E0= -.13021524E+03  d E =-.133952E-02  mag=     1.5000

 magnetization (x)
# of ion       s       p       d       f       tot
   11       -0.000  -0.000   0.066   0.000   0.065
   12       -0.000   0.004   0.271  -0.000   0.275
   13       -0.000  -0.002   0.749  -0.000   0.747
   14       -0.001   0.002   0.046   0.000   0.048
```

| Spin | Highest filled level (eV) | Lowest empty level (eV) |
| --- | --- | --- |
| 1 | 2.2858 | 3.7929 |
| 2 | 2.4467 | 2.5050 |

The number of filled bands differs between k-points. A band crosses the Fermi level on this mesh, so there is no gap.

#### r²SCAN+U at U = 8 eV

```
DAV:  29    -0.127674292392E+03   -0.44036E-04   -0.23828E-04  4840   0.375E-01    0.909E-03
DAV:  30    -0.127674306218E+03   -0.13826E-04   -0.79452E-05  3870   0.931E-02
   1 F= -.12767431E+03 E0= -.12767260E+03  d E =-.340368E-02  mag=     1.5000

 magnetization (x)
# of ion       s       p       d       f       tot
   11       -0.000  -0.001   0.028   0.000   0.027
   12        0.000   0.004   0.348  -0.000   0.352
   13        0.001  -0.001   0.827   0.000   0.828
   14       -0.000   0.001   0.021   0.000   0.021
```

| Spin | Highest filled level (eV) | Lowest empty level (eV) |
| --- | --- | --- |
| 1 | 2.3145 | 3.8874 |
| 2 | 2.4885 | 2.5052 |

The number of filled bands differs between k-points. A band crosses the Fermi level on this mesh, so there is no gap.

#### r²SCAN+U at U = 10 eV

```
DAV:  17    -0.125325112988E+03    0.27811E-06   -0.15318E-04  5320   0.186E-01    0.476E-02
DAV:  18    -0.125325104600E+03    0.83882E-05   -0.11632E-04  5330   0.492E-01
   1 F= -.12532510E+03 E0= -.12532312E+03  d E =-.396236E-02  mag=     1.5000

 magnetization (x)
# of ion       s       p       d       f       tot
   11       -0.000  -0.000   0.011   0.000   0.011
   12        0.001   0.004   0.413  -0.000   0.417
   13        0.003   0.001   0.877   0.000   0.881
   14       -0.000   0.000   0.004   0.000   0.005
```

| Spin | Highest filled level (eV) | Lowest empty level (eV) |
| --- | --- | --- |
| 1 | 2.3173 | 3.9461 |
| 2 | 2.6668 | 2.6801 |

The number of filled bands differs between k-points. A band crosses the Fermi level on this mesh, so there is no gap.

#### HSE06

```
ENCUT = 500
LASPH = True
LMAXMIX = 6
EDIFF = 5.9999999999999995e-05
ISMEAR = 0
SIGMA = 0.03
ISPIN = 2
GGA = PE
LHFCALC = True
HFSCREEN = 0.20787
PRECFOCK = Fast
ISTART = 1
ICHARG = 0
```

```
DAV:   5    -0.559344924973E+02   -0.10426E-04   -0.94635E-04  5610   0.140E+00    0.796E-02
DAV:   6    -0.559345131015E+02   -0.20604E-04   -0.50775E-04  4640   0.755E-01
   1 F= -.55934513E+02 E0= -.55934360E+02  d E =-.305559E-03  mag=     1.5000

 magnetization (x)
# of ion       s       p       d       f       tot
   11       -0.000  -0.000   0.094   0.000   0.093
   12       -0.001   0.005   0.241   0.000   0.245
   13       -0.003  -0.006   0.647   0.000   0.638
   14       -0.001   0.003   0.063   0.000   0.065
```

| Spin | Highest filled level (eV) | Lowest empty level (eV) |
| --- | --- | --- |
| 1 | 1.9703 | 3.7764 |
| 2 | 2.2442 | 2.3364 |

The number of filled bands differs between k-points. A band crosses the Fermi level on this mesh, so there is no gap.

#### Matching

Every run is a metal, so the gap fixes no U.

Cu's mean moment changes by only 0.0040 μB per eV where it meets HSE06's, at U = 2.4 eV, but the spin moves between its atoms, so they are matched one by one, on straight lines between the runs. Their root-mean-square difference from HSE06's moments is least at U = 4.2 eV, where it's 0.012 μB, against 0.152 at worst.

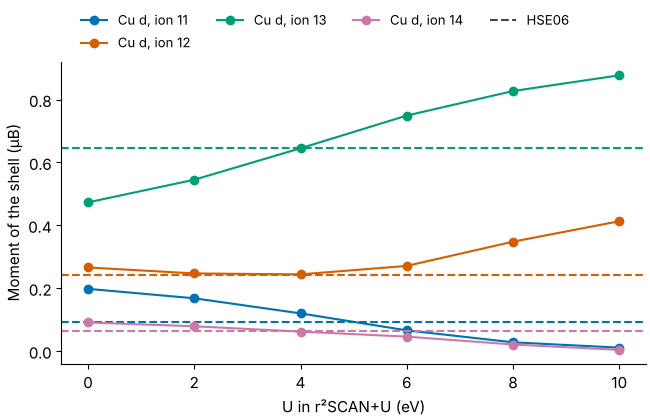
The open shell's moment in r²SCAN+U against U. The dashed lines are HSE06's values on the same cell and k-mesh.

### Linear response

The exact energy is straight between whole numbers of electrons, and a semilocal functional's is curved. DFT+U assumes that the same should hold for one shell. Linear response measures that curvature. The levels of one atom's shell are lowered by a small amount α, and the shell's electrons N are counted. With the density held the answer is χ₀ = dN/dα, which comes from the orbitals mixing anew, and in a metal also from their refilling. Once the density is self-consistent it is χ, which the electrons' repulsion has made smaller. Then U = 1/χ − 1/χ₀. In VASP the shift is LDAUTYPE = 3, whose LDAUU and LDAUJ lower the two spins' levels. It can't be joined with a U, so the state that answers is plain r²SCAN's. A meta-GGA's potential depends on the kinetic-energy density too, so that is held along with the density. The occupation matrices are held with them, which is why the bare count is read from the table of charges. Only the shifted atom's own answer is inverted, and not the matrix over all sites.

#### Cu (atom 13), in a cell of 15 atoms

The cell is the primitive one, which puts the shifted atom's nearest image 3.73 Å away, and the k-mesh is 7×3×3. The shifted atom is made a species of its own, so these outputs number the ions anew, with it as ion 1. Of the other Cu, ion 13 lies 3.93 Å from it, ion 14 lies 4.37 Å from it, ion 15 lies 3.89 Å from it.

The main lines of the ground state's input and its cycles, both from its last start if it needed several, the shell's occupation matrix for each spin, and the charges and moments:

```
ENCUT = 500
LASPH = True
LMAXMIX = 6
EDIFF = 3e-07
ISMEAR = 0
SIGMA = 0.1
ISPIN = 2
METAGGA = R2SCAN
LDAU = True
LDAUTYPE = 3
LDAUL = 2 -1 -1 -1 2
LDAUU = 0 0 0 0 0
LDAUJ = 0 0 0 0 0
ISTART = 0
ICHARG = 2
```

```
       N       E                     dE             d eps       ncg     rms          rms(c)
DAV:   1     0.300900005061E+04    0.30090E+04   -0.78418E+04 14295   0.221E+03
DAV:   2     0.193877759183E+03   -0.28151E+04   -0.26653E+04 17835   0.101E+03
DAV:   3    -0.152946540838E+03   -0.34682E+03   -0.34047E+03 21015   0.429E+02
DAV:   4    -0.175016467813E+03   -0.22070E+02   -0.21710E+02 21390   0.118E+02
DAV:   5    -0.175942371690E+03   -0.92590E+00   -0.91815E+00 21345   0.305E+01
DAV:   6    -0.175998034712E+03   -0.55663E-01   -0.55492E-01 21390   0.669E+00    0.181E+01
DAV:   7    -0.140339927594E+03    0.35658E+02   -0.48793E+01 18255   0.149E+02    0.122E+01
DAV:   8    -0.139574498263E+03    0.76543E+00   -0.44195E+00 19080   0.547E+01    0.915E+00
DAV:   9    -0.139294903567E+03    0.27959E+00   -0.78886E-01 19575   0.301E+01    0.708E+00
DAV:  10    -0.139205595182E+03    0.89308E-01   -0.23799E+00 18885   0.254E+01    0.565E+00
DAV:  11    -0.139122783538E+03    0.82812E-01   -0.65256E-01 19890   0.180E+01    0.326E+00
DAV:  12    -0.139110449739E+03    0.12334E-01   -0.35361E-01 19605   0.178E+01    0.237E+00
DAV:  13    -0.139095030174E+03    0.15420E-01   -0.11296E-01 20385   0.107E+01    0.137E+00
DAV:  14    -0.139087070314E+03    0.79599E-02   -0.43328E-02 21420   0.492E+00    0.781E-01
DAV:  15    -0.139083228078E+03    0.38422E-02   -0.21431E-02 19320   0.500E+00    0.393E-01
DAV:  16    -0.139082633396E+03    0.59468E-03   -0.56165E-03 21345   0.183E+00    0.254E-01
DAV:  17    -0.139082338595E+03    0.29480E-03   -0.21705E-03 17160   0.158E+00    0.194E-01
DAV:  18    -0.139081933148E+03    0.40545E-03   -0.23144E-03 17145   0.130E+00    0.113E-01
DAV:  19    -0.139081917565E+03    0.15583E-04   -0.59961E-04 21015   0.513E-01    0.858E-02
DAV:  20    -0.139081808497E+03    0.10907E-03   -0.21127E-04 18405   0.457E-01    0.489E-02
DAV:  21    -0.139081831061E+03   -0.22564E-04   -0.86938E-05 20400   0.210E-01    0.239E-02
DAV:  22    -0.139081837253E+03   -0.61921E-05   -0.23818E-05 21300   0.104E-01    0.192E-02
DAV:  23    -0.139081850918E+03   -0.13665E-04   -0.15217E-05 18960   0.109E-01    0.697E-03
DAV:  24    -0.139081854935E+03   -0.40168E-05   -0.27931E-06 13890   0.481E-02    0.540E-03
DAV:  25    -0.139081857452E+03   -0.25165E-05   -0.15581E-06 11340   0.348E-02    0.222E-03
DAV:  26    -0.139081858582E+03   -0.11305E-05   -0.19819E-07  8205   0.144E-02    0.178E-03
DAV:  27    -0.139081859040E+03   -0.45748E-06   -0.13799E-07  8490   0.146E-02    0.780E-04
DAV:  28    -0.139081859406E+03   -0.36625E-06   -0.14605E-07  8310   0.745E-03    0.417E-04
DAV:  29    -0.139081859467E+03   -0.61438E-07   -0.10084E-07  8370   0.717E-03
   1 F= -.13908186E+03 E0= -.13907501E+03  d E =-.136988E-01  mag=     1.1693
```

```
spin component  1
  0.9490 -0.0023 -0.0059 -0.0018 -0.0017
 -0.0023  0.9385  0.0080  0.0012  0.0006
 -0.0059  0.0080  0.9563  0.0012 -0.0003
 -0.0018  0.0012  0.0012  0.9388  0.0000
 -0.0017  0.0006 -0.0003  0.0000  0.9385
spin component  2
  0.8230  0.0709  0.1692  0.0308 -0.0003
  0.0709  0.8907 -0.1001 -0.0165 -0.0002
  0.1692 -0.1001  0.6926 -0.0455 -0.0010
  0.0308 -0.0165 -0.0455  0.9276 -0.0008
 -0.0003 -0.0002 -0.0010 -0.0008  0.9334
```

```
 total charge
# of ion       s       p       d       f       tot
    1        2.182   6.286   8.963   0.005  17.435
   13        2.178   6.305   9.077   0.004  17.565
   14        2.181   6.303   9.053   0.004  17.541
   15        2.240   6.373   8.992   0.004  17.608

 magnetization (x)
# of ion       s       p       d       f       tot
    1       -0.002  -0.004   0.454  -0.000   0.448
   13        0.000   0.000   0.155   0.000   0.156
   14       -0.001   0.006   0.244  -0.000   0.249
   15        0.000  -0.001  -0.004   0.000  -0.004
```

The two traces add to 4.7211 + 4.2673 = 8.9884 d electrons. The table of charges is a slightly different projection, and has 8.963. A run with the density held has this input, and a self-consistent one ICHARG = 1 in place of 11:

```
ENCUT = 500
LASPH = True
LMAXMIX = 6
EDIFF = 3e-07
ISMEAR = 0
SIGMA = 0.1
ISPIN = 2
METAGGA = R2SCAN
LDAU = True
LDAUTYPE = 3
LDAUL = 2 -1 -1 -1 2
LDAUU = 0.1 0.0 0.0 0.0 0.0
LDAUJ = 0.1 0.0 0.0 0.0 0.0
ISTART = 1
ICHARG = 11
```

With the density held, and LDAUU = 0 and LDAUJ = 0, which should give back the ground state:

```
DAV:   5    -0.139081859364E+03   -0.22410E-08   -0.19781E-08  8625   0.268E-03
DAV:   6    -0.139081859366E+03   -0.12442E-08   -0.15431E-08  8610   0.250E-03
   1 F= -.13908186E+03 E0= -.13907501E+03  d E =-.136994E-01  mag=     1.1693

 total charge
# of ion       s       p       d       f       tot
    1        2.182   6.286   8.963   0.005  17.435
   13        2.178   6.305   9.077   0.004  17.565
   14        2.181   6.303   9.053   0.004  17.541
   15        2.240   6.373   8.992   0.004  17.608

 magnetization (x)
# of ion       s       p       d       f       tot
    1       -0.002  -0.004   0.454  -0.000   0.448
   13        0.000   0.000   0.155   0.000   0.156
   14       -0.001   0.006   0.244  -0.000   0.249
   15        0.000  -0.001  -0.004   0.000  -0.004
```

With the density held, and LDAUU = 0.1 and LDAUJ = 0.1:

```
DAV:   5    -0.139982929404E+03   -0.18877E-07   -0.19142E-07  8625   0.579E-03
DAV:   6    -0.139982929416E+03   -0.12038E-07   -0.11732E-07  8640   0.437E-03
   1 F= -.13998293E+03 E0= -.13997541E+03  d E =-.150357E-01  mag=     1.1693

 total charge
# of ion       s       p       d       f       tot
    1        2.181   6.286   9.008   0.005  17.480
   13        2.177   6.305   9.064   0.004  17.551
   14        2.181   6.302   9.034   0.004  17.522
   15        2.240   6.373   8.990   0.004  17.606

 magnetization (x)
# of ion       s       p       d       f       tot
    1       -0.002  -0.004   0.415  -0.000   0.409
   13        0.001   0.001   0.167   0.000   0.169
   14       -0.001   0.006   0.263  -0.000   0.268
   15        0.000  -0.001  -0.004   0.000  -0.004
```

With the density held, and LDAUU = -0.1 and LDAUJ = -0.1:

```
DAV:   5    -0.138185109356E+03   -0.17488E-07   -0.17210E-07  8640   0.559E-03
DAV:   6    -0.138185109366E+03   -0.10576E-07   -0.10441E-07  8640   0.400E-03
   1 F= -.13818511E+03 E0= -.13817857E+03  d E =-.130733E-01  mag=     1.1693

 total charge
# of ion       s       p       d       f       tot
    1        2.182   6.286   8.921   0.005  17.394
   13        2.178   6.305   9.089   0.004  17.576
   14        2.181   6.303   9.069   0.005  17.558
   15        2.240   6.373   8.993   0.004  17.609

 magnetization (x)
# of ion       s       p       d       f       tot
    1       -0.002  -0.004   0.488  -0.000   0.483
   13        0.000   0.000   0.143   0.000   0.144
   14       -0.001   0.006   0.227  -0.000   0.232
   15        0.000  -0.000  -0.004   0.000  -0.005
```

Self-consistent, with LDAUU = 0.1 and LDAUJ = 0.1:

```
DAV:  11    -0.139981140199E+03   -0.48221E-06   -0.44774E-07  9150   0.110E-02    0.646E-04
DAV:  12    -0.139981140249E+03   -0.50295E-07   -0.21894E-07  8460   0.837E-03
   1 F= -.13998114E+03 E0= -.13997431E+03  d E =-.136659E-01  mag=     1.1677

spin component  1
  0.9490 -0.0023 -0.0058 -0.0018 -0.0017
 -0.0023  0.9385  0.0080  0.0012  0.0006
 -0.0058  0.0080  0.9563  0.0012 -0.0003
 -0.0018  0.0012  0.0012  0.9389  0.0000
 -0.0017  0.0006 -0.0003  0.0000  0.9386
spin component  2
  0.8249  0.0697  0.1664  0.0304 -0.0004
  0.0697  0.8917 -0.0982 -0.0163 -0.0002
  0.1664 -0.0982  0.6973 -0.0448 -0.0010
  0.0304 -0.0163 -0.0448  0.9278 -0.0008
 -0.0004 -0.0002 -0.0010 -0.0008  0.9335
```

The traces are 4.7213 + 4.2752 = 8.9965.

Self-consistent, with LDAUU = -0.1 and LDAUJ = -0.1:

```
DAV:  11    -0.138183381815E+03    0.73364E-06   -0.26383E-07  8760   0.159E-02    0.594E-04
DAV:  12    -0.138183381738E+03    0.77020E-07   -0.20394E-07  8235   0.854E-03
   1 F= -.13818338E+03 E0= -.13817651E+03  d E =-.137458E-01  mag=     1.1709

spin component  1
  0.9489 -0.0023 -0.0059 -0.0018 -0.0017
 -0.0023  0.9385  0.0081  0.0013  0.0006
 -0.0059  0.0081  0.9564  0.0012 -0.0003
 -0.0018  0.0013  0.0012  0.9388  0.0000
 -0.0017  0.0006 -0.0003  0.0000  0.9384
spin component  2
  0.8210  0.0721  0.1720  0.0313 -0.0003
  0.0721  0.8898 -0.1021 -0.0168 -0.0003
  0.1720 -0.1021  0.6880 -0.0462 -0.0011
  0.0313 -0.0168 -0.0462  0.9274 -0.0008
 -0.0003 -0.0003 -0.0011 -0.0008  0.9332
```

The traces are 4.7210 + 4.2594 = 8.9804.

With the density held, and LDAUU = 0.05 and LDAUJ = 0.05:

```
DAV:   5    -0.139531829589E+03   -0.30643E-07   -0.30410E-07  8640   0.823E-03
DAV:   6    -0.139531829610E+03   -0.20751E-07   -0.20941E-07  8640   0.494E-03
   1 F= -.13953183E+03 E0= -.13952469E+03  d E =-.142747E-01  mag=     1.1693

 total charge
# of ion       s       p       d       f       tot
    1        2.182   6.286   8.985   0.005  17.457
   13        2.177   6.305   9.071   0.004  17.558
   14        2.181   6.302   9.043   0.004  17.532
   15        2.240   6.373   8.991   0.004  17.607

 magnetization (x)
# of ion       s       p       d       f       tot
    1       -0.002  -0.004   0.435  -0.000   0.429
   13        0.001   0.001   0.161   0.000   0.162
   14       -0.001   0.006   0.253  -0.000   0.258
   15        0.000  -0.001  -0.004   0.000  -0.004
```

With the density held, and LDAUU = -0.05 and LDAUJ = -0.05:

```
DAV:   5    -0.138632968523E+03   -0.32000E-07   -0.31581E-07  8640   0.828E-03
DAV:   6    -0.138632968545E+03   -0.21580E-07   -0.21741E-07  8640   0.509E-03
   1 F= -.13863297E+03 E0= -.13862631E+03  d E =-.133098E-01  mag=     1.1693

 total charge
# of ion       s       p       d       f       tot
    1        2.182   6.286   8.942   0.005  17.414
   13        2.178   6.305   9.083   0.004  17.571
   14        2.181   6.303   9.061   0.005  17.550
   15        2.240   6.373   8.992   0.004  17.609

 magnetization (x)
# of ion       s       p       d       f       tot
    1       -0.002  -0.004   0.472  -0.000   0.466
   13        0.000   0.000   0.149   0.000   0.150
   14       -0.001   0.006   0.235  -0.000   0.240
   15        0.000  -0.001  -0.004   0.000  -0.004
```

Self-consistent, with LDAUU = 0.05 and LDAUJ = 0.05:

```
DAV:  10    -0.139531399072E+03   -0.71573E-06   -0.18588E-07  8130   0.167E-02    0.552E-04
DAV:  11    -0.139531399009E+03    0.63541E-07   -0.19178E-07  8520   0.723E-03
   1 F= -.13953140E+03 E0= -.13952456E+03  d E =-.136821E-01  mag=     1.1685

spin component  1
  0.9490 -0.0023 -0.0058 -0.0018 -0.0017
 -0.0023  0.9385  0.0080  0.0012  0.0006
 -0.0058  0.0080  0.9563  0.0012 -0.0003
 -0.0018  0.0012  0.0012  0.9389  0.0000
 -0.0017  0.0006 -0.0003  0.0000  0.9386
spin component  2
  0.8239  0.0703  0.1678  0.0306 -0.0004
  0.0703  0.8912 -0.0991 -0.0164 -0.0002
  0.1678 -0.0991  0.6950 -0.0451 -0.0010
  0.0306 -0.0164 -0.0451  0.9277 -0.0008
 -0.0004 -0.0002 -0.0010 -0.0008  0.9334
```

The traces are 4.7213 + 4.2712 = 8.9925.

Self-consistent, with LDAUU = -0.05 and LDAUJ = -0.05:

```
DAV:  10    -0.138632520380E+03    0.60890E-06   -0.17192E-07  8070   0.153E-02    0.643E-04
DAV:  11    -0.138632520411E+03   -0.30581E-07   -0.21422E-07  8610   0.638E-03
   1 F= -.13863252E+03 E0= -.13862566E+03  d E =-.137223E-01  mag=     1.1701

spin component  1
  0.9490 -0.0023 -0.0059 -0.0018 -0.0017
 -0.0023  0.9385  0.0081  0.0012  0.0006
 -0.0059  0.0081  0.9563  0.0012 -0.0003
 -0.0018  0.0012  0.0012  0.9388  0.0000
 -0.0017  0.0006 -0.0003  0.0000  0.9385
spin component  2
  0.8220  0.0715  0.1706  0.0310 -0.0003
  0.0715  0.8902 -0.1011 -0.0167 -0.0002
  0.1706 -0.1011  0.6903 -0.0458 -0.0011
  0.0310 -0.0167 -0.0458  0.9275 -0.0008
 -0.0003 -0.0002 -0.0011 -0.0008  0.9333
```

The traces are 4.7211 + 4.2633 = 8.9844.

With the density held, and LDAUU = 0.1 and LDAUJ = -0.1:

```
DAV:   5    -0.139129338834E+03   -0.17673E-07   -0.17521E-07  8625   0.566E-03
DAV:   6    -0.139129338845E+03   -0.10696E-07   -0.10688E-07  8640   0.417E-03
   1 F= -.13912934E+03 E0= -.13912278E+03  d E =-.131217E-01  mag=     1.1693

 total charge
# of ion       s       p       d       f       tot
    1        2.182   6.286   8.928   0.005  17.401
   13        2.178   6.305   9.089   0.004  17.576
   14        2.181   6.303   9.069   0.005  17.558
   15        2.240   6.373   8.993   0.004  17.609

 magnetization (x)
# of ion       s       p       d       f       tot
    1       -0.002  -0.004   0.495  -0.000   0.489
   13        0.000   0.000   0.143   0.000   0.144
   14       -0.001   0.006   0.227  -0.000   0.232
   15        0.000  -0.001  -0.004   0.000  -0.005
```

With the density held, and LDAUU = -0.1 and LDAUJ = 0.1:

```
DAV:   5    -0.139038705754E+03   -0.19339E-07   -0.18830E-07  8640   0.573E-03
DAV:   6    -0.139038705766E+03   -0.11372E-07   -0.11486E-07  8640   0.420E-03
   1 F= -.13903871E+03 E0= -.13903121E+03  d E =-.149988E-01  mag=     1.1693

 total charge
# of ion       s       p       d       f       tot
    1        2.182   6.286   9.001   0.005  17.474
   13        2.177   6.305   9.065   0.004  17.551
   14        2.181   6.302   9.034   0.004  17.522
   15        2.240   6.373   8.990   0.004  17.606

 magnetization (x)
# of ion       s       p       d       f       tot
    1       -0.002  -0.004   0.409  -0.000   0.403
   13        0.001   0.001   0.167   0.000   0.169
   14       -0.001   0.006   0.263  -0.000   0.268
   15        0.000  -0.000  -0.004   0.000  -0.004
```

Self-consistent, with LDAUU = 0.1 and LDAUJ = -0.1:

```
DAV:  12    -0.139128184214E+03    0.31611E-06   -0.21037E-07  8640   0.951E-03    0.592E-04
DAV:  13    -0.139128183939E+03    0.27493E-06   -0.12610E-07  8280   0.804E-03
   1 F= -.13912818E+03 E0= -.13912127E+03  d E =-.138244E-01  mag=     1.1730

spin component  1
  0.9503 -0.0023 -0.0059 -0.0019 -0.0017
 -0.0023  0.9400  0.0079  0.0013  0.0005
 -0.0059  0.0079  0.9574  0.0012 -0.0003
 -0.0019  0.0013  0.0012  0.9402  0.0001
 -0.0017  0.0005 -0.0003  0.0001  0.9398
spin component  2
  0.8193  0.0731  0.1742  0.0316 -0.0002
  0.0731  0.8889 -0.1036 -0.0170 -0.0003
  0.1742 -0.1036  0.6845 -0.0467 -0.0012
  0.0316 -0.0170 -0.0467  0.9272 -0.0008
 -0.0002 -0.0003 -0.0012 -0.0008  0.9330
```

The traces are 4.7277 + 4.2529 = 8.9806.

Self-consistent, with LDAUU = -0.1 and LDAUJ = 0.1:

```
DAV:  13    -0.139037679843E+03   -0.33851E-06   -0.10060E-07  8400   0.749E-03    0.450E-04
DAV:  14    -0.139037680095E+03   -0.25218E-06   -0.82732E-08  8370   0.559E-03
   1 F= -.13903768E+03 E0= -.13903087E+03  d E =-.136130E-01  mag=     1.1655

spin component  1
  0.9475 -0.0022 -0.0058 -0.0017 -0.0017
 -0.0022  0.9369  0.0081  0.0012  0.0007
 -0.0058  0.0081  0.9552  0.0012 -0.0003
 -0.0017  0.0012  0.0012  0.9374 -0.0000
 -0.0017  0.0007 -0.0003 -0.0000  0.9372
spin component  2
  0.8268  0.0686  0.1641  0.0300 -0.0005
  0.0686  0.8925 -0.0966 -0.0161 -0.0001
  0.1641 -0.0966  0.7010 -0.0442 -0.0009
  0.0300 -0.0161 -0.0442  0.9281 -0.0007
 -0.0005 -0.0001 -0.0009 -0.0007  0.9337
```

The traces are 4.7142 + 4.2821 = 8.9963.

For shifts of ±0.1 eV, χ₀ = (9.008 − 8.921) / 0.2 = 0.43500 and χ = (8.9965 − 8.9804) / 0.2 = 0.08050 electrons per eV. So U = 1/χ − 1/χ₀ = 12.42 − 2.30 = 10.12 eV, which the rounding of the printed numbers leaves uncertain by 0.10.

The energy falls by Nα + χα²/2, so the last cycles' energies give the same quantities by another road: χ₀ = (2 × (-139.0818594) − (-139.9829294) − (-138.1851094)) / 0.1² = 0.43200, and χ = (2 × (-139.0818595) − (-139.9811402) − (-138.1833817)) / 0.1² = 0.08031. From these U = 10.14 eV.

For shifts of ±0.05 eV, χ₀ = (8.985 − 8.942) / 0.1 = 0.43000 and χ = (8.9925 − 8.9844) / 0.1 = 0.08100 electrons per eV. So U = 1/χ − 1/χ₀ = 12.35 − 2.33 = 10.02 eV, which the rounding of the printed numbers leaves uncertain by 0.20.

The energy falls by Nα + χα²/2, so the last cycles' energies give the same quantities by another road: χ₀ = (2 × (-139.0818594) − (-139.5318296) − (-138.6329685)) / 0.05² = 0.43177, and χ = (2 × (-139.0818595) − (-139.5313990) − (-138.6325204)) / 0.05² = 0.08019. From these U = 10.15 eV.

For Hund's J the two spins are counted apart. With the density held they are half the sum and half the difference of the charge and the moment.

| Run | Lowering of ↑ (eV) | Of ↓ (eV) | ↑ electrons | ↓ electrons |
| --- | --- | --- | --- | --- |
| bare | 0.1 | 0.1 | 4.7115 | 4.2965 |
| bare | -0.1 | -0.1 | 4.7045 | 4.2165 |
| bare | 0.1 | -0.1 | 4.7115 | 4.2165 |
| bare | -0.1 | 0.1 | 4.7050 | 4.2960 |
| screened | 0.1 | 0.1 | 4.7213 | 4.2752 |
| screened | -0.1 | -0.1 | 4.7210 | 4.2594 |
| screened | 0.1 | -0.1 | 4.7277 | 4.2529 |
| screened | -0.1 | 0.1 | 4.7142 | 4.2821 |

Half the sum of the two kinds of shift's slopes is the answer to ↑ alone, and half their difference that to ↓ alone. With a row for each spin that answers and a column for each that is shifted, χ₀ = [[0.0337, 0.0012], [0.0013, 0.3987]] and χ = [[0.0345, -0.0330], [-0.0335, 0.1125]]. Then f = χ⁻¹ − χ₀⁻¹ = [[10.90, 11.98], [12.16, 9.92]] eV, and J = (f↑↓ + f↓↑ − f↑↑ − f↓↓) / 4 = 0.83 eV. With no numerical error f↑↓ and f↓↑ would be equal. That formula weighs the two spins equally. Under opposite shifts they really change by a = 0.0675 and b = -0.1460 per eV, and with those weights J = −((f↑↑ − f↓↑)a + (f↑↓ − f↓↓)b) / (2(a − b)) = 0.90 eV. The latter is the one quoted, and moving the printed numbers at random by their rounding moves it by 0.148 eV.

#### Cu (atom 13), in a cell of 45 atoms

The cell is the primitive one repeated 3×1×1, which puts the shifted atom's nearest image 8.95 Å away, and the k-mesh is 3×3×3. The shifted atom is made a species of its own, so these outputs number the ions anew, with it as ion 1. Of the other Cu, ion 35 lies 3.93 Å from it, ion 36 lies 4.61 Å from it, ion 37 lies 3.89 Å from it, ion 38 lies 5.42 Å from it, ion 39 lies 6.69 Å from it, ion 40 lies 3.73 Å from it, ion 41 lies 6.52 Å from it, ion 42 lies 5.41 Å from it, ion 43 lies 4.37 Å from it, ion 44 lies 3.73 Å from it, ion 45 lies 3.94 Å from it.

The main lines of the ground state's input and its cycles, both from its last start if it needed several, the shell's occupation matrix for each spin, and the charges and moments:

```
ENCUT = 500
LASPH = True
LMAXMIX = 6
EDIFF = 9.000000000000001e-07
ISMEAR = 0
SIGMA = 0.1
ISPIN = 2
METAGGA = R2SCAN
LDAU = True
LDAUTYPE = 3
LDAUL = 2 -1 -1 -1 2
LDAUU = 0 0 0 0 0
LDAUJ = 0 0 0 0 0
ISTART = 0
ICHARG = 2
```

```
       N       E                     dE             d eps       ncg     rms          rms(c)
DAV:   1     0.116454031385E+05    0.11645E+05   -0.20529E+05 16960   0.221E+03
DAV:   2     0.196855834033E+04   -0.96768E+04   -0.94543E+04 16600   0.989E+02
DAV:   3    -0.647552433928E+02   -0.20333E+04   -0.18687E+04 26360   0.671E+02
DAV:   4    -0.464474255679E+03   -0.39972E+03   -0.38241E+03 27800   0.399E+02
DAV:   5    -0.521075670334E+03   -0.56601E+02   -0.55200E+02 29570   0.156E+02
DAV:   6    -0.526889704894E+03   -0.58140E+01   -0.56971E+01 29400   0.298E+01    0.312E+01
DAV:   7    -0.420173139868E+03    0.10672E+03   -0.14935E+02 25390   0.147E+02    0.205E+01
DAV:   8    -0.418492885305E+03    0.16803E+01   -0.15821E+01 25860   0.565E+01    0.155E+01
DAV:   9    -0.417810060303E+03    0.68283E+00   -0.43008E+00 26060   0.345E+01    0.121E+01
DAV:  10    -0.417422390835E+03    0.38767E+00   -0.75139E+00 25240   0.343E+01    0.892E+00
DAV:  11    -0.417412894065E+03    0.94968E-02   -0.32709E+00 24680   0.260E+01    0.567E+00
DAV:  12    -0.417379288422E+03    0.33606E-01   -0.95732E-01 27910   0.144E+01    0.371E+00
DAV:  13    -0.417345069114E+03    0.34219E-01   -0.22706E-01 26240   0.581E+00    0.261E+00
DAV:  14    -0.417297267462E+03    0.47802E-01   -0.35702E-01 27100   0.563E+00    0.154E+00
DAV:  15    -0.417291869846E+03    0.53976E-02   -0.10014E-01 26300   0.529E+00    0.872E-01
DAV:  16    -0.417290348355E+03    0.15215E-02   -0.37932E-02 26180   0.331E+00    0.472E-01
DAV:  17    -0.417289755191E+03    0.59316E-03   -0.67045E-03 24410   0.154E+00    0.338E-01
DAV:  18    -0.417288626240E+03    0.11290E-02   -0.45422E-03 25230   0.140E+00    0.224E-01
DAV:  19    -0.417287773105E+03    0.85313E-03   -0.21175E-03 25480   0.613E-01    0.188E-01
DAV:  20    -0.417287315436E+03    0.45767E-03   -0.11167E-03 26190   0.659E-01    0.111E-01
DAV:  21    -0.417287310671E+03    0.47655E-05   -0.57004E-04 27830   0.318E-01    0.780E-02
DAV:  22    -0.417287359310E+03   -0.48639E-04   -0.24457E-04 24110   0.192E-01    0.569E-02
DAV:  23    -0.417287408176E+03   -0.48866E-04   -0.18544E-04 27860   0.174E-01    0.326E-02
DAV:  24    -0.417287364085E+03    0.44091E-04   -0.70221E-05 25010   0.111E-01    0.253E-02
DAV:  25    -0.417287374033E+03   -0.99479E-05   -0.10990E-05 16980   0.585E-02    0.145E-02
DAV:  26    -0.417287410379E+03   -0.36346E-04   -0.91142E-06 16340   0.528E-02    0.786E-03
DAV:  27    -0.417287425670E+03   -0.15291E-04   -0.76171E-06 15470   0.369E-02    0.499E-03
DAV:  28    -0.417287428246E+03   -0.25758E-05   -0.19184E-06 11300   0.205E-02    0.281E-03
DAV:  29    -0.417287431505E+03   -0.32591E-05   -0.87756E-07 10480   0.132E-02    0.173E-03
DAV:  30    -0.417287429519E+03    0.19862E-05   -0.56416E-07 10080   0.118E-02    0.122E-03
DAV:  31    -0.417287428995E+03    0.52329E-06   -0.46590E-07 10080   0.895E-03
   1 F= -.41728743E+03 E0= -.41727170E+03  d E =-.314484E-01  mag=     3.9807
```

```
spin component  1
  0.9499 -0.0024 -0.0060 -0.0021 -0.0019
 -0.0024  0.9393  0.0081  0.0013  0.0005
 -0.0060  0.0081  0.9569  0.0013 -0.0003
 -0.0021  0.0013  0.0013  0.9396  0.0001
 -0.0019  0.0005 -0.0003  0.0001  0.9391
spin component  2
  0.8210  0.0726  0.1742  0.0306 -0.0001
  0.0726  0.8901 -0.1037 -0.0166 -0.0005
  0.1742 -0.1037  0.6836 -0.0460 -0.0016
  0.0306 -0.0166 -0.0460  0.9285 -0.0007
 -0.0001 -0.0005 -0.0016 -0.0007  0.9337
```

```
 total charge
# of ion       s       p       d       f       tot
    1        2.183   6.287   8.956   0.005  17.431
   35        2.178   6.306   9.073   0.004  17.561
   36        2.182   6.303   9.046   0.005  17.536
   37        2.239   6.372   8.999   0.004  17.613
   38        2.178   6.306   9.073   0.004  17.561
   39        2.182   6.303   9.046   0.005  17.536
   40        2.183   6.287   8.956   0.005  17.431
   41        2.239   6.372   8.999   0.004  17.613
   42        2.178   6.306   9.073   0.004  17.561
   43        2.182   6.303   9.046   0.005  17.536
   44        2.183   6.287   8.956   0.005  17.431
   45        2.239   6.372   8.999   0.004  17.613

 magnetization (x)
# of ion       s       p       d       f       tot
    1       -0.002  -0.004   0.468  -0.000   0.462
   35        0.000   0.000   0.180   0.000   0.181
   36       -0.001   0.006   0.262  -0.000   0.268
   37       -0.000   0.001   0.027   0.000   0.028
   38        0.000   0.000   0.180   0.000   0.181
   39       -0.001   0.006   0.262  -0.000   0.268
   40       -0.002  -0.004   0.468  -0.000   0.462
   41       -0.000   0.001   0.027   0.000   0.028
   42        0.000   0.000   0.180   0.000   0.181
   43       -0.001   0.006   0.262  -0.000   0.268
   44       -0.002  -0.004   0.468  -0.000   0.462
   45       -0.000   0.001   0.027   0.000   0.028
```

The two traces add to 4.7248 + 4.2569 = 8.9817 d electrons. The table of charges is a slightly different projection, and has 8.956. A run with the density held has this input, and a self-consistent one ICHARG = 1 in place of 11:

```
ENCUT = 500
LASPH = True
LMAXMIX = 6
EDIFF = 9.000000000000001e-07
ISMEAR = 0
SIGMA = 0.1
ISPIN = 2
METAGGA = R2SCAN
LDAU = True
LDAUTYPE = 3
LDAUL = 2 -1 -1 -1 2
LDAUU = 0.1 0.0 0.0 0.0 0.0
LDAUJ = 0.1 0.0 0.0 0.0 0.0
ISTART = 1
ICHARG = 11
```

With the density held, and LDAUU = 0 and LDAUJ = 0, which should give back the ground state:

```
DAV:   5    -0.417287430630E+03   -0.60740E-07   -0.60646E-07  9240   0.871E-03
DAV:   6    -0.417287430677E+03   -0.46886E-07   -0.47059E-07  9240   0.618E-03
   1 F= -.41728743E+03 E0= -.41727171E+03  d E =-.314510E-01  mag=     3.9807

 total charge
# of ion       s       p       d       f       tot
    1        2.183   6.287   8.956   0.005  17.431
   35        2.178   6.306   9.073   0.004  17.561
   36        2.182   6.303   9.046   0.005  17.536
   37        2.239   6.372   8.999   0.004  17.613
   38        2.178   6.306   9.073   0.004  17.561
   39        2.182   6.303   9.047   0.005  17.536
   40        2.183   6.287   8.956   0.005  17.431
   41        2.239   6.372   8.999   0.004  17.613
   42        2.178   6.306   9.073   0.004  17.561
   43        2.182   6.303   9.046   0.005  17.536
   44        2.183   6.287   8.956   0.005  17.431
   45        2.239   6.372   8.999   0.004  17.613

 magnetization (x)
# of ion       s       p       d       f       tot
    1       -0.002  -0.004   0.468  -0.000   0.462
   35        0.000   0.000   0.180   0.000   0.181
   36       -0.001   0.006   0.262  -0.000   0.268
   37       -0.000   0.001   0.027   0.000   0.028
   38        0.000   0.000   0.180   0.000   0.181
   39       -0.001   0.006   0.262  -0.000   0.268
   40       -0.002  -0.004   0.468  -0.000   0.462
   41       -0.000   0.001   0.027   0.000   0.028
   42        0.000   0.000   0.180   0.000   0.181
   43       -0.001   0.006   0.262  -0.000   0.268
   44       -0.002  -0.004   0.468  -0.000   0.462
   45       -0.000   0.001   0.027   0.000   0.028
```

With the density held, and LDAUU = 0.1 and LDAUJ = 0.1:

```
DAV:   5    -0.418187569127E+03   -0.24393E-06   -0.24381E-06  9240   0.166E-02
DAV:   6    -0.418187569295E+03   -0.16778E-06   -0.16817E-06  9240   0.940E-03
   1 F= -.41818757E+03 E0= -.41817173E+03  d E =-.316785E-01  mag=     3.9807

 total charge
# of ion       s       p       d       f       tot
    1        2.182   6.287   8.995   0.005  17.470
   35        2.178   6.306   9.063   0.004  17.551
   36        2.182   6.303   9.045   0.005  17.535
   37        2.239   6.372   8.998   0.004  17.612
   38        2.178   6.306   9.072   0.004  17.561
   39        2.182   6.303   9.046   0.005  17.535
   40        2.183   6.287   8.956   0.005  17.430
   41        2.239   6.372   8.998   0.004  17.612
   42        2.178   6.306   9.071   0.004  17.560
   43        2.182   6.303   9.034   0.005  17.524
   44        2.183   6.287   8.956   0.005  17.430
   45        2.239   6.372   8.998   0.004  17.612

 magnetization (x)
# of ion       s       p       d       f       tot
    1       -0.002  -0.004   0.434  -0.000   0.428
   35        0.000   0.000   0.190   0.000   0.191
   36       -0.001   0.006   0.264  -0.000   0.270
   37       -0.000   0.001   0.028   0.000   0.029
   38        0.000   0.000   0.181   0.000   0.181
   39       -0.001   0.006   0.263  -0.000   0.269
   40       -0.002  -0.004   0.468  -0.000   0.462
   41       -0.000   0.001   0.027   0.000   0.029
   42        0.000   0.000   0.182   0.000   0.182
   43       -0.001   0.007   0.274  -0.000   0.280
   44       -0.002  -0.004   0.468  -0.000   0.462
   45       -0.000   0.001   0.028   0.000   0.029
```

With the density held, and LDAUU = -0.1 and LDAUJ = -0.1:

```
DAV:   5    -0.416391163938E+03   -0.22197E-06   -0.22175E-06  9240   0.157E-02
DAV:   6    -0.416391164090E+03   -0.15233E-06   -0.15209E-06  9240   0.909E-03
   1 F= -.41639116E+03 E0= -.41637543E+03  d E =-.314688E-01  mag=     3.9807

 total charge
# of ion       s       p       d       f       tot
    1        2.183   6.287   8.918   0.005  17.393
   35        2.178   6.306   9.082   0.004  17.570
   36        2.182   6.303   9.047   0.005  17.537
   37        2.239   6.372   8.999   0.004  17.613
   38        2.178   6.306   9.073   0.004  17.562
   39        2.182   6.303   9.047   0.005  17.537
   40        2.183   6.287   8.956   0.005  17.431
   41        2.239   6.372   8.999   0.004  17.613
   42        2.178   6.306   9.074   0.004  17.563
   43        2.182   6.303   9.058   0.005  17.548
   44        2.183   6.287   8.956   0.005  17.431
   45        2.239   6.372   8.999   0.004  17.613

 magnetization (x)
# of ion       s       p       d       f       tot
    1       -0.002  -0.004   0.499  -0.000   0.493
   35        0.000   0.000   0.171   0.000   0.172
   36       -0.001   0.006   0.261  -0.000   0.267
   37       -0.000   0.001   0.027   0.000   0.028
   38        0.000   0.000   0.180   0.000   0.180
   39       -0.001   0.006   0.261  -0.000   0.267
   40       -0.002  -0.004   0.468  -0.000   0.461
   41       -0.000   0.001   0.027   0.000   0.028
   42        0.000   0.000   0.178   0.000   0.179
   43       -0.001   0.006   0.251  -0.000   0.257
   44       -0.002  -0.004   0.468  -0.000   0.461
   45       -0.000   0.001   0.027   0.000   0.028
```

Self-consistent, with LDAUU = 0.1 and LDAUJ = 0.1:

```
DAV:   9    -0.418186056887E+03    0.13646E-05   -0.15826E-06 11100   0.283E-02    0.465E-03
DAV:  10    -0.418186056774E+03    0.11275E-06   -0.63488E-07  9660   0.170E-02
   1 F= -.41818606E+03 E0= -.41817021E+03  d E =-.316890E-01  mag=     3.9802

spin component  1
  0.9499 -0.0024 -0.0060 -0.0021 -0.0019
 -0.0024  0.9393  0.0081  0.0013  0.0005
 -0.0060  0.0081  0.9569  0.0013 -0.0003
 -0.0021  0.0013  0.0013  0.9396  0.0001
 -0.0019  0.0005 -0.0003  0.0001  0.9391
spin component  2
  0.8231  0.0713  0.1712  0.0301 -0.0003
  0.0713  0.8911 -0.1016 -0.0164 -0.0004
  0.1712 -0.1016  0.6884 -0.0453 -0.0014
  0.0301 -0.0164 -0.0453  0.9286 -0.0007
 -0.0003 -0.0004 -0.0014 -0.0007  0.9339
```

The traces are 4.7248 + 4.2651 = 8.9899.

Self-consistent, with LDAUU = -0.1 and LDAUJ = -0.1:

```
DAV:   9    -0.416389631856E+03   -0.97719E-06   -0.94932E-07 10220   0.242E-02    0.441E-03
DAV:  10    -0.416389632021E+03   -0.16538E-06   -0.56424E-07  9650   0.157E-02
   1 F= -.41638963E+03 E0= -.41637402E+03  d E =-.312241E-01  mag=     3.9812

spin component  1
  0.9499 -0.0025 -0.0061 -0.0021 -0.0019
 -0.0025  0.9392  0.0081  0.0013  0.0005
 -0.0061  0.0081  0.9570  0.0013 -0.0003
 -0.0021  0.0013  0.0013  0.9396  0.0001
 -0.0019  0.0005 -0.0003  0.0001  0.9390
spin component  2
  0.8189  0.0740  0.1771  0.0311 -0.0000
  0.0740  0.8891 -0.1058 -0.0169 -0.0006
  0.1771 -0.1058  0.6788 -0.0467 -0.0017
  0.0311 -0.0169 -0.0467  0.9283 -0.0008
 -0.0000 -0.0006 -0.0017 -0.0008  0.9336
```

The traces are 4.7247 + 4.2487 = 8.9734.

With the density held, and LDAUU = 0.1 and LDAUJ = -0.1:

```
DAV:   5    -0.417336123251E+03   -0.22836E-06   -0.22818E-06  9240   0.160E-02
DAV:   6    -0.417336123407E+03   -0.15678E-06   -0.15709E-06  9240   0.900E-03
   1 F= -.41733612E+03 E0= -.41732041E+03  d E =-.314338E-01  mag=     3.9807

 total charge
# of ion       s       p       d       f       tot
    1        2.183   6.287   8.925   0.005  17.399
   35        2.178   6.306   9.082   0.004  17.570
   36        2.182   6.303   9.047   0.005  17.537
   37        2.239   6.372   8.999   0.004  17.613
   38        2.178   6.306   9.073   0.004  17.562
   39        2.182   6.303   9.047   0.005  17.537
   40        2.183   6.287   8.956   0.005  17.431
   41        2.239   6.372   8.999   0.004  17.613
   42        2.178   6.306   9.074   0.004  17.563
   43        2.182   6.303   9.058   0.005  17.548
   44        2.183   6.287   8.956   0.005  17.431
   45        2.239   6.372   8.999   0.004  17.613

 magnetization (x)
# of ion       s       p       d       f       tot
    1       -0.002  -0.004   0.505  -0.000   0.499
   35        0.000   0.000   0.171   0.000   0.172
   36       -0.001   0.006   0.261  -0.000   0.267
   37       -0.000   0.001   0.027   0.000   0.028
   38        0.000   0.000   0.180   0.000   0.180
   39       -0.001   0.006   0.261  -0.000   0.267
   40       -0.002  -0.004   0.468  -0.000   0.461
   41       -0.000   0.001   0.027   0.000   0.028
   42        0.000   0.000   0.178   0.000   0.179
   43       -0.001   0.006   0.251  -0.000   0.257
   44       -0.002  -0.004   0.468  -0.000   0.461
   45       -0.000   0.001   0.027   0.000   0.028
```

With the density held, and LDAUU = -0.1 and LDAUJ = 0.1:

```
DAV:   5    -0.417242610234E+03   -0.23734E-06   -0.23738E-06  9240   0.162E-02
DAV:   6    -0.417242610397E+03   -0.16297E-06   -0.16317E-06  9240   0.949E-03
   1 F= -.41724261E+03 E0= -.41722675E+03  d E =-.317154E-01  mag=     3.9807

 total charge
# of ion       s       p       d       f       tot
    1        2.183   6.287   8.989   0.005  17.464
   35        2.178   6.306   9.063   0.004  17.551
   36        2.182   6.303   9.045   0.005  17.535
   37        2.239   6.372   8.998   0.004  17.612
   38        2.178   6.306   9.072   0.004  17.561
   39        2.182   6.303   9.046   0.005  17.535
   40        2.183   6.287   8.956   0.005  17.430
   41        2.239   6.372   8.998   0.004  17.612
   42        2.178   6.306   9.071   0.004  17.560
   43        2.182   6.303   9.034   0.005  17.524
   44        2.183   6.287   8.956   0.005  17.430
   45        2.239   6.372   8.998   0.004  17.612

 magnetization (x)
# of ion       s       p       d       f       tot
    1       -0.002  -0.004   0.428  -0.000   0.422
   35        0.000   0.000   0.190   0.000   0.191
   36       -0.001   0.006   0.264  -0.000   0.269
   37       -0.000   0.001   0.028   0.000   0.029
   38        0.000   0.000   0.180   0.000   0.181
   39       -0.001   0.006   0.263  -0.000   0.269
   40       -0.002  -0.004   0.468  -0.000   0.462
   41       -0.000   0.001   0.027   0.000   0.029
   42        0.000   0.000   0.182   0.000   0.182
   43       -0.001   0.007   0.274  -0.000   0.280
   44       -0.002  -0.004   0.468  -0.000   0.462
   45       -0.000   0.001   0.028   0.000   0.029
```

Self-consistent, with LDAUU = 0.1 and LDAUJ = -0.1:

```
DAV:  10    -0.417335157676E+03   -0.14135E-05   -0.88579E-07 10520   0.192E-02    0.417E-03
DAV:  11    -0.417335157081E+03    0.59552E-06   -0.91258E-07 10040   0.147E-02
   1 F= -.41733516E+03 E0= -.41731964E+03  d E =-.310289E-01  mag=     3.9820

spin component  1
  0.9512 -0.0025 -0.0060 -0.0022 -0.0018
 -0.0025  0.9408  0.0080  0.0013  0.0005
 -0.0060  0.0080  0.9580  0.0013 -0.0003
 -0.0022  0.0013  0.0013  0.9409  0.0001
 -0.0018  0.0005 -0.0003  0.0001  0.9404
spin component  2
  0.8171  0.0750  0.1793  0.0315  0.0001
  0.0750  0.8883 -0.1073 -0.0171 -0.0006
  0.1793 -0.1073  0.6754 -0.0472 -0.0018
  0.0315 -0.0171 -0.0472  0.9280 -0.0008
  0.0001 -0.0006 -0.0018 -0.0008  0.9334
```

The traces are 4.7313 + 4.2422 = 8.9735.

Self-consistent, with LDAUU = -0.1 and LDAUJ = 0.1:

```
DAV:   9    -0.417241845663E+03    0.18411E-05   -0.39211E-06 13930   0.435E-02    0.576E-03
DAV:  10    -0.417241845206E+03    0.45760E-06   -0.92229E-07 10550   0.209E-02
   1 F= -.41724185E+03 E0= -.41722588E+03  d E =-.319279E-01  mag=     3.9791

spin component  1
  0.9486 -0.0024 -0.0060 -0.0021 -0.0019
 -0.0024  0.9377  0.0082  0.0013  0.0006
 -0.0060  0.0082  0.9558  0.0013 -0.0003
 -0.0021  0.0013  0.0013  0.9382  0.0001
 -0.0019  0.0006 -0.0003  0.0001  0.9377
spin component  2
  0.8249  0.0703  0.1690  0.0297 -0.0004
  0.0703  0.8920 -0.1001 -0.0162 -0.0004
  0.1690 -0.1001  0.6919 -0.0447 -0.0013
  0.0297 -0.0162 -0.0447  0.9289 -0.0006
 -0.0004 -0.0004 -0.0013 -0.0006  0.9341
```

The traces are 4.7180 + 4.2718 = 8.9898.

For shifts of ±0.1 eV, χ₀ = (8.995 − 8.918) / 0.2 = 0.38500 and χ = (8.9899 − 8.9734) / 0.2 = 0.08250 electrons per eV. So U = 1/χ − 1/χ₀ = 12.12 − 2.60 = 9.52 eV, which the rounding of the printed numbers leaves uncertain by 0.10.

The energy falls by Nα + χα²/2, so the last cycles' energies give the same quantities by another road: χ₀ = (2 × (-417.2874307) − (-418.1875693) − (-416.3911641)) / 0.1² = 0.38720, and χ = (2 × (-417.2874290) − (-418.1860568) − (-416.3896320)) / 0.1² = 0.08308. From these U = 9.45 eV.

For Hund's J the two spins are counted apart. With the density held they are half the sum and half the difference of the charge and the moment.

| Run | Lowering of ↑ (eV) | Of ↓ (eV) | ↑ electrons | ↓ electrons |
| --- | --- | --- | --- | --- |
| bare | 0.1 | 0.1 | 4.7145 | 4.2805 |
| bare | -0.1 | -0.1 | 4.7085 | 4.2095 |
| bare | 0.1 | -0.1 | 4.7150 | 4.2100 |
| bare | -0.1 | 0.1 | 4.7085 | 4.2805 |
| screened | 0.1 | 0.1 | 4.7248 | 4.2651 |
| screened | -0.1 | -0.1 | 4.7247 | 4.2487 |
| screened | 0.1 | -0.1 | 4.7313 | 4.2422 |
| screened | -0.1 | 0.1 | 4.7180 | 4.2718 |

Half the sum of the two kinds of shift's slopes is the answer to ↑ alone, and half their difference that to ↓ alone. With a row for each spin that answers and a column for each that is shifted, χ₀ = [[0.0312, -0.0013], [0.0013, 0.3538]] and χ = [[0.0335, -0.0330], [-0.0330, 0.1150]]. Then f = χ⁻¹ − χ₀⁻¹ = [[9.62, 11.83], [12.05, 9.30]] eV, and J = (f↑↓ + f↓↑ − f↑↑ − f↓↓) / 4 = 1.24 eV. With no numerical error f↑↓ and f↓↑ would be equal. That formula weighs the two spins equally. Under opposite shifts they really change by a = 0.0665 and b = -0.1480 per eV, and with those weights J = −((f↑↑ − f↓↑)a + (f↑↓ − f↓↓)b) / (2(a − b)) = 1.25 eV. The latter is the one quoted, and moving the printed numbers at random by their rounding moves it by 0.166 eV.

#### Cu (atom 14), in a cell of 15 atoms

The cell is the primitive one, which puts the shifted atom's nearest image 3.73 Å away, and the k-mesh is 7×3×3. The shifted atom is made a species of its own, so these outputs number the ions anew, with it as ion 1. Of the other Cu, ion 13 lies 4.47 Å from it, ion 14 lies 3.64 Å from it, ion 15 lies 3.89 Å from it.

The main lines of the ground state's input and its cycles, both from its last start if it needed several, the shell's occupation matrix for each spin, and the charges and moments:

```
ENCUT = 500
LASPH = True
LMAXMIX = 6
EDIFF = 3e-07
ISMEAR = 0
SIGMA = 0.1
ISPIN = 2
METAGGA = R2SCAN
LDAU = True
LDAUTYPE = 3
LDAUL = 2 -1 -1 -1 2
LDAUU = 0 0 0 0 0
LDAUJ = 0 0 0 0 0
ISTART = 0
ICHARG = 2
```

```
       N       E                     dE             d eps       ncg     rms          rms(c)
DAV:   1     0.300900005060E+04    0.30090E+04   -0.78418E+04 14295   0.221E+03
DAV:   2     0.193877759178E+03   -0.28151E+04   -0.26653E+04 17835   0.101E+03
DAV:   3    -0.152946540845E+03   -0.34682E+03   -0.34047E+03 21015   0.429E+02
DAV:   4    -0.175016467815E+03   -0.22070E+02   -0.21710E+02 21390   0.118E+02
DAV:   5    -0.175942371690E+03   -0.92590E+00   -0.91815E+00 21345   0.305E+01
DAV:   6    -0.175998034711E+03   -0.55663E-01   -0.55492E-01 21390   0.669E+00    0.181E+01
DAV:   7    -0.140339927593E+03    0.35658E+02   -0.48793E+01 18255   0.149E+02    0.122E+01
DAV:   8    -0.139574498263E+03    0.76543E+00   -0.44195E+00 19080   0.547E+01    0.915E+00
DAV:   9    -0.139294903567E+03    0.27959E+00   -0.78886E-01 19575   0.301E+01    0.708E+00
DAV:  10    -0.139205595183E+03    0.89308E-01   -0.23799E+00 18885   0.254E+01    0.565E+00
DAV:  11    -0.139122783538E+03    0.82812E-01   -0.65256E-01 19890   0.180E+01    0.326E+00
DAV:  12    -0.139110449740E+03    0.12334E-01   -0.35361E-01 19605   0.178E+01    0.237E+00
DAV:  13    -0.139095030175E+03    0.15420E-01   -0.11296E-01 20385   0.107E+01    0.137E+00
DAV:  14    -0.139087070313E+03    0.79599E-02   -0.43328E-02 21420   0.492E+00    0.781E-01
DAV:  15    -0.139083228078E+03    0.38422E-02   -0.21431E-02 19320   0.500E+00    0.393E-01
DAV:  16    -0.139082633396E+03    0.59468E-03   -0.56165E-03 21345   0.183E+00    0.254E-01
DAV:  17    -0.139082338596E+03    0.29480E-03   -0.21705E-03 17160   0.158E+00    0.194E-01
DAV:  18    -0.139081933148E+03    0.40545E-03   -0.23144E-03 17145   0.130E+00    0.113E-01
DAV:  19    -0.139081917565E+03    0.15583E-04   -0.59961E-04 21015   0.513E-01    0.858E-02
DAV:  20    -0.139081808496E+03    0.10907E-03   -0.21127E-04 18405   0.457E-01    0.489E-02
DAV:  21    -0.139081831061E+03   -0.22564E-04   -0.86938E-05 20400   0.210E-01    0.239E-02
DAV:  22    -0.139081837253E+03   -0.61919E-05   -0.23818E-05 21300   0.104E-01    0.192E-02
DAV:  23    -0.139081850918E+03   -0.13666E-04   -0.15217E-05 18960   0.109E-01    0.697E-03
DAV:  24    -0.139081854935E+03   -0.40170E-05   -0.27931E-06 13890   0.481E-02    0.540E-03
DAV:  25    -0.139081857451E+03   -0.25160E-05   -0.15581E-06 11340   0.348E-02    0.222E-03
DAV:  26    -0.139081858582E+03   -0.11310E-05   -0.19820E-07  8190   0.144E-02    0.178E-03
DAV:  27    -0.139081859040E+03   -0.45754E-06   -0.13801E-07  8490   0.146E-02    0.780E-04
DAV:  28    -0.139081859406E+03   -0.36616E-06   -0.14604E-07  8280   0.745E-03    0.417E-04
DAV:  29    -0.139081859467E+03   -0.61489E-07   -0.10087E-07  8340   0.717E-03
   1 F= -.13908186E+03 E0= -.13907501E+03  d E =-.136988E-01  mag=     1.1693
```

```
spin component  1
  0.8891  0.0005 -0.0012 -0.0361 -0.0018
  0.0005  0.9230  0.0059 -0.0007  0.0118
 -0.0012  0.0059  0.9072  0.0015 -0.0021
 -0.0361 -0.0007  0.0015  0.8696 -0.0010
 -0.0018  0.0118 -0.0021 -0.0010  0.9186
spin component  2
  0.8929  0.0002  0.0003 -0.0294 -0.0019
  0.0002  0.9220  0.0077 -0.0005  0.0098
  0.0003  0.0077  0.9021 -0.0016 -0.0025
 -0.0294 -0.0005 -0.0016  0.8761 -0.0010
 -0.0019  0.0098 -0.0025 -0.0010  0.9182
```

```
 total charge
# of ion       s       p       d       f       tot
    1        2.240   6.373   8.992   0.004  17.608
   13        2.178   6.305   9.077   0.004  17.565
   14        2.181   6.303   9.053   0.004  17.541
   15        2.182   6.286   8.963   0.005  17.435

 magnetization (x)
# of ion       s       p       d       f       tot
    1        0.000  -0.001  -0.004   0.000  -0.004
   13        0.000   0.000   0.155   0.000   0.156
   14       -0.001   0.006   0.244  -0.000   0.249
   15       -0.002  -0.004   0.454  -0.000   0.448
```

The two traces add to 4.5075 + 4.5113 = 9.0188 d electrons. The table of charges is a slightly different projection, and has 8.992. A run with the density held has this input, and a self-consistent one ICHARG = 1 in place of 11:

```
ENCUT = 500
LASPH = True
LMAXMIX = 6
EDIFF = 3e-07
ISMEAR = 0
SIGMA = 0.1
ISPIN = 2
METAGGA = R2SCAN
LDAU = True
LDAUTYPE = 3
LDAUL = 2 -1 -1 -1 2
LDAUU = 0.1 0.0 0.0 0.0 0.0
LDAUJ = 0.1 0.0 0.0 0.0 0.0
ISTART = 1
ICHARG = 11
```

With the density held, and LDAUU = 0 and LDAUJ = 0, which should give back the ground state:

```
DAV:   5    -0.139081859364E+03   -0.20118E-08   -0.19777E-08  8640   0.268E-03
DAV:   6    -0.139081859366E+03   -0.18626E-08   -0.15434E-08  8610   0.250E-03
   1 F= -.13908186E+03 E0= -.13907501E+03  d E =-.136994E-01  mag=     1.1693

 total charge
# of ion       s       p       d       f       tot
    1        2.240   6.373   8.992   0.004  17.608
   13        2.178   6.305   9.077   0.004  17.565
   14        2.181   6.303   9.053   0.004  17.541
   15        2.182   6.286   8.963   0.005  17.435

 magnetization (x)
# of ion       s       p       d       f       tot
    1        0.000  -0.001  -0.004   0.000  -0.004
   13        0.000   0.000   0.155   0.000   0.156
   14       -0.001   0.006   0.244  -0.000   0.249
   15       -0.002  -0.004   0.454  -0.000   0.448
```

With the density held, and LDAUU = 0.1 and LDAUJ = 0.1:

```
DAV:   5    -0.139985063486E+03   -0.18314E-07   -0.18216E-07  8640   0.559E-03
DAV:   6    -0.139985063498E+03   -0.11154E-07   -0.11037E-07  8640   0.433E-03
   1 F= -.13998506E+03 E0= -.13997751E+03  d E =-.151143E-01  mag=     1.1693

 total charge
# of ion       s       p       d       f       tot
    1        2.240   6.373   9.018   0.004  17.634
   13        2.177   6.305   9.071   0.004  17.558
   14        2.181   6.302   9.044   0.004  17.533
   15        2.182   6.286   8.961   0.005  17.434

 magnetization (x)
# of ion       s       p       d       f       tot
    1        0.000  -0.001  -0.005   0.000  -0.006
   13        0.001   0.001   0.159   0.000   0.160
   14       -0.001   0.006   0.251  -0.000   0.257
   15       -0.002  -0.004   0.455  -0.000   0.450
```

With the density held, and LDAUU = -0.1 and LDAUJ = -0.1:

```
DAV:   5    -0.138181323169E+03   -0.17793E-07   -0.17862E-07  8640   0.568E-03
DAV:   6    -0.138181323180E+03   -0.10292E-07   -0.10643E-07  8640   0.421E-03
   1 F= -.13818132E+03 E0= -.13817513E+03  d E =-.123916E-01  mag=     1.1693

 total charge
# of ion       s       p       d       f       tot
    1        2.240   6.373   8.965   0.004  17.581
   13        2.178   6.305   9.083   0.004  17.571
   14        2.181   6.303   9.060   0.005  17.548
   15        2.182   6.286   8.964   0.005  17.437

 magnetization (x)
# of ion       s       p       d       f       tot
    1        0.000  -0.000  -0.002   0.000  -0.002
   13        0.000   0.000   0.150   0.000   0.151
   14       -0.001   0.006   0.237  -0.000   0.242
   15       -0.002  -0.004   0.452  -0.000   0.446
```

Self-consistent, with LDAUU = 0.1 and LDAUJ = 0.1:

```
DAV:  12    -0.139984023518E+03   -0.73468E-06   -0.16067E-07  8460   0.682E-03    0.380E-04
DAV:  13    -0.139984023551E+03   -0.33557E-07   -0.91718E-08  8610   0.683E-03
   1 F= -.13998402E+03 E0= -.13997712E+03  d E =-.138020E-01  mag=     1.1704

spin component  1
  0.8899  0.0005 -0.0011 -0.0356 -0.0018
  0.0005  0.9234  0.0057 -0.0007  0.0117
 -0.0011  0.0057  0.9078  0.0014 -0.0021
 -0.0356 -0.0007  0.0014  0.8707 -0.0009
 -0.0018  0.0117 -0.0021 -0.0009  0.9190
spin component  2
  0.8937  0.0002  0.0003 -0.0289 -0.0019
  0.0002  0.9224  0.0075 -0.0005  0.0097
  0.0003  0.0075  0.9028 -0.0016 -0.0024
 -0.0289 -0.0005 -0.0016  0.8772 -0.0010
 -0.0019  0.0097 -0.0024 -0.0010  0.9187
```

The traces are 4.5108 + 4.5148 = 9.0256.

Self-consistent, with LDAUU = -0.1 and LDAUJ = -0.1:

```
DAV:  12    -0.138180378030E+03    0.89423E-06   -0.13291E-07  8280   0.533E-03    0.427E-04
DAV:  13    -0.138180377914E+03    0.11607E-06   -0.80771E-08  8580   0.696E-03
   1 F= -.13818038E+03 E0= -.13817358E+03  d E =-.136000E-01  mag=     1.1682

spin component  1
  0.8883  0.0006 -0.0012 -0.0366 -0.0018
  0.0006  0.9227  0.0060 -0.0007  0.0120
 -0.0012  0.0060  0.9066  0.0015 -0.0021
 -0.0366 -0.0007  0.0015  0.8685 -0.0010
 -0.0018  0.0120 -0.0021 -0.0010  0.9181
spin component  2
  0.8921  0.0002  0.0003 -0.0299 -0.0020
  0.0002  0.9216  0.0079 -0.0005  0.0099
  0.0003  0.0079  0.9014 -0.0017 -0.0025
 -0.0299 -0.0005 -0.0017  0.8750 -0.0011
 -0.0020  0.0099 -0.0025 -0.0011  0.9177
```

The traces are 4.5042 + 4.5078 = 9.0120.

With the density held, and LDAUU = 0.05 and LDAUJ = 0.05:

```
DAV:   5    -0.139533132339E+03   -0.41677E-07   -0.42090E-07  8640   0.107E-02
DAV:   6    -0.139533132368E+03   -0.29238E-07   -0.28853E-07  8625   0.618E-03
   1 F= -.13953313E+03 E0= -.13952593E+03  d E =-.143996E-01  mag=     1.1693

 total charge
# of ion       s       p       d       f       tot
    1        2.240   6.373   9.005   0.004  17.621
   13        2.178   6.305   9.074   0.004  17.561
   14        2.181   6.303   9.049   0.004  17.537
   15        2.182   6.286   8.962   0.005  17.434

 magnetization (x)
# of ion       s       p       d       f       tot
    1        0.000  -0.001  -0.005   0.000  -0.005
   13        0.001   0.000   0.157   0.000   0.158
   14       -0.001   0.006   0.247  -0.000   0.253
   15       -0.002  -0.004   0.455  -0.000   0.449
```

With the density held, and LDAUU = -0.05 and LDAUJ = -0.05:

```
DAV:   5    -0.138631253421E+03   -0.39221E-07   -0.39195E-07  8640   0.101E-02
DAV:   6    -0.138631253448E+03   -0.26736E-07   -0.26733E-07  8640   0.618E-03
   1 F= -.13863125E+03 E0= -.13862474E+03  d E =-.130260E-01  mag=     1.1693

 total charge
# of ion       s       p       d       f       tot
    1        2.240   6.373   8.978   0.004  17.595
   13        2.178   6.305   9.080   0.004  17.568
   14        2.181   6.303   9.056   0.005  17.545
   15        2.182   6.286   8.963   0.005  17.436

 magnetization (x)
# of ion       s       p       d       f       tot
    1        0.000  -0.000  -0.003   0.000  -0.003
   13        0.000   0.000   0.152   0.000   0.153
   14       -0.001   0.006   0.240  -0.000   0.245
   15       -0.002  -0.004   0.453  -0.000   0.447
```

Self-consistent, with LDAUU = 0.05 and LDAUJ = 0.05:

```
DAV:  10    -0.139532854863E+03   -0.39252E-06   -0.16400E-07  8280   0.126E-02    0.414E-04
DAV:  11    -0.139532855100E+03   -0.23682E-06   -0.88314E-08  8490   0.732E-03
   1 F= -.13953286E+03 E0= -.13952598E+03  d E =-.137514E-01  mag=     1.1698

spin component  1
  0.8895  0.0005 -0.0011 -0.0358 -0.0018
  0.0005  0.9232  0.0058 -0.0007  0.0118
 -0.0011  0.0058  0.9075  0.0014 -0.0021
 -0.0358 -0.0007  0.0014  0.8701 -0.0009
 -0.0018  0.0118 -0.0021 -0.0009  0.9188
spin component  2
  0.8933  0.0002  0.0003 -0.0291 -0.0019
  0.0002  0.9222  0.0076 -0.0005  0.0098
  0.0003  0.0076  0.9025 -0.0016 -0.0024
 -0.0291 -0.0005 -0.0016  0.8767 -0.0010
 -0.0019  0.0098 -0.0024 -0.0010  0.9185
```

The traces are 4.5091 + 4.5132 = 9.0223.

Self-consistent, with LDAUU = -0.05 and LDAUJ = -0.05:

```
DAV:  10    -0.138631034347E+03    0.38532E-06   -0.16606E-07  8220   0.122E-02    0.475E-04
DAV:  11    -0.138631034157E+03    0.18998E-06   -0.79577E-08  8520   0.702E-03
   1 F= -.13863103E+03 E0= -.13862421E+03  d E =-.136499E-01  mag=     1.1687

spin component  1
  0.8887  0.0006 -0.0012 -0.0364 -0.0018
  0.0006  0.9229  0.0059 -0.0007  0.0119
 -0.0012  0.0059  0.9069  0.0015 -0.0021
 -0.0364 -0.0007  0.0015  0.8690 -0.0010
 -0.0018  0.0119 -0.0021 -0.0010  0.9183
spin component  2
  0.8925  0.0002  0.0003 -0.0296 -0.0020
  0.0002  0.9218  0.0078 -0.0005  0.0099
  0.0003  0.0078  0.9018 -0.0017 -0.0025
 -0.0296 -0.0005 -0.0017  0.8755 -0.0010
 -0.0020  0.0099 -0.0025 -0.0010  0.9180
```

The traces are 4.5058 + 4.5096 = 9.0154.

With the density held, and LDAUU = 0.1 and LDAUJ = -0.1:

```
DAV:   5    -0.139082966009E+03   -0.18252E-07   -0.18384E-07  8640   0.571E-03
DAV:   6    -0.139082966020E+03   -0.10983E-07   -0.11098E-07  8640   0.427E-03
   1 F= -.13908297E+03 E0= -.13907582E+03  d E =-.142844E-01  mag=     1.1693

 total charge
# of ion       s       p       d       f       tot
    1        2.240   6.373   8.990   0.004  17.607
   13        2.178   6.305   9.078   0.004  17.565
   14        2.181   6.303   9.053   0.004  17.542
   15        2.182   6.286   8.963   0.005  17.435

 magnetization (x)
# of ion       s       p       d       f       tot
    1        0.000  -0.000   0.026   0.000   0.026
   13        0.000   0.000   0.153   0.000   0.154
   14       -0.001   0.006   0.243  -0.000   0.248
   15       -0.002  -0.004   0.454  -0.000   0.448
```

With the density held, and LDAUU = -0.1 and LDAUJ = 0.1:

```
DAV:   5    -0.139083692443E+03   -0.18081E-07   -0.17692E-07  8640   0.555E-03
DAV:   6    -0.139083692453E+03   -0.10303E-07   -0.10582E-07  8640   0.428E-03
   1 F= -.13908369E+03 E0= -.13907700E+03  d E =-.133780E-01  mag=     1.1693

 total charge
# of ion       s       p       d       f       tot
    1        2.240   6.373   8.993   0.004  17.610
   13        2.178   6.305   9.076   0.004  17.563
   14        2.181   6.303   9.049   0.004  17.538
   15        2.182   6.286   8.962   0.005  17.435

 magnetization (x)
# of ion       s       p       d       f       tot
    1        0.000  -0.001  -0.032   0.000  -0.033
   13        0.001   0.001   0.158   0.000   0.159
   14       -0.001   0.006   0.247  -0.000   0.253
   15       -0.002  -0.004   0.454  -0.000   0.449
```

Self-consistent, with LDAUU = 0.1 and LDAUJ = -0.1:

```
DAV:   9    -0.139084208905E+03   -0.11229E-05   -0.45815E-07 10560   0.156E-02    0.527E-03
DAV:  10    -0.139084208914E+03   -0.91313E-08   -0.47140E-07  9330   0.260E-02
   1 F= -.13908421E+03 E0= -.13907679E+03  d E =-.148477E-01  mag=     1.2446

spin component  1
  0.8963  0.0005 -0.0011 -0.0290 -0.0014
  0.0005  0.9252  0.0056 -0.0005  0.0106
 -0.0011  0.0056  0.9106  0.0013 -0.0024
 -0.0290 -0.0005  0.0013  0.8809 -0.0006
 -0.0014  0.0106 -0.0024 -0.0006  0.9215
spin component  2
  0.8858  0.0001  0.0006 -0.0359 -0.0024
  0.0001  0.9196  0.0084 -0.0007  0.0107
  0.0006  0.0084  0.8981 -0.0015 -0.0021
 -0.0359 -0.0007 -0.0015  0.8653 -0.0015
 -0.0024  0.0107 -0.0021 -0.0015  0.9150
```

The traces are 4.5345 + 4.4838 = 9.0183.

Self-consistent, with LDAUU = -0.1 and LDAUJ = 0.1:

```
DAV:  11    -0.139084432511E+03    0.90780E-06   -0.20036E-07  8520   0.118E-02    0.867E-04
DAV:  12    -0.139084432355E+03    0.15640E-06   -0.17515E-07  8490   0.793E-03
   1 F= -.13908443E+03 E0= -.13907796E+03  d E =-.129459E-01  mag=     1.1452

spin component  1
  0.8838  0.0006 -0.0012 -0.0406 -0.0021
  0.0006  0.9212  0.0065 -0.0008  0.0127
 -0.0012  0.0065  0.9041  0.0016 -0.0022
 -0.0406 -0.0008  0.0016  0.8617 -0.0012
 -0.0021  0.0127 -0.0022 -0.0012  0.9161
spin component  2
  0.8980  0.0003  0.0002 -0.0251 -0.0016
  0.0003  0.9240  0.0071 -0.0004  0.0090
  0.0002  0.0071  0.9055 -0.0016 -0.0025
 -0.0251 -0.0004 -0.0016  0.8837 -0.0008
 -0.0016  0.0090 -0.0025 -0.0008  0.9208
```

The traces are 4.4869 + 4.5320 = 9.0189.

For shifts of ±0.1 eV, χ₀ = (9.018 − 8.965) / 0.2 = 0.26500 and χ = (9.0256 − 9.0120) / 0.2 = 0.06800 electrons per eV. So U = 1/χ − 1/χ₀ = 14.71 − 3.77 = 10.93 eV, which the rounding of the printed numbers leaves uncertain by 0.14.

The energy falls by Nα + χα²/2, so the last cycles' energies give the same quantities by another road: χ₀ = (2 × (-139.0818594) − (-139.9850635) − (-138.1813232)) / 0.1² = 0.26679, and χ = (2 × (-139.0818595) − (-139.9840236) − (-138.1803779)) / 0.1² = 0.06825. From these U = 10.90 eV.

For shifts of ±0.05 eV, χ₀ = (9.005 − 8.978) / 0.1 = 0.27000 and χ = (9.0223 − 9.0154) / 0.1 = 0.06900 electrons per eV. So U = 1/χ − 1/χ₀ = 14.49 − 3.70 = 10.79 eV, which the rounding of the printed numbers leaves uncertain by 0.28.

The energy falls by Nα + χα²/2, so the last cycles' energies give the same quantities by another road: χ₀ = (2 × (-139.0818594) − (-139.5331324) − (-138.6312534)) / 0.05² = 0.26683, and χ = (2 × (-139.0818595) − (-139.5328551) − (-138.6310342)) / 0.05² = 0.06813. From these U = 10.93 eV.

For Hund's J the two spins are counted apart. With the density held they are half the sum and half the difference of the charge and the moment.

| Run | Lowering of ↑ (eV) | Of ↓ (eV) | ↑ electrons | ↓ electrons |
| --- | --- | --- | --- | --- |
| bare | 0.1 | 0.1 | 4.5065 | 4.5115 |
| bare | -0.1 | -0.1 | 4.4815 | 4.4835 |
| bare | 0.1 | -0.1 | 4.5080 | 4.4820 |
| bare | -0.1 | 0.1 | 4.4805 | 4.5125 |
| screened | 0.1 | 0.1 | 4.5108 | 4.5148 |
| screened | -0.1 | -0.1 | 4.5042 | 4.5078 |
| screened | 0.1 | -0.1 | 4.5345 | 4.4838 |
| screened | -0.1 | 0.1 | 4.4869 | 4.5320 |

Half the sum of the two kinds of shift's slopes is the answer to ↑ alone, and half their difference that to ↓ alone. With a row for each spin that answers and a column for each that is shifted, χ₀ = [[0.1313, -0.0062], [-0.0062, 0.1463]] and χ = [[0.1355, -0.1025], [-0.1030, 0.1380]]. Then f = χ⁻¹ − χ₀⁻¹ = [[9.32, 12.26], [12.32, 9.79]] eV, and J = (f↑↓ + f↓↑ − f↑↑ − f↓↓) / 4 = 1.37 eV. With no numerical error f↑↓ and f↓↑ would be equal. That formula weighs the two spins equally. Under opposite shifts they really change by a = 0.2380 and b = -0.2410 per eV, and with those weights J = −((f↑↑ − f↓↑)a + (f↑↓ − f↓↓)b) / (2(a − b)) = 1.37 eV. The latter is the one quoted, and moving the printed numbers at random by their rounding moves it by 0.025 eV.

#### Cu (atom 14), in a cell of 45 atoms

The cell is the primitive one repeated 3×1×1, which puts the shifted atom's nearest image 8.95 Å away, and the k-mesh is 3×3×3. The shifted atom is made a species of its own, so these outputs number the ions anew, with it as ion 1. Of the other Cu, ion 35 lies 4.47 Å from it, ion 36 lies 3.64 Å from it, ion 37 lies 3.89 Å from it, ion 38 lies 5.72 Å from it, ion 39 lies 5.26 Å from it, ion 40 lies 3.94 Å from it, ion 41 lies 3.73 Å from it, ion 42 lies 5.8 Å from it, ion 43 lies 5.17 Å from it, ion 44 lies 6.52 Å from it, ion 45 lies 3.73 Å from it.

The main lines of the ground state's input and its cycles, both from its last start if it needed several, the shell's occupation matrix for each spin, and the charges and moments:

```
ENCUT = 500
LASPH = True
LMAXMIX = 6
EDIFF = 9.000000000000001e-07
ISMEAR = 0
SIGMA = 0.1
ISPIN = 2
METAGGA = R2SCAN
LDAU = True
LDAUTYPE = 3
LDAUL = 2 -1 -1 -1 2
LDAUU = 0 0 0 0 0
LDAUJ = 0 0 0 0 0
ISTART = 0
ICHARG = 2
```

```
       N       E                     dE             d eps       ncg     rms          rms(c)
DAV:   1     0.116454031385E+05    0.11645E+05   -0.20529E+05 16960   0.221E+03
DAV:   2     0.196855834033E+04   -0.96768E+04   -0.94543E+04 16600   0.989E+02
DAV:   3    -0.647552433926E+02   -0.20333E+04   -0.18687E+04 26360   0.671E+02
DAV:   4    -0.464474255680E+03   -0.39972E+03   -0.38241E+03 27800   0.399E+02
DAV:   5    -0.521075670334E+03   -0.56601E+02   -0.55200E+02 29570   0.156E+02
DAV:   6    -0.526889704894E+03   -0.58140E+01   -0.56971E+01 29400   0.298E+01    0.312E+01
DAV:   7    -0.420173139868E+03    0.10672E+03   -0.14935E+02 25390   0.147E+02    0.205E+01
DAV:   8    -0.418492885305E+03    0.16803E+01   -0.15821E+01 25860   0.565E+01    0.155E+01
DAV:   9    -0.417810060303E+03    0.68283E+00   -0.43008E+00 26060   0.345E+01    0.121E+01
DAV:  10    -0.417422390835E+03    0.38767E+00   -0.75139E+00 25240   0.343E+01    0.892E+00
DAV:  11    -0.417412894066E+03    0.94968E-02   -0.32709E+00 24680   0.260E+01    0.567E+00
DAV:  12    -0.417379288422E+03    0.33606E-01   -0.95732E-01 27910   0.144E+01    0.371E+00
DAV:  13    -0.417345069114E+03    0.34219E-01   -0.22706E-01 26240   0.581E+00    0.261E+00
DAV:  14    -0.417297267462E+03    0.47802E-01   -0.35702E-01 27100   0.563E+00    0.154E+00
DAV:  15    -0.417291869845E+03    0.53976E-02   -0.10014E-01 26300   0.529E+00    0.872E-01
DAV:  16    -0.417290348355E+03    0.15215E-02   -0.37932E-02 26180   0.331E+00    0.472E-01
DAV:  17    -0.417289755191E+03    0.59316E-03   -0.67045E-03 24410   0.154E+00    0.338E-01
DAV:  18    -0.417288626240E+03    0.11290E-02   -0.45422E-03 25230   0.140E+00    0.224E-01
DAV:  19    -0.417287773105E+03    0.85314E-03   -0.21175E-03 25480   0.613E-01    0.188E-01
DAV:  20    -0.417287315436E+03    0.45767E-03   -0.11167E-03 26190   0.659E-01    0.111E-01
DAV:  21    -0.417287310671E+03    0.47650E-05   -0.57004E-04 27830   0.318E-01    0.780E-02
DAV:  22    -0.417287359310E+03   -0.48639E-04   -0.24457E-04 24110   0.192E-01    0.569E-02
DAV:  23    -0.417287408176E+03   -0.48866E-04   -0.18544E-04 27860   0.174E-01    0.326E-02
DAV:  24    -0.417287364085E+03    0.44091E-04   -0.70221E-05 25010   0.111E-01    0.253E-02
DAV:  25    -0.417287374033E+03   -0.99481E-05   -0.10990E-05 16980   0.585E-02    0.145E-02
DAV:  26    -0.417287410379E+03   -0.36346E-04   -0.91142E-06 16340   0.528E-02    0.786E-03
DAV:  27    -0.417287425670E+03   -0.15291E-04   -0.76171E-06 15470   0.369E-02    0.499E-03
DAV:  28    -0.417287428246E+03   -0.25761E-05   -0.19184E-06 11300   0.205E-02    0.281E-03
DAV:  29    -0.417287431505E+03   -0.32594E-05   -0.87757E-07 10480   0.132E-02    0.173E-03
DAV:  30    -0.417287429519E+03    0.19864E-05   -0.56416E-07 10080   0.118E-02    0.122E-03
DAV:  31    -0.417287428995E+03    0.52359E-06   -0.46590E-07 10080   0.895E-03
   1 F= -.41728743E+03 E0= -.41727170E+03  d E =-.314484E-01  mag=     3.9807
```

```
spin component  1
  0.8944  0.0006 -0.0013 -0.0276 -0.0015
  0.0006  0.9236  0.0076 -0.0005  0.0101
 -0.0013  0.0076  0.9078  0.0014 -0.0044
 -0.0276 -0.0005  0.0014  0.8802 -0.0007
 -0.0015  0.0101 -0.0044 -0.0007  0.9206
spin component  2
  0.8909  0.0004  0.0004 -0.0300 -0.0020
  0.0004  0.9208  0.0094 -0.0003  0.0087
  0.0004  0.0094  0.8983 -0.0026 -0.0021
 -0.0300 -0.0003 -0.0026  0.8731 -0.0011
 -0.0020  0.0087 -0.0021 -0.0011  0.9163
```

```
 total charge
# of ion       s       p       d       f       tot
    1        2.239   6.372   8.999   0.004  17.613
   35        2.178   6.306   9.073   0.004  17.561
   36        2.182   6.303   9.046   0.005  17.536
   37        2.183   6.287   8.956   0.005  17.431
   38        2.178   6.306   9.073   0.004  17.561
   39        2.182   6.303   9.046   0.005  17.536
   40        2.183   6.287   8.956   0.005  17.431
   41        2.239   6.372   8.999   0.004  17.613
   42        2.178   6.306   9.073   0.004  17.561
   43        2.182   6.303   9.046   0.005  17.536
   44        2.183   6.287   8.956   0.005  17.431
   45        2.239   6.372   8.999   0.004  17.613

 magnetization (x)
# of ion       s       p       d       f       tot
    1       -0.000   0.001   0.027   0.000   0.028
   35        0.000   0.000   0.180   0.000   0.181
   36       -0.001   0.006   0.262  -0.000   0.268
   37       -0.002  -0.004   0.468  -0.000   0.462
   38        0.000   0.000   0.180   0.000   0.181
   39       -0.001   0.006   0.262  -0.000   0.268
   40       -0.002  -0.004   0.468  -0.000   0.462
   41       -0.000   0.001   0.027   0.000   0.028
   42        0.000   0.000   0.180   0.000   0.181
   43       -0.001   0.006   0.262  -0.000   0.268
   44       -0.002  -0.004   0.468  -0.000   0.462
   45       -0.000   0.001   0.027   0.000   0.028
```

The two traces add to 4.5266 + 4.4994 = 9.0260 d electrons. The table of charges is a slightly different projection, and has 8.999. A run with the density held has this input, and a self-consistent one ICHARG = 1 in place of 11:

```
ENCUT = 500
LASPH = True
LMAXMIX = 6
EDIFF = 9.000000000000001e-07
ISMEAR = 0
SIGMA = 0.1
ISPIN = 2
METAGGA = R2SCAN
LDAU = True
LDAUTYPE = 3
LDAUL = 2 -1 -1 -1 2
LDAUU = 0.1 0.0 0.0 0.0 0.0
LDAUJ = 0.1 0.0 0.0 0.0 0.0
ISTART = 1
ICHARG = 11
```

With the density held, and LDAUU = 0 and LDAUJ = 0, which should give back the ground state:

```
DAV:   5    -0.417287430630E+03   -0.60303E-07   -0.60646E-07  9240   0.871E-03
DAV:   6    -0.417287430677E+03   -0.47294E-07   -0.47056E-07  9240   0.618E-03
   1 F= -.41728743E+03 E0= -.41727171E+03  d E =-.314510E-01  mag=     3.9807

 total charge
# of ion       s       p       d       f       tot
    1        2.239   6.372   8.999   0.004  17.613
   35        2.178   6.306   9.073   0.004  17.561
   36        2.182   6.303   9.046   0.005  17.536
   37        2.183   6.287   8.956   0.005  17.431
   38        2.178   6.306   9.073   0.004  17.561
   39        2.182   6.303   9.047   0.005  17.536
   40        2.183   6.287   8.956   0.005  17.431
   41        2.239   6.372   8.999   0.004  17.613
   42        2.178   6.306   9.073   0.004  17.561
   43        2.182   6.303   9.046   0.005  17.536
   44        2.183   6.287   8.956   0.005  17.431
   45        2.239   6.372   8.999   0.004  17.613

 magnetization (x)
# of ion       s       p       d       f       tot
    1       -0.000   0.001   0.027   0.000   0.028
   35        0.000   0.000   0.180   0.000   0.181
   36       -0.001   0.006   0.262  -0.000   0.268
   37       -0.002  -0.004   0.468  -0.000   0.462
   38        0.000   0.000   0.180   0.000   0.181
   39       -0.001   0.006   0.262  -0.000   0.268
   40       -0.002  -0.004   0.468  -0.000   0.462
   41       -0.000   0.001   0.027   0.000   0.028
   42        0.000   0.000   0.180   0.000   0.181
   43       -0.001   0.006   0.262  -0.000   0.268
   44       -0.002  -0.004   0.468  -0.000   0.462
   45       -0.000   0.001   0.027   0.000   0.028
```

With the density held, and LDAUU = 0.1 and LDAUJ = 0.1:

```
DAV:   5    -0.418191387746E+03   -0.15584E-06   -0.15595E-06  9240   0.119E-02
DAV:   6    -0.418191387849E+03   -0.10327E-06   -0.10329E-06  9240   0.891E-03
   1 F= -.41819139E+03 E0= -.41817623E+03  d E =-.303148E-01  mag=     3.9807

 total charge
# of ion       s       p       d       f       tot
    1        2.239   6.372   9.025   0.004  17.639
   35        2.178   6.306   9.071   0.004  17.560
   36        2.182   6.303   9.045   0.005  17.535
   37        2.183   6.287   8.956   0.005  17.430
   38        2.178   6.306   9.072   0.004  17.560
   39        2.182   6.303   9.045   0.005  17.535
   40        2.183   6.287   8.956   0.005  17.430
   41        2.239   6.371   8.997   0.004  17.611
   42        2.178   6.306   9.072   0.004  17.560
   43        2.182   6.303   9.044   0.005  17.534
   44        2.183   6.287   8.956   0.005  17.430
   45        2.239   6.371   8.997   0.004  17.611

 magnetization (x)
# of ion       s       p       d       f       tot
    1       -0.000   0.001   0.024   0.000   0.025
   35        0.000   0.000   0.181   0.000   0.182
   36       -0.001   0.006   0.264  -0.000   0.269
   37       -0.002  -0.004   0.468  -0.000   0.462
   38        0.000   0.000   0.181   0.000   0.182
   39       -0.001   0.006   0.264  -0.000   0.270
   40       -0.002  -0.004   0.468  -0.000   0.462
   41       -0.000   0.001   0.027   0.000   0.028
   42        0.000   0.000   0.181   0.000   0.182
   43       -0.001   0.006   0.264  -0.000   0.270
   44       -0.002  -0.004   0.468  -0.000   0.462
   45       -0.000   0.001   0.027   0.000   0.028
```

With the density held, and LDAUU = -0.1 and LDAUJ = -0.1:

```
DAV:   5    -0.416386258334E+03   -0.16412E-06   -0.16366E-06  9240   0.124E-02
DAV:   6    -0.416386258443E+03   -0.10886E-06   -0.10935E-06  9240   0.887E-03
   1 F= -.41638626E+03 E0= -.41636986E+03  d E =-.328032E-01  mag=     3.9807

 total charge
# of ion       s       p       d       f       tot
    1        2.239   6.371   8.970   0.004  17.583
   35        2.178   6.306   9.074   0.004  17.563
   36        2.182   6.303   9.048   0.005  17.537
   37        2.183   6.287   8.956   0.005  17.431
   38        2.178   6.306   9.074   0.004  17.563
   39        2.182   6.303   9.049   0.005  17.538
   40        2.183   6.287   8.956   0.005  17.431
   41        2.239   6.372   9.000   0.004  17.614
   42        2.178   6.306   9.074   0.004  17.563
   43        2.182   6.303   9.049   0.005  17.539
   44        2.183   6.287   8.956   0.005  17.431
   45        2.239   6.372   9.000   0.004  17.614

 magnetization (x)
# of ion       s       p       d       f       tot
    1       -0.000   0.001   0.031   0.000   0.032
   35        0.000   0.000   0.179   0.000   0.179
   36       -0.001   0.006   0.261  -0.000   0.267
   37       -0.002  -0.004   0.467  -0.000   0.461
   38        0.000   0.000   0.179   0.000   0.180
   39       -0.001   0.006   0.260  -0.000   0.266
   40       -0.002  -0.004   0.467  -0.000   0.461
   41       -0.000   0.001   0.028   0.000   0.029
   42        0.000   0.000   0.179   0.000   0.179
   43       -0.001   0.006   0.260  -0.000   0.266
   44       -0.002  -0.004   0.467  -0.000   0.461
   45       -0.000   0.001   0.028   0.000   0.029
```

Self-consistent, with LDAUU = 0.1 and LDAUJ = 0.1:

```
DAV:  10    -0.418190315183E+03   -0.20961E-05   -0.49114E-07  9260   0.935E-03    0.195E-03
DAV:  11    -0.418190315542E+03   -0.35961E-06   -0.29414E-07  9240   0.109E-02
   1 F= -.41819032E+03 E0= -.41817469E+03  d E =-.312546E-01  mag=     3.9813

spin component  1
  0.8952  0.0006 -0.0013 -0.0271 -0.0015
  0.0006  0.9239  0.0074 -0.0005  0.0100
 -0.0013  0.0074  0.9083  0.0014 -0.0043
 -0.0271 -0.0005  0.0014  0.8812 -0.0007
 -0.0015  0.0100 -0.0043 -0.0007  0.9210
spin component  2
  0.8918  0.0004  0.0004 -0.0294 -0.0019
  0.0004  0.9213  0.0091 -0.0003  0.0086
  0.0004  0.0091  0.8991 -0.0025 -0.0021
 -0.0294 -0.0003 -0.0025  0.8743 -0.0011
 -0.0019  0.0086 -0.0021 -0.0011  0.9169
```

The traces are 4.5296 + 4.5034 = 9.0330.

Self-consistent, with LDAUU = -0.1 and LDAUJ = -0.1:

```
DAV:  10    -0.416385232913E+03    0.18771E-05   -0.59978E-07  9400   0.963E-03    0.194E-03
DAV:  11    -0.416385232219E+03    0.69376E-06   -0.32354E-07  9240   0.104E-02
   1 F= -.41638523E+03 E0= -.41636941E+03  d E =-.316518E-01  mag=     3.9800

spin component  1
  0.8937  0.0006 -0.0013 -0.0280 -0.0015
  0.0006  0.9233  0.0077 -0.0005  0.0102
 -0.0013  0.0077  0.9073  0.0015 -0.0045
 -0.0280 -0.0005  0.0015  0.8792 -0.0007
 -0.0015  0.0102 -0.0045 -0.0007  0.9202
spin component  2
  0.8900  0.0004  0.0004 -0.0306 -0.0020
  0.0004  0.9204  0.0096 -0.0003  0.0088
  0.0004  0.0096  0.8975 -0.0026 -0.0022
 -0.0306 -0.0003 -0.0026  0.8718 -0.0012
 -0.0020  0.0088 -0.0022 -0.0012  0.9158
```

The traces are 4.5237 + 4.4955 = 9.0192.

With the density held, and LDAUU = 0.1 and LDAUJ = -0.1:

```
DAV:   5    -0.417291568472E+03   -0.15920E-06   -0.15961E-06  9240   0.122E-02
DAV:   6    -0.417291568578E+03   -0.10642E-06   -0.10617E-06  9240   0.888E-03
   1 F= -.41729157E+03 E0= -.41727566E+03  d E =-.318136E-01  mag=     3.9807

 total charge
# of ion       s       p       d       f       tot
    1        2.239   6.372   8.994   0.004  17.608
   35        2.178   6.306   9.074   0.004  17.562
   36        2.182   6.303   9.047   0.005  17.537
   37        2.183   6.287   8.956   0.005  17.431
   38        2.178   6.306   9.073   0.004  17.562
   39        2.182   6.303   9.048   0.005  17.538
   40        2.183   6.287   8.956   0.005  17.431
   41        2.239   6.372   8.998   0.004  17.612
   42        2.178   6.306   9.074   0.004  17.562
   43        2.182   6.303   9.048   0.005  17.538
   44        2.183   6.287   8.956   0.005  17.431
   45        2.239   6.372   8.998   0.004  17.612

 magnetization (x)
# of ion       s       p       d       f       tot
    1       -0.000   0.002   0.056   0.000   0.057
   35        0.000   0.000   0.179   0.000   0.180
   36       -0.001   0.006   0.262  -0.000   0.267
   37       -0.002  -0.004   0.467  -0.000   0.461
   38        0.000   0.000   0.179   0.000   0.180
   39       -0.001   0.006   0.261  -0.000   0.266
   40       -0.002  -0.004   0.467  -0.000   0.461
   41       -0.000   0.001   0.026   0.000   0.027
   42        0.000   0.000   0.179   0.000   0.180
   43       -0.001   0.006   0.261  -0.000   0.266
   44       -0.002  -0.004   0.467  -0.000   0.461
   45       -0.000   0.001   0.026   0.000   0.027
```

With the density held, and LDAUU = -0.1 and LDAUJ = 0.1:

```
DAV:   5    -0.417286123573E+03   -0.16035E-06   -0.16000E-06  9240   0.121E-02
DAV:   6    -0.417286123679E+03   -0.10648E-06   -0.10647E-06  9240   0.890E-03
   1 F= -.41728612E+03 E0= -.41727042E+03  d E =-.314158E-01  mag=     3.9807

 total charge
# of ion       s       p       d       f       tot
    1        2.239   6.372   9.001   0.004  17.615
   35        2.178   6.306   9.072   0.004  17.561
   36        2.182   6.303   9.046   0.005  17.536
   37        2.183   6.287   8.956   0.005  17.430
   38        2.178   6.306   9.073   0.004  17.561
   39        2.182   6.303   9.046   0.005  17.535
   40        2.183   6.287   8.956   0.005  17.430
   41        2.239   6.372   8.999   0.004  17.613
   42        2.178   6.306   9.073   0.004  17.561
   43        2.182   6.303   9.045   0.005  17.535
   44        2.183   6.287   8.956   0.005  17.430
   45        2.239   6.372   8.999   0.004  17.613

 magnetization (x)
# of ion       s       p       d       f       tot
    1       -0.000   0.001  -0.001   0.000   0.000
   35        0.000   0.000   0.181   0.000   0.181
   36       -0.001   0.006   0.263  -0.000   0.268
   37       -0.002  -0.004   0.468  -0.000   0.462
   38        0.000   0.000   0.180   0.000   0.181
   39       -0.001   0.006   0.263  -0.000   0.269
   40       -0.002  -0.004   0.468  -0.000   0.462
   41       -0.000   0.002   0.028   0.000   0.029
   42        0.000   0.000   0.180   0.000   0.181
   43       -0.001   0.006   0.263  -0.000   0.269
   44       -0.002  -0.004   0.468  -0.000   0.462
   45       -0.000   0.002   0.028   0.000   0.029
```

Self-consistent, with LDAUU = 0.1 and LDAUJ = -0.1:

```
DAV:   9    -0.417292461084E+03   -0.71411E-06   -0.30835E-06 13590   0.196E-02    0.285E-03
DAV:  10    -0.417292461563E+03   -0.47930E-06   -0.14583E-06 11090   0.119E-02
   1 F= -.41729246E+03 E0= -.41727674E+03  d E =-.314500E-01  mag=     3.9918

spin component  1
  0.9005  0.0006 -0.0012 -0.0223 -0.0012
  0.0006  0.9254  0.0067 -0.0004  0.0095
 -0.0012  0.0067  0.9109  0.0013 -0.0038
 -0.0223 -0.0004  0.0013  0.8893 -0.0005
 -0.0012  0.0095 -0.0038 -0.0005  0.9225
spin component  2
  0.8845  0.0003  0.0006 -0.0358 -0.0024
  0.0003  0.9189  0.0104 -0.0005  0.0090
  0.0006  0.0104  0.8947 -0.0027 -0.0024
 -0.0358 -0.0005 -0.0027  0.8634 -0.0015
 -0.0024  0.0090 -0.0024 -0.0015  0.9142
```

The traces are 4.5486 + 4.4757 = 9.0243.

Self-consistent, with LDAUU = -0.1 and LDAUJ = 0.1:

```
DAV:   9    -0.417287083001E+03    0.17209E-06   -0.33213E-06 13950   0.179E-02    0.257E-03
DAV:  10    -0.417287082864E+03    0.13794E-06   -0.11556E-06 11120   0.115E-02
   1 F= -.41728708E+03 E0= -.41727118E+03  d E =-.318138E-01  mag=     3.9591

spin component  1
  0.8877  0.0006 -0.0014 -0.0337 -0.0018
  0.0006  0.9218  0.0085 -0.0007  0.0107
 -0.0014  0.0085  0.9047  0.0016 -0.0049
 -0.0337 -0.0007  0.0016  0.8700 -0.0009
 -0.0018  0.0107 -0.0049 -0.0009  0.9186
spin component  2
  0.8972  0.0004  0.0003 -0.0244 -0.0016
  0.0004  0.9229  0.0083 -0.0002  0.0083
  0.0003  0.0083  0.9021 -0.0024 -0.0020
 -0.0244 -0.0002 -0.0024  0.8826 -0.0008
 -0.0016  0.0083 -0.0020 -0.0008  0.9187
```

The traces are 4.5028 + 4.5235 = 9.0263.

For shifts of ±0.1 eV, χ₀ = (9.025 − 8.970) / 0.2 = 0.27500 and χ = (9.0330 − 9.0192) / 0.2 = 0.06900 electrons per eV. So U = 1/χ − 1/χ₀ = 14.49 − 3.64 = 10.86 eV, which the rounding of the printed numbers leaves uncertain by 0.14.

The energy falls by Nα + χα²/2, so the last cycles' energies give the same quantities by another road: χ₀ = (2 × (-417.2874307) − (-418.1913878) − (-416.3862584)) / 0.1² = 0.27849, and χ = (2 × (-417.2874290) − (-418.1903155) − (-416.3852322)) / 0.1² = 0.06898. From these U = 10.91 eV.

For Hund's J the two spins are counted apart. With the density held they are half the sum and half the difference of the charge and the moment.

| Run | Lowering of ↑ (eV) | Of ↓ (eV) | ↑ electrons | ↓ electrons |
| --- | --- | --- | --- | --- |
| bare | 0.1 | 0.1 | 4.5245 | 4.5005 |
| bare | -0.1 | -0.1 | 4.5005 | 4.4695 |
| bare | 0.1 | -0.1 | 4.5250 | 4.4690 |
| bare | -0.1 | 0.1 | 4.5000 | 4.5010 |
| screened | 0.1 | 0.1 | 4.5296 | 4.5034 |
| screened | -0.1 | -0.1 | 4.5237 | 4.4955 |
| screened | 0.1 | -0.1 | 4.5486 | 4.4757 |
| screened | -0.1 | 0.1 | 4.5028 | 4.5235 |

Half the sum of the two kinds of shift's slopes is the answer to ↑ alone, and half their difference that to ↓ alone. With a row for each spin that answers and a column for each that is shifted, χ₀ = [[0.1225, -0.0025], [-0.0025, 0.1575]] and χ = [[0.1293, -0.0998], [-0.0998, 0.1393]]. Then f = χ⁻¹ − χ₀⁻¹ = [[9.14, 12.26], [12.26, 9.71]] eV, and J = (f↑↓ + f↓↑ − f↑↑ − f↓↓) / 4 = 1.42 eV. With no numerical error f↑↓ and f↓↑ would be equal. That formula weighs the two spins equally. Under opposite shifts they really change by a = 0.2290 and b = -0.2390 per eV, and with those weights J = −((f↑↑ − f↓↑)a + (f↑↓ − f↓↓)b) / (2(a − b)) = 1.42 eV. The latter is the one quoted, and moving the printed numbers at random by their rounding moves it by 0.027 eV.

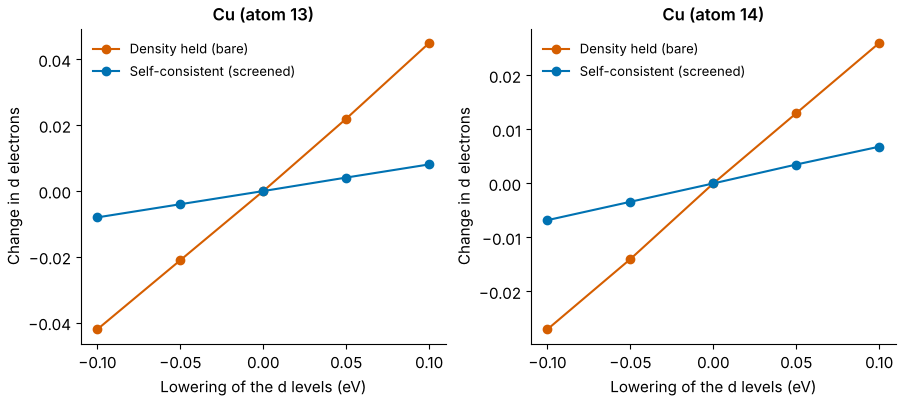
The electrons that one atom's shell gains as its levels are lowered, in the cell of 15 atoms. U is the inverse slope of the screened line less that of the bare one.

#### Results of the linear response

Cu (atom 13) has U = 9.52 eV in the cell of 45 atoms, from the counts. Its errors are 0.10 eV from the printed digits, 0.07 eV from the difference between counts and energies, 0.02 eV from halving the shift (by the energies), 0.60 eV from the change from the smaller cell, or 0.61 eV in quadrature. Its J is 1.25 ± 0.38 eV, with 0.17 from the printed digits, 0.01 from the weighting of the spins, 0.35 from the cell.

Cu (atom 14) has U = 10.86 eV in the cell of 45 atoms, from the counts. Its errors are 0.14 eV from the printed digits, 0.05 eV from the difference between counts and energies, 0.03 eV from halving the shift (by the energies), 0.08 eV from the change from the smaller cell, or 0.17 eV in quadrature. Its J is 1.42 ± 0.06 eV, with 0.03 from the printed digits, 0.00 from the weighting of the spins, 0.05 from the cell.

### The U that is adopted

All of this crystal's polymorphs share one U for each element, so that their results can be compared. It was fixed on polymorph S777, and is rounded to 0.1 eV. Cu takes the U that matches HSE06's moment, since a d shell's sharing of electrons with its neighbours sets bond lengths and magnetic couplings.

| Element | U (eV) | Fixed by |
| --- | --- | --- |
| Cu | 4.2 | HSE06's moment |

```
```

### Limits

The open shells' moments start parallel. That need not be the lowest spin order, so gaps in another order or on another k-mesh will differ. There is no spin–orbit coupling, and the atoms are held where r²SCAN+rVV10 put them. The runs leave out rVV10. A U belongs to the projectors on which it acts, here those of VASP's Cu_sv_GW, and doesn't carry over to another code or another PAW file. The structure was relaxed with Cu_GW. Plain r²SCAN makes this state a metal. The linear response includes the refilling of levels. Only the atoms named were shifted. Any other kind of site may answer differently, which the errors leave out. A matched U is a fit to HSE06, and the linear response's is a curvature of r²SCAN's energy, so the two need not agree, and neither's error covers their difference. Cu's mean moment changes by only 0.0040 μB per eV where it meets HSE06's, at U = 2.4 eV, but the spin moves between its atoms, so they are matched one by one, on straight lines between the runs. Their root-mean-square difference from HSE06's moments is least at U = 4.2 eV, where it's 0.012 μB, against 0.152 at worst. The cell's net moment with no U is 1.5 μB with the scan's k-mesh and smearing and 1.169 with the response's, so it isn't converged in those.

## Elastic constants of Na2Cu4TeCl8, polymorph S777

The elastic tensor says how hard the crystal is to deform in each way, and so whether it is mechanically stable, how stiff a polycrystal or a film of it would be, and how fast sound travels in it. It is found here by straining the cell a little, relaxing the atoms and reading the stress.

### The set-up

The calculations are in VASP, with the projector augmented-wave method, plane waves up to 600 eV and r²SCAN+rVV10 with a Hubbard U of 4.2 eV on Cu's d shell (fitted to HSE06's moment). The cell has 15 atoms, and its k-mesh is 11×5×4, centred on Γ. Since it is treated as a metal, as this cell has no gap at rest in this functional, the levels are filled by linear tetrahedra, without Blöchl's correction and ignoring SIGMA, and the strains are twice the usual ones. Both lessen the swing of the shear constants with the mesh. There is no spin–orbit coupling. Every distorted cell keeps that mesh and the same Fourier grids, of which the finer is 96×240×250, so that the errors of the grids cancel between cells. VASP calculates one fixed geometry at a time, which is called a point, and a quasi-Newton optimiser outside it moves the atoms between points, with a first guess at the curvatures that it corrects as it goes. The U comes from a separate calculation on this compound, and is held fixed as the cell is strained. No error bar here covers its uncertainty. The spins are parallel, since no other order had been established for this structure in a cell of this size. The cell's moment is 1.29 μB, and the moments within the atoms' spheres are 0.06, 0.23, 0.67, 0.00 μB on Cu.

The U and these settings move the minimum a little, so the cell was relaxed again, from where an earlier relaxation had ended, and then the atoms alone. The points' volumes were 325.07, 331.61, 325.35, 325.35, 325.35, 325.35, 325.35, 325.35, 325.35, 325.35, 325.35, 325.35, 325.35, 325.35, 325.35, 325.35, 325.35, 325.35, 325.35, 325.35, 325.35, 325.35, 325.35, 325.35 and 325.35 Å³. The second is a deliberate change, which tests the stress against the energy. A soft crystal's stress depends strongly on where its atoms sit, so the limit on forces is 3 meV/Å, or 6 after eight points. A relaxation that never meets its limits ends by calculating its best geometry again. VASP's input for the last of these points was:

```
ENCUT = 600
PREC = Normal
LASPH = True
GGA_COMPAT = False
LMAXMIX = 6
LREAL = False
ISIF = 2
ALGO = Normal
EDIFF = 7.5e-07
NELM = 100
NELMIN = 14
NBANDS = 90
ISMEAR = -4
SIGMA = 0.03
NGXF = 96
NGYF = 240
NGZF = 250
NGX = 24
NGY = 60
NGZ = 64
AMIX = 0.2
AMIX_MAG = 0.6
BMIX_MAG = 0.3
AMIN = 0.03
ISPIN = 2
MAGMOM = 0.0 0.0 0.0 0.0 0.0 0.0 0.0 0.0 0.0 0.0 0.171 0.253 0.429 0.0 0.0
LDAU = True
LDAUTYPE = 2
LDAUL = -1 -1 2 -1
LDAUU = 0.0 0.0 4.2 0.0
LDAUJ = 0 0 0 0
METAGGA = R2SCAN
LUSE_VDW = True
IVDW_NL = 2
BPARAM = 11.95
CPARAM = 0.0093
```

The run was last resumed at point 15, which starts the electrons afresh. There they settled in these cycles, whose columns are the step, the energy in eV, its change, the change of the band energy, the number of evaluations, and the residuals of the orbitals and of the density:

```
DAV:   1     0.316695265395E+04    0.31670E+04   -0.85897E+04 51945   0.283E+03
DAV:   2     0.266082588359E+03   -0.29009E+04   -0.27459E+04 63000   0.113E+03
DAV:   3    -0.129605945557E+03   -0.39569E+03   -0.38820E+03 73395   0.493E+02
DAV:   4    -0.160900842988E+03   -0.31295E+02   -0.31092E+02 79020   0.152E+02
DAV:   5    -0.161954853987E+03   -0.10540E+01   -0.10515E+01 74265   0.301E+01
DAV:   6    -0.162023082044E+03   -0.68228E-01   -0.68158E-01 76860   0.826E+00    0.133E+01
DAV:   7    -0.128386140762E+03    0.33637E+02   -0.25583E+01 66375   0.141E+02    0.976E+00
DAV:   8    -0.127911294498E+03    0.47485E+00   -0.20254E+00 70140   0.329E+01    0.753E+00
DAV:   9    -0.127749333085E+03    0.16196E+00   -0.18518E+00 71415   0.471E+01    0.451E+00
DAV:  10    -0.127791008124E+03   -0.41675E-01   -0.11804E+00 75075   0.356E+01    0.262E+00
DAV:  11    -0.127796543460E+03   -0.55353E-02   -0.31246E-01 74610   0.129E+01    0.209E+00
DAV:  12    -0.127789194811E+03    0.73486E-02   -0.45397E-02 68460   0.699E+00    0.109E+00
DAV:  13    -0.127785394316E+03    0.38005E-02   -0.54916E-02 69675   0.852E+00    0.370E-01
DAV:  14    -0.127786220669E+03   -0.82635E-03   -0.11126E-02 71400   0.231E+00    0.252E-01
DAV:  15    -0.127785587962E+03    0.63271E-03   -0.24877E-03 64725   0.214E+00    0.173E-01
DAV:  16    -0.127785050287E+03    0.53768E-03   -0.10633E-03 65010   0.949E-01    0.994E-02
DAV:  17    -0.127784761276E+03    0.28901E-03   -0.69980E-04 72210   0.651E-01    0.876E-02
DAV:  18    -0.127784727786E+03    0.33489E-04   -0.31740E-04 72255   0.709E-01    0.501E-02
DAV:  19    -0.127784691277E+03    0.36509E-04   -0.13186E-04 70755   0.216E-01    0.269E-02
DAV:  20    -0.127784718248E+03   -0.26971E-04   -0.71982E-05 75855   0.188E-01    0.162E-02
DAV:  21    -0.127784725193E+03   -0.69447E-05   -0.73096E-06 55575   0.445E-02    0.121E-02
DAV:  22    -0.127784739371E+03   -0.14179E-04   -0.36134E-06 48480   0.904E-02    0.678E-03
DAV:  23    -0.127784743190E+03   -0.38191E-05   -0.60635E-06 49185   0.701E-02    0.421E-03
DAV:  24    -0.127784744447E+03   -0.12569E-05   -0.57145E-07 29580   0.307E-02    0.316E-03
DAV:  25    -0.127784745205E+03   -0.75806E-06   -0.62347E-07 28350   0.386E-02    0.251E-03
DAV:  26    -0.127784744489E+03    0.71612E-06   -0.12840E-06 34275   0.322E-02
```

For each point the next listing has VASP's last cycle, its energy in eV and its stress, and then the largest force. The stress is in kbar, in the order xx, yy, zz, xy, yz, zx, and is positive in compression. Below, stresses are multiplied by −0.1, to be in GPa and positive in tension, and are put in the order xx, yy, zz, yz, xz, xy.

```
point 1
DAV:  26    -0.127781815304E+03    0.44185E-06   -0.15172E-06 34095   0.277E-02
   1 F= -.12778182E+03 E0= -.12778182E+03  d E =0.000000E+00  mag=     1.2860
  in kB      -4.46859    -3.37899    -4.44724     0.08178    -0.75499     0.04637
  largest force 59.2 meV/Å
point 2
DAV:  21    -0.127771160455E+03    0.65700E-06   -0.29887E-07 28830   0.224E-02
   1 F= -.12777116E+03 E0= -.12777116E+03  d E =0.000000E+00  mag=     1.2922
  in kB      -9.42875    -8.25292    -9.45528     0.21101    -0.73807    -0.08818
  largest force 74.1 meV/Å
point 3
DAV:  20    -0.127784579116E+03    0.28293E-06   -0.81186E-07 31680   0.118E-02
   1 F= -.12778458E+03 E0= -.12778458E+03  d E =0.000000E+00  mag=     1.2959
  in kB      -4.14732    -4.18873    -4.24969     0.02006     0.03149     0.02646
  largest force 14.7 meV/Å
point 4
DAV:   5    -0.127784578558E+03    0.35736E-07   -0.28731E-07 27750   0.118E-02
   1 F= -.12778458E+03 E0= -.12778458E+03  d E =0.000000E+00  mag=     1.2960
  in kB      -4.19066    -4.23514    -4.30025     0.02265     0.03362     0.02598
  largest force 16.2 meV/Å
point 5
DAV:  11    -0.127784569041E+03   -0.30730E-06   -0.52607E-06 48990   0.273E-02
   1 F= -.12778457E+03 E0= -.12778457E+03  d E =0.000000E+00  mag=     1.2938
  in kB      -4.39874    -4.34682    -4.17076     0.07937    -0.11529    -0.04744
  largest force 13.0 meV/Å
point 6
DAV:  12    -0.127784515594E+03    0.57946E-06   -0.14301E-07 28800   0.103E-02
   1 F= -.12778452E+03 E0= -.12778452E+03  d E =0.000000E+00  mag=     1.2942
  in kB      -4.56910    -4.29333    -4.38054     0.05728    -0.08971     0.00010
  largest force 10.1 meV/Å
point 7
DAV:  11    -0.127784640847E+03   -0.17705E-06   -0.19840E-06 35805   0.193E-02
   1 F= -.12778464E+03 E0= -.12778464E+03  d E =0.000000E+00  mag=     1.2939
  in kB      -4.59038    -4.50647    -4.40102     0.06346    -0.08865    -0.01381
  largest force 19.1 meV/Å
point 8
DAV:  14    -0.127784672717E+03   -0.82833E-07   -0.14180E-07 26295   0.177E-02
   1 F= -.12778467E+03 E0= -.12778467E+03  d E =0.000000E+00  mag=     1.2946
  in kB      -4.28231    -4.28040    -4.22861     0.02314    -0.06168     0.03668
  largest force 17.4 meV/Å
point 9
DAV:  15    -0.127784748739E+03   -0.15873E-06   -0.94138E-07 30795   0.152E-02
   1 F= -.12778475E+03 E0= -.12778475E+03  d E =0.000000E+00  mag=     1.2951
  in kB      -4.21294    -4.17120    -4.26096    -0.01169    -0.03664     0.02875
  largest force 7.9 meV/Å
point 10
DAV:  14    -0.127784742707E+03    0.26459E-07   -0.19347E-07 28425   0.897E-03
   1 F= -.12778474E+03 E0= -.12778474E+03  d E =0.000000E+00  mag=     1.2949
  in kB      -4.39185    -4.48202    -4.30787     0.02359    -0.06441     0.00495
  largest force 11.2 meV/Å
point 11
DAV:  16    -0.127784203196E+03   -0.61788E-06   -0.23471E-06 35265   0.158E-02
   1 F= -.12778420E+03 E0= -.12778420E+03  d E =0.000000E+00  mag=     1.2947
  in kB      -4.30592    -4.73940    -4.00378     0.09079    -0.17038    -0.02459
  largest force 30.8 meV/Å
point 12
DAV:  14    -0.127784711565E+03   -0.63210E-06   -0.21375E-06 43710   0.785E-02
   1 F= -.12778471E+03 E0= -.12778471E+03  d E =0.000000E+00  mag=     1.2949
  in kB      -4.31881    -4.47582    -4.13874     0.01676    -0.10432     0.01881
  largest force 8.3 meV/Å
point 13
DAV:  14    -0.127784694505E+03    0.58572E-06   -0.12582E-07 25845   0.232E-02
   1 F= -.12778469E+03 E0= -.12778469E+03  d E =0.000000E+00  mag=     1.2950
  in kB      -4.24396    -4.43296    -4.13453     0.08937    -0.11395    -0.02622
  largest force 11.7 meV/Å
point 14
DAV:  14    -0.127784742247E+03   -0.55170E-07   -0.28580E-07 27555   0.939E-03
   1 F= -.12778474E+03 E0= -.12778474E+03  d E =0.000000E+00  mag=     1.2950
  in kB      -4.35330    -4.50254    -4.30030     0.05695    -0.09299    -0.03072
  largest force 14.9 meV/Å
point 15
DAV:  26    -0.127784744489E+03    0.71612E-06   -0.12840E-06 34275   0.322E-02
   1 F= -.12778474E+03 E0= -.12778474E+03  d E =0.000000E+00  mag=     1.2950
  in kB      -4.34681    -4.49140    -4.20626     0.03834    -0.07463    -0.02243
  largest force 6.5 meV/Å
point 16
DAV:  16    -0.127784616364E+03    0.48361E-06   -0.32258E-07 28395   0.192E-02
   1 F= -.12778462E+03 E0= -.12778462E+03  d E =0.000000E+00  mag=     1.2955
  in kB      -4.29727    -4.13456    -4.35928    -0.01824    -0.05412     0.01047
  largest force 11.8 meV/Å
point 17
DAV:  14    -0.127784770954E+03    0.41618E-06   -0.23571E-06 32430   0.234E-02
   1 F= -.12778477E+03 E0= -.12778477E+03  d E =0.000000E+00  mag=     1.2950
  in kB      -4.25412    -4.28847    -4.18336     0.03447    -0.09188    -0.01376
  largest force 17.9 meV/Å
point 18
DAV:   9    -0.127784719821E+03    0.63570E-06   -0.11515E-06 38595   0.525E-02
   1 F= -.12778472E+03 E0= -.12778472E+03  d E =0.000000E+00  mag=     1.2949
  in kB      -4.13850    -4.07153    -4.08517     0.01998    -0.12900     0.00012
  largest force 4.2 meV/Å
point 19
DAV:  14    -0.127784765097E+03   -0.92441E-08   -0.32902E-07 27045   0.114E-02
   1 F= -.12778477E+03 E0= -.12778477E+03  d E =0.000000E+00  mag=     1.2950
  in kB      -4.36107    -4.31673    -4.29503     0.03015    -0.08979    -0.02143
  largest force 18.5 meV/Å
point 20
DAV:  14    -0.127784759776E+03    0.94016E-07   -0.25822E-07 27855   0.131E-02
   1 F= -.12778476E+03 E0= -.12778476E+03  d E =0.000000E+00  mag=     1.2951
  in kB      -4.42004    -4.45264    -4.34541     0.01759    -0.07455    -0.01371
  largest force 3.6 meV/Å
point 21
DAV:  14    -0.127784717064E+03    0.42804E-06   -0.49276E-07 28860   0.176E-02
   1 F= -.12778472E+03 E0= -.12778472E+03  d E =0.000000E+00  mag=     1.2951
  in kB      -4.26175    -4.36256    -4.15655    -0.02007    -0.03861     0.03351
  largest force 9.7 meV/Å
point 22
DAV:  14    -0.127784766037E+03   -0.92270E-07   -0.10632E-06 31890   0.149E-02
   1 F= -.12778477E+03 E0= -.12778477E+03  d E =0.000000E+00  mag=     1.2951
  in kB      -4.34901    -4.35104    -4.27752     0.03449    -0.08378    -0.02145
  largest force 6.0 meV/Å
point 23
DAV:  14    -0.127784757962E+03    0.11126E-06   -0.21562E-07 25260   0.102E-02
   1 F= -.12778476E+03 E0= -.12778476E+03  d E =0.000000E+00  mag=     1.2950
  in kB      -4.40525    -4.38727    -4.33978     0.04098    -0.06498    -0.04642
  largest force 6.0 meV/Å
point 24
DAV:  14    -0.127784757985E+03   -0.13824E-08   -0.21054E-08 21555   0.311E-03
   1 F= -.12778476E+03 E0= -.12778476E+03  d E =0.000000E+00  mag=     1.2950
  in kB      -4.28940    -4.27787    -4.21795     0.04180    -0.06637    -0.04059
  largest force 5.7 meV/Å
point 25
DAV:  14    -0.127784757959E+03   -0.79781E-08   -0.61315E-09 20580   0.169E-03
   1 F= -.12778476E+03 E0= -.12778476E+03  d E =0.000000E+00  mag=     1.2950
  in kB      -4.29748    -4.28726    -4.22461     0.04149    -0.06652    -0.03980
  largest force 5.7 meV/Å
```

The last point's cell, and its atoms' positions in Å and forces in eV/Å, follow. The atoms are in the order 2 Na, 8 Cl, 4 Cu and 1 Te.

```
  volume of cell :      325.35
      direct lattice vectors                 reciprocal lattice vectors
     3.708265300 -0.005064100  0.002602100     0.269644045  0.008744792  0.050969926
    -0.290346600  8.999086900 -0.007944200     0.000146418  0.111133839  0.007623671
    -1.821235700 -0.666381600  9.749135700    -0.000071850  0.000088225  0.102565803

 POSITION                                       TOTAL-FORCE (eV/Angst)
 -----------------------------------------------------------------------------------
      1.81624      0.21447      8.10912        -0.001309      0.000238      0.000092
     -0.32467      7.54212      1.25118         0.000483     -0.000392      0.000765
     -0.31282      7.95843      9.46998         0.000960     -0.000609      0.000501
     -0.07066      2.11062      7.30467         0.002301     -0.002300     -0.000005
      1.70107      4.53570      9.31990        -0.002901     -0.000135     -0.000763
      2.05778     -0.08041      5.40336        -0.001465      0.000686     -0.001421
      1.51689      3.23254      4.68741         0.002357     -0.001570     -0.000181
     -0.13886      5.96560      6.31771        -0.001378     -0.000080     -0.000143
     -0.12287      0.99747      2.73375         0.001015     -0.000903      0.000430
      1.56713      6.31392      2.86413        -0.000425      0.000736      0.002186
     -0.15944      4.33871      7.88458         0.001765      0.001558     -0.000845
      1.72610      6.50645      5.14001         0.004389      0.001484     -0.002130
     -0.10514      1.61819      5.02801        -0.005043      0.002551     -0.000693
      1.65323      4.04116      2.52378        -0.000455     -0.001952      0.002017
     -0.20411      3.01808      1.15739        -0.000293      0.000687      0.000190
 -----------------------------------------------------------------------------------
    total drift:                               -0.003608     -0.002722      0.000000
```

This is the unstrained structure of polymorph S777. Reduced by its symmetry, with the conventional cell in Å and degrees and one atom of each site, it is:

```
P1; a 3.708, b 9.004, c 9.940, α 93.6, β 100.5, γ 91.9
Na 0.905 0.086 0.832
Na 0.042 0.848 0.129
Cu 0.397 0.542 0.809
Cu 0.784 0.763 0.528
Cu 0.242 0.218 0.516
Cu 0.610 0.469 0.259
Te 0.030 0.344 0.119
Cl 0.468 0.957 0.972
Cl 0.372 0.290 0.749
Cl 0.973 0.575 0.956
Cl 0.830 0.033 0.554
Cl 0.676 0.395 0.481
Cl 0.337 0.711 0.649
Cl 0.115 0.132 0.280
Cl 0.624 0.724 0.294
Na has 6 Te/Cl at 2.61–3.52 Å; Cu has 4 or 6 Te/Cl at 2.26–2.78 Å; Te–Cl contacts of 2.56–2.71 Å.
```

Tensors and directions refer to the frame that has x along a and y in the plane of a and b. In it the conventional cell's vectors, in Å, are:

```
a = 3.7083 -0.0051 0.0026
b = -0.2903 8.9991 -0.0079
c = -1.8212 -0.6664 9.7491
```

### The strained cells

Hooke's law in Voigt's notation is σ = C ε, where the indices 1 to 6 stand for xx, yy, zz, yz, xz and xy, and a shear is the engineering strain, twice the tensor's entry. The symmetry of this cell leaves 21 independent constants. Each strain gives six stresses, and 6 strains fix them all. Each is taken with both signs, and half the difference of the two stresses is used, which cancels the stress at rest and the term of second order. In each run the first point has the atoms carried along by the strain, and the later ones relax them at a fixed cell. The last geometry is calculated again, from its own orbitals, since the stress settles later than the energy. The forces' change between such repeats is their noise, and can take them a little over the limit.

Strain 1 is ε₄ = 3%.

```
point 1
DAV:  26    -0.127753877936E+03    0.74875E-06   -0.35324E-07 28365   0.190E-02
   1 F= -.12775388E+03 E0= -.12775388E+03  d E =0.000000E+00  mag=     1.2871
  in kB      -3.80102    -0.86688     0.25768     0.03755   -10.24080    -0.76095
  largest force 208.6 meV/Å
point 2
DAV:  18    -0.127766927742E+03   -0.22370E-06   -0.20832E-06 33795   0.319E-02
   1 F= -.12776693E+03 E0= -.12776693E+03  d E =0.000000E+00  mag=     1.2972
  in kB      -1.78903    -1.86751    -0.88033     0.30520    -5.17565    -0.37093
  largest force 39.4 meV/Å
point 3
DAV:  15    -0.127766476130E+03    0.21426E-06   -0.13404E-06 34395   0.195E-02
   1 F= -.12776648E+03 E0= -.12776648E+03  d E =0.000000E+00  mag=     1.2943
  in kB      -2.43975    -3.56493    -1.32559     0.42754    -5.30896    -0.46466
  largest force 32.3 meV/Å
point 4
DAV:  15    -0.127767736265E+03   -0.65076E-06   -0.86751E-07 35010   0.145E-02
   1 F= -.12776774E+03 E0= -.12776774E+03  d E =0.000000E+00  mag=     1.2959
  in kB      -2.28706    -2.62740    -1.40989     0.16661    -5.61946    -0.41482
  largest force 5.6 meV/Å
point 5
DAV:  15    -0.127767775288E+03    0.73800E-06   -0.59836E-07 28080   0.287E-02
   1 F= -.12776778E+03 E0= -.12776778E+03  d E =0.000000E+00  mag=     1.2953
  in kB      -2.17564    -2.52324    -1.12058     0.27570    -5.59343    -0.45824
  largest force 10.0 meV/Å
point 6
DAV:  14    -0.127767770306E+03    0.21029E-06   -0.58048E-07 27870   0.217E-02
   1 F= -.12776777E+03 E0= -.12776777E+03  d E =0.000000E+00  mag=     1.2950
  in kB      -2.27645    -2.62335    -1.20320     0.33870    -5.59273    -0.47679
  largest force 15.6 meV/Å
point 7
DAV:  15    -0.127767792218E+03   -0.46612E-06   -0.14983E-06 32040   0.180E-02
   1 F= -.12776779E+03 E0= -.12776779E+03  d E =0.000000E+00  mag=     1.2952
  in kB      -2.23207    -2.55612    -1.24073     0.26044    -5.62340    -0.47164
  largest force 15.0 meV/Å
point 8
DAV:  14    -0.127767819657E+03   -0.18353E-06   -0.87115E-07 28950   0.184E-02
   1 F= -.12776782E+03 E0= -.12776782E+03  d E =0.000000E+00  mag=     1.2952
  in kB      -2.26684    -2.56622    -1.24548     0.20327    -5.60858    -0.43596
  largest force 18.1 meV/Å
point 9
DAV:  15    -0.127767834255E+03   -0.33542E-08   -0.32773E-06 40740   0.207E-02
   1 F= -.12776783E+03 E0= -.12776783E+03  d E =0.000000E+00  mag=     1.2952
  in kB      -2.16074    -2.60909    -1.14249     0.27382    -5.60897    -0.42625
  largest force 7.5 meV/Å
point 10
DAV:  14    -0.127767834568E+03   -0.23556E-07   -0.22915E-07 27540   0.103E-02
   1 F= -.12776783E+03 E0= -.12776783E+03  d E =0.000000E+00  mag=     1.2951
  in kB      -2.29394    -2.64674    -1.26765     0.24478    -5.62380    -0.46514
  largest force 3.8 meV/Å
point 11
DAV:  15    -0.127767777654E+03   -0.32461E-06   -0.96529E-07 30915   0.173E-02
   1 F= -.12776778E+03 E0= -.12776778E+03  d E =0.000000E+00  mag=     1.2950
  in kB      -2.33469    -2.52085    -1.30213     0.23370    -5.62337    -0.46517
  largest force 17.4 meV/Å
point 12
DAV:  14    -0.127767835499E+03   -0.16204E-06   -0.56813E-07 28155   0.130E-02
   1 F= -.12776784E+03 E0= -.12776784E+03  d E =0.000000E+00  mag=     1.2952
  in kB      -2.21543    -2.56260    -1.18760     0.23687    -5.61401    -0.42842
  largest force 16.0 meV/Å
point 13
DAV:  14    -0.127767837492E+03    0.10434E-06   -0.14332E-07 26220   0.101E-02
   1 F= -.12776784E+03 E0= -.12776784E+03  d E =0.000000E+00  mag=     1.2951
  in kB      -2.20723    -2.55795    -1.16678     0.24498    -5.61851    -0.43985
  largest force 8.3 meV/Å
point 14
DAV:  14    -0.127767815341E+03    0.24989E-07   -0.78214E-07 28590   0.262E-02
   1 F= -.12776782E+03 E0= -.12776782E+03  d E =0.000000E+00  mag=     1.2952
  in kB      -2.19165    -2.59465    -1.18822     0.24436    -5.61809    -0.41798
  largest force 18.6 meV/Å
point 15
DAV:  14    -0.127767821497E+03   -0.19485E-06   -0.22122E-07 24765   0.126E-02
   1 F= -.12776782E+03 E0= -.12776782E+03  d E =0.000000E+00  mag=     1.2952
  in kB      -2.15090    -2.53471    -1.13430     0.26223    -5.62624    -0.47375
  largest force 4.7 meV/Å
point 16
DAV:  14    -0.127767819669E+03   -0.33939E-06   -0.16132E-07 27840   0.278E-02
   1 F= -.12776782E+03 E0= -.12776782E+03  d E =0.000000E+00  mag=     1.2950
  in kB      -2.25447    -2.60695    -1.22317     0.23890    -5.62238    -0.44883
  largest force 16.9 meV/Å
point 17
DAV:  14    -0.127767839390E+03   -0.48951E-06   -0.12314E-06 30735   0.179E-02
   1 F= -.12776784E+03 E0= -.12776784E+03  d E =0.000000E+00  mag=     1.2950
  in kB      -2.24438    -2.58119    -1.19649     0.26215    -5.63786    -0.43935
  largest force 13.2 meV/Å
point 18
DAV:  14    -0.127767830743E+03    0.41358E-06   -0.59563E-07 25395   0.203E-02
   1 F= -.12776783E+03 E0= -.12776783E+03  d E =0.000000E+00  mag=     1.2953
  in kB      -2.22769    -2.68473    -1.24353     0.23124    -5.62416    -0.44653
  largest force 5.4 meV/Å
point 19
DAV:  24    -0.127767833068E+03   -0.70270E-06   -0.77915E-07 30510   0.253E-02
   1 F= -.12776783E+03 E0= -.12776783E+03  d E =0.000000E+00  mag=     1.2952
  in kB      -2.52976    -2.94885    -1.42222     0.21553    -5.59587    -0.43229
  largest force 3.5 meV/Å
point 20
DAV:   8    -0.127767844438E+03    0.42357E-07   -0.53485E-07 29580   0.322E-02
   1 F= -.12776784E+03 E0= -.12776784E+03  d E =0.000000E+00  mag=     1.2954
  in kB      -2.24297    -2.64372    -1.24958     0.23424    -5.62894    -0.46639
  largest force 20.8 meV/Å
point 21
DAV:   8    -0.127767850385E+03   -0.20568E-06   -0.39344E-06 35355   0.257E-02
   1 F= -.12776785E+03 E0= -.12776785E+03  d E =0.000000E+00  mag=     1.2952
  in kB      -2.28721    -2.65988    -1.25853     0.26175    -5.60718    -0.45816
  largest force 24.1 meV/Å
point 22
DAV:  15    -0.127767758255E+03   -0.27459E-06   -0.13121E-06 32700   0.215E-02
   1 F= -.12776776E+03 E0= -.12776776E+03  d E =0.000000E+00  mag=     1.2953
  in kB      -2.21916    -2.66383    -1.22093     0.21582    -5.60768    -0.45267
  largest force 18.3 meV/Å
point 23
DAV:  15    -0.127767846016E+03   -0.63845E-06   -0.29863E-07 28785   0.232E-02
   1 F= -.12776785E+03 E0= -.12776785E+03  d E =0.000000E+00  mag=     1.2953
  in kB      -2.14613    -2.52411    -1.12333     0.24182    -5.61965    -0.43705
  largest force 14.2 meV/Å
point 24
DAV:  14    -0.127767793726E+03    0.63192E-07   -0.49767E-07 28110   0.182E-02
   1 F= -.12776779E+03 E0= -.12776779E+03  d E =0.000000E+00  mag=     1.2954
  in kB      -2.29549    -2.69685    -1.32564     0.20333    -5.62005    -0.46988
  largest force 16.4 meV/Å
point 25
DAV:  14    -0.127767824362E+03   -0.32425E-06   -0.38862E-07 28380   0.160E-02
   1 F= -.12776782E+03 E0= -.12776782E+03  d E =0.000000E+00  mag=     1.2954
  in kB      -2.28242    -2.70444    -1.30538     0.22131    -5.60471    -0.46096
  largest force 9.6 meV/Å
point 26
DAV:  14    -0.127767801529E+03   -0.51587E-07   -0.11471E-07 27420   0.106E-02
   1 F= -.12776780E+03 E0= -.12776780E+03  d E =0.000000E+00  mag=     1.2955
  in kB      -2.20448    -2.68634    -1.24295     0.21128    -5.59809    -0.51017
  largest force 5.3 meV/Å
point 27
DAV:  14    -0.127767834592E+03   -0.11205E-06   -0.30413E-07 25005   0.149E-02
   1 F= -.12776783E+03 E0= -.12776783E+03  d E =0.000000E+00  mag=     1.2954
  in kB      -2.19355    -2.63826    -1.20162     0.23319    -5.59865    -0.48908
  largest force 6.1 meV/Å
point 28
DAV:  14    -0.127767830062E+03   -0.21002E-06   -0.23480E-07 28965   0.219E-02
   1 F= -.12776783E+03 E0= -.12776783E+03  d E =0.000000E+00  mag=     1.2954
  in kB      -2.27153    -2.75187    -1.29420     0.28933    -5.60820    -0.51662
  largest force 11.3 meV/Å
point 29
DAV:  14    -0.127767840823E+03    0.95824E-08   -0.14000E-07 26160   0.129E-02
   1 F= -.12776784E+03 E0= -.12776784E+03  d E =0.000000E+00  mag=     1.2953
  in kB      -2.22237    -2.63179    -1.19012     0.23521    -5.59832    -0.42305
  largest force 4.3 meV/Å
point 30
DAV:  14    -0.127767840948E+03    0.27987E-07   -0.28010E-08 21450   0.352E-03
   1 F= -.12776784E+03 E0= -.12776784E+03  d E =0.000000E+00  mag=     1.2953
  in kB      -2.18650    -2.59335    -1.15775     0.23558    -5.60062    -0.42562
  largest force 5.7 meV/Å
```

The last point's cell, positions and forces are:

```
  volume of cell :      325.27
      direct lattice vectors                 reciprocal lattice vectors
     3.708265300 -0.005025100  0.002526100     0.269644046  0.007982040  0.050850196
    -0.290346600  8.998967700  0.127042100     0.000146419  0.111044470  0.005958005
    -1.821235700 -0.520144600  9.739140000    -0.000071849 -0.001450589  0.102587562

 POSITION                                       TOTAL-FORCE (eV/Angst)
 -----------------------------------------------------------------------------------
      1.81417      0.35886      8.13475        -0.000100      0.000032     -0.000754
     -0.32171      7.56292      1.37426         0.000343      0.000633     -0.000469
     -0.31075      8.09274      9.58983        -0.000137     -0.000550     -0.000130
     -0.07724      2.22253      7.34231         0.001073     -0.000381      0.000047
      1.69594      4.70290      9.36330         0.000458     -0.000809      0.000118
      2.05297     -0.00237      5.44522         0.000885     -0.000540     -0.000220
      1.51643      3.28888      4.72509        -0.000400     -0.000026     -0.000086
     -0.13511      6.05324      6.37991         0.000736      0.001002      0.000749
     -0.11143      1.02648      2.77180        -0.000193      0.000191      0.000567
      1.56824      6.35028      2.95189        -0.000260     -0.003241      0.001280
     -0.16390      4.43416      7.94780        -0.000018      0.001182     -0.000085
      1.72961      6.59822      5.21644         0.000148      0.000768      0.001072
     -0.10659      1.68498      5.06474        -0.004582      0.002871     -0.001795
      1.65308      4.07950      2.56182         0.001930     -0.002025     -0.000582
     -0.20384      3.04766      1.20052         0.000117      0.000892      0.000289
 -----------------------------------------------------------------------------------
    total drift:                               -0.002313     -0.009512      0.007338
```

Strain 1 reversed is ε₄ = −3%.

```
point 1
DAV:  25    -0.127754568597E+03   -0.60838E-06   -0.14526E-06 33015   0.562E-02
   1 F= -.12775457E+03 E0= -.12775457E+03  d E =0.000000E+00  mag=     1.3021
  in kB      -4.69811    -6.84422    -7.80315     0.04953     9.80048     0.69348
  largest force 170.3 meV/Å
point 2
DAV:  15    -0.127765628406E+03    0.83866E-07   -0.31832E-06 35580   0.190E-02
   1 F= -.12776563E+03 E0= -.12776563E+03  d E =0.000000E+00  mag=     1.2926
  in kB      -6.35540    -5.33233    -7.15746    -0.31729     5.16360     0.42880
  largest force 58.0 meV/Å
point 3
DAV:  13    -0.127766328559E+03    0.57054E-06   -0.10451E-06 28275   0.924E-02
   1 F= -.12776633E+03 E0= -.12776633E+03  d E =0.000000E+00  mag=     1.2942
  in kB      -6.27252    -6.07447    -7.22332    -0.16882     5.84143     0.39369
  largest force 24.9 meV/Å
point 4
DAV:  14    -0.127766027635E+03   -0.23277E-06   -0.16688E-06 34995   0.460E-02
   1 F= -.12776603E+03 E0= -.12776603E+03  d E =0.000000E+00  mag=     1.2950
  in kB      -5.71875    -6.19271    -7.06889    -0.07258     6.16895     0.45864
  largest force 41.3 meV/Å
point 5
DAV:  15    -0.127766369605E+03   -0.13455E-06   -0.13872E-06 35370   0.216E-02
   1 F= -.12776637E+03 E0= -.12776637E+03  d E =0.000000E+00  mag=     1.2943
  in kB      -6.24098    -6.03323    -7.31152    -0.22388     5.75098     0.43841
  largest force 11.4 meV/Å
point 6
DAV:  14    -0.127766397408E+03    0.55464E-06   -0.24360E-07 25410   0.240E-02
   1 F= -.12776640E+03 E0= -.12776640E+03  d E =0.000000E+00  mag=     1.2944
  in kB      -5.97966    -5.83762    -7.13313    -0.15677     5.80488     0.44738
  largest force 5.8 meV/Å
point 7
DAV:  14    -0.127766439296E+03   -0.23673E-06   -0.11258E-07 26205   0.130E-02
   1 F= -.12776644E+03 E0= -.12776644E+03  d E =0.000000E+00  mag=     1.2946
  in kB      -5.96802    -5.84599    -7.14103    -0.17270     5.82455     0.42951
  largest force 3.4 meV/Å
point 8
DAV:  14    -0.127766374379E+03   -0.48454E-06   -0.18296E-06 34440   0.274E-02
   1 F= -.12776637E+03 E0= -.12776637E+03  d E =0.000000E+00  mag=     1.2949
  in kB      -5.96176    -5.81917    -7.16205    -0.26770     5.84206     0.44676
  largest force 13.8 meV/Å
point 9
DAV:  14    -0.127766451784E+03    0.34199E-06   -0.36009E-07 25980   0.325E-02
   1 F= -.12776645E+03 E0= -.12776645E+03  d E =0.000000E+00  mag=     1.2946
  in kB      -5.97615    -5.82920    -7.12783    -0.19975     5.82730     0.43766
  largest force 4.5 meV/Å
point 10
DAV:  14    -0.127766465229E+03   -0.13667E-06   -0.12820E-07 25980   0.130E-02
   1 F= -.12776647E+03 E0= -.12776647E+03  d E =0.000000E+00  mag=     1.2949
  in kB      -5.97958    -5.80328    -7.12234    -0.22379     5.81560     0.43395
  largest force 5.9 meV/Å
point 11
DAV:  14    -0.127766474565E+03   -0.28049E-07   -0.19730E-07 28740   0.677E-03
   1 F= -.12776647E+03 E0= -.12776647E+03  d E =0.000000E+00  mag=     1.2952
  in kB      -6.02928    -5.74127    -7.18995    -0.22392     5.83490     0.39979
  largest force 8.9 meV/Å
point 12
DAV:  14    -0.127766388168E+03    0.30928E-06   -0.74877E-07 28740   0.203E-02
   1 F= -.12776639E+03 E0= -.12776639E+03  d E =0.000000E+00  mag=     1.2956
  in kB      -5.98050    -5.55985    -7.21855    -0.17964     5.85750     0.33394
  largest force 13.3 meV/Å
point 13
DAV:  14    -0.127766504017E+03    0.88025E-07   -0.11830E-06 29070   0.306E-02
   1 F= -.12776650E+03 E0= -.12776650E+03  d E =0.000000E+00  mag=     1.2953
  in kB      -5.91844    -5.61133    -7.08755    -0.17916     5.87095     0.37606
  largest force 14.1 meV/Å
point 14
DAV:  14    -0.127766453302E+03   -0.55225E-08   -0.10140E-07 29055   0.859E-03
   1 F= -.12776645E+03 E0= -.12776645E+03  d E =0.000000E+00  mag=     1.2953
  in kB      -6.02144    -5.67807    -7.26240    -0.10241     5.89255     0.28216
  largest force 11.0 meV/Å
point 15
DAV:  14    -0.127766496424E+03    0.17921E-07   -0.23700E-07 25350   0.108E-02
   1 F= -.12776650E+03 E0= -.12776650E+03  d E =0.000000E+00  mag=     1.2954
  in kB      -5.93472    -5.63399    -7.14695    -0.16047     5.86403     0.34688
  largest force 21.4 meV/Å
point 16
DAV:  14    -0.127766482458E+03    0.11385E-06   -0.13877E-07 27525   0.132E-02
   1 F= -.12776648E+03 E0= -.12776648E+03  d E =0.000000E+00  mag=     1.2953
  in kB      -5.93840    -5.68002    -7.14154    -0.14465     5.83569     0.35891
  largest force 15.0 meV/Å
point 17
DAV:  14    -0.127766477337E+03    0.50253E-06   -0.12875E-07 25890   0.175E-02
   1 F= -.12776648E+03 E0= -.12776648E+03  d E =0.000000E+00  mag=     1.2955
  in kB      -5.98588    -5.74387    -7.17589    -0.14791     5.83475     0.47840
  largest force 7.7 meV/Å
point 18
DAV:  14    -0.127766499409E+03    0.30303E-06   -0.22410E-07 25590   0.176E-02
   1 F= -.12776650E+03 E0= -.12776650E+03  d E =0.000000E+00  mag=     1.2954
  in kB      -5.93798    -5.73375    -7.12682    -0.18856     5.81891     0.45469
  largest force 7.0 meV/Å
point 19
DAV:  15    -0.127766465973E+03    0.16661E-06   -0.43479E-07 29565   0.158E-02
   1 F= -.12776647E+03 E0= -.12776647E+03  d E =0.000000E+00  mag=     1.2949
  in kB      -5.95322    -5.77686    -7.06526    -0.22551     5.81664     0.44021
  largest force 6.9 meV/Å
point 20
DAV:  14    -0.127766465401E+03    0.42019E-08   -0.37644E-08 24210   0.508E-03
   1 F= -.12776647E+03 E0= -.12776647E+03  d E =0.000000E+00  mag=     1.2949
  in kB      -5.95609    -5.77467    -7.08218    -0.22438     5.82077     0.43635
  largest force 3.8 meV/Å
```

The last point's cell, positions and forces are:

```
  volume of cell :      325.27
      direct lattice vectors                 reciprocal lattice vectors
     3.708265300 -0.005103100  0.002678100     0.269644044  0.009511481  0.051112599
    -0.290346600  8.999206100 -0.142930500     0.000146417  0.111273230  0.009292769
    -1.821235700 -0.812618600  9.759131400    -0.000071851  0.001627078  0.102590210

 POSITION                                       TOTAL-FORCE (eV/Angst)
 -----------------------------------------------------------------------------------
      1.82001      0.07280      8.09266        -0.000286      0.003738     -0.000474
     -0.32575      7.52026      1.12766         0.001223     -0.001583     -0.002177
     -0.31303      7.81631      9.34660        -0.000907      0.000301      0.000426
     -0.06135      2.00258      7.27047        -0.002607      0.001008     -0.000853
      1.70267      4.36854      9.27404         0.002279      0.000021     -0.000765
      2.05860     -0.15641      5.36798         0.002992     -0.000604      0.000247
      1.51852      3.17177      4.64900        -0.000916      0.000385     -0.000063
     -0.13674      5.87559      6.24511        -0.000147      0.000862      0.000130
     -0.13761      0.96705      2.69722         0.000906     -0.001259      0.001077
      1.56696      6.27533      2.77431        -0.001896     -0.001597     -0.000517
     -0.15773      4.25200      7.82107        -0.001293      0.000502      0.001066
      1.73130      6.42040      5.05811        -0.001479      0.000017      0.000492
     -0.10763      1.55173      4.99572         0.001987     -0.001903      0.001090
      1.64919      4.00075      2.48533         0.000011     -0.000022      0.000697
     -0.20755      2.98644      1.11499         0.000133      0.000134     -0.000377
 -----------------------------------------------------------------------------------
    total drift:                               -0.003021     -0.008464      0.001008
```

Strain 2 is ε₅ = 3%.

```
point 1
DAV:  25    -0.127759799063E+03   -0.68797E-06   -0.59416E-07 28200   0.342E-02
   1 F= -.12775980E+03 E0= -.12775980E+03  d E =0.000000E+00  mag=     1.2944
  in kB      -3.54734    -4.14471    -3.45862     0.98892    -0.83699    -8.15295
  largest force 183.3 meV/Å
point 2
DAV:  14    -0.127773470151E+03    0.54581E-07   -0.60477E-06 50295   0.512E-02
   1 F= -.12777347E+03 E0= -.12777347E+03  d E =0.000000E+00  mag=     1.2980
  in kB      -3.14446    -4.13851    -4.17520     1.37146    -0.24208    -2.95640
  largest force 44.4 meV/Å
point 3
DAV:  13    -0.127773567437E+03    0.38318E-06   -0.41926E-06 41655   0.110E-01
   1 F= -.12777357E+03 E0= -.12777357E+03  d E =0.000000E+00  mag=     1.2943
  in kB      -4.31461    -4.91957    -3.92601     1.50102    -0.58482    -3.30637
  largest force 26.6 meV/Å
point 4
DAV:  12    -0.127774182367E+03   -0.13328E-06   -0.54801E-07 30885   0.314E-02
   1 F= -.12777418E+03 E0= -.12777418E+03  d E =0.000000E+00  mag=     1.2957
  in kB      -4.09033    -4.14005    -4.11849     1.34983    -0.63731    -3.55311
  largest force 16.6 meV/Å
point 5
DAV:  15    -0.127774095032E+03    0.26099E-06   -0.12100E-06 32445   0.205E-02
   1 F= -.12777410E+03 E0= -.12777410E+03  d E =0.000000E+00  mag=     1.2967
  in kB      -3.66416    -4.10539    -4.11465     1.38527    -0.45841    -3.35716
  largest force 28.0 meV/Å
point 6
DAV:  14    -0.127774347886E+03    0.27875E-06   -0.46209E-06 34320   0.323E-02
   1 F= -.12777435E+03 E0= -.12777435E+03  d E =0.000000E+00  mag=     1.2961
  in kB      -3.84546    -4.24466    -4.03188     1.36530    -0.50793    -3.40446
  largest force 10.4 meV/Å
point 7
DAV:  15    -0.127774343586E+03   -0.27844E-06   -0.44490E-07 26610   0.171E-02
   1 F= -.12777434E+03 E0= -.12777434E+03  d E =0.000000E+00  mag=     1.2964
  in kB      -3.60839    -4.18700    -3.94057     1.39763    -0.45652    -3.21895
  largest force 18.1 meV/Å
point 8
DAV:  14    -0.127774369935E+03   -0.28911E-06   -0.51293E-07 26895   0.158E-02
   1 F= -.12777437E+03 E0= -.12777437E+03  d E =0.000000E+00  mag=     1.2964
  in kB      -3.87955    -4.35083    -4.17947     1.39201    -0.46298    -3.26682
  largest force 8.0 meV/Å
point 9
DAV:  15    -0.127774352958E+03    0.86231E-07   -0.11976E-06 31620   0.180E-02
   1 F= -.12777435E+03 E0= -.12777435E+03  d E =0.000000E+00  mag=     1.2960
  in kB      -3.97113    -4.41751    -4.13638     1.38803    -0.53770    -3.38136
  largest force 21.3 meV/Å
point 10
DAV:  14    -0.127774406968E+03   -0.46664E-07   -0.23253E-07 26040   0.104E-02
   1 F= -.12777441E+03 E0= -.12777441E+03  d E =0.000000E+00  mag=     1.2959
  in kB      -3.88227    -4.26782    -4.00263     1.38795    -0.54613    -3.39103
  largest force 8.2 meV/Å
point 11
DAV:  14    -0.127774438043E+03    0.32506E-06   -0.18381E-07 25215   0.129E-02
   1 F= -.12777444E+03 E0= -.12777444E+03  d E =0.000000E+00  mag=     1.2960
  in kB      -3.96373    -4.50313    -4.15643     1.37072    -0.53390    -3.31316
  largest force 8.8 meV/Å
point 12
DAV:  19    -0.127771933620E+03   -0.71086E-06   -0.18674E-06 29850   0.403E-02
   1 F= -.12777193E+03 E0= -.12777193E+03  d E =0.000000E+00  mag=     1.2971
  in kB      -3.25968    -4.92531    -4.13064     1.26462    -0.39771    -2.84013
  largest force 101.9 meV/Å
point 13
DAV:  16    -0.127774415147E+03   -0.49731E-08   -0.51608E-07 26970   0.319E-02
   1 F= -.12777442E+03 E0= -.12777442E+03  d E =0.000000E+00  mag=     1.2960
  in kB      -3.91745    -4.53913    -4.03779     1.34787    -0.52390    -3.26226
  largest force 7.0 meV/Å
point 14
DAV:  14    -0.127774367538E+03    0.11096E-06   -0.17548E-06 31350   0.260E-02
   1 F= -.12777437E+03 E0= -.12777437E+03  d E =0.000000E+00  mag=     1.2960
  in kB      -3.77486    -4.40063    -4.00442     1.36174    -0.52188    -3.28533
  largest force 31.5 meV/Å
point 15
DAV:  14    -0.127774409629E+03   -0.22164E-06   -0.52498E-07 28080   0.155E-02
   1 F= -.12777441E+03 E0= -.12777441E+03  d E =0.000000E+00  mag=     1.2960
  in kB      -3.78072    -4.39180    -4.00795     1.37900    -0.52596    -3.31172
  largest force 6.2 meV/Å
point 16
DAV:  14    -0.127774406522E+03   -0.97458E-07   -0.33452E-07 26265   0.300E-02
   1 F= -.12777441E+03 E0= -.12777441E+03  d E =0.000000E+00  mag=     1.2960
  in kB      -3.92476    -4.41979    -4.10737     1.36656    -0.52603    -3.32846
  largest force 12.3 meV/Å
point 17
DAV:  14    -0.127774419640E+03   -0.36784E-07   -0.29397E-07 26640   0.914E-03
   1 F= -.12777442E+03 E0= -.12777442E+03  d E =0.000000E+00  mag=     1.2961
  in kB      -3.80832    -4.35671    -3.98772     1.35086    -0.54199    -3.32561
  largest force 9.2 meV/Å
point 18
DAV:  28    -0.127774419435E+03   -0.13956E-06   -0.12728E-06 34260   0.133E-02
   1 F= -.12777442E+03 E0= -.12777442E+03  d E =0.000000E+00  mag=     1.2961
  in kB      -3.76828    -4.31056    -3.89794     1.34531    -0.53032    -3.32400
  largest force 6.8 meV/Å
point 19
DAV:   9    -0.127774416589E+03   -0.57717E-06   -0.78209E-07 29880   0.389E-02
   1 F= -.12777442E+03 E0= -.12777442E+03  d E =0.000000E+00  mag=     1.2962
  in kB      -3.68936    -4.19097    -3.90263     1.35149    -0.53860    -3.32436
  largest force 18.9 meV/Å
point 20
DAV:   9    -0.127774424769E+03   -0.50864E-06   -0.10120E-06 34830   0.486E-02
   1 F= -.12777442E+03 E0= -.12777442E+03  d E =0.000000E+00  mag=     1.2958
  in kB      -4.03149    -4.51095    -4.11836     1.39034    -0.50971    -3.36041
  largest force 10.3 meV/Å
point 21
DAV:  13    -0.127774255099E+03   -0.38536E-06   -0.28077E-06 46680   0.149E-02
   1 F= -.12777426E+03 E0= -.12777426E+03  d E =0.000000E+00  mag=     1.2964
  in kB      -3.84611    -4.63674    -4.05889     1.34480    -0.51699    -3.29448
  largest force 8.8 meV/Å
point 22
DAV:  14    -0.127774411611E+03    0.67372E-06   -0.80381E-07 29220   0.189E-02
   1 F= -.12777441E+03 E0= -.12777441E+03  d E =0.000000E+00  mag=     1.2960
  in kB      -3.92325    -4.50512    -4.04767     1.36787    -0.53842    -3.34145
  largest force 24.9 meV/Å
point 23
DAV:  14    -0.127774415497E+03   -0.15465E-07   -0.18718E-07 28260   0.105E-02
   1 F= -.12777442E+03 E0= -.12777442E+03  d E =0.000000E+00  mag=     1.2960
  in kB      -3.97843    -4.54808    -4.10024     1.34539    -0.51642    -3.32772
  largest force 19.7 meV/Å
point 24
DAV:  15    -0.127774348019E+03   -0.68805E-07   -0.41003E-07 28800   0.187E-02
   1 F= -.12777435E+03 E0= -.12777435E+03  d E =0.000000E+00  mag=     1.2959
  in kB      -3.87944    -4.18997    -4.05773     1.38366    -0.49590    -3.41000
  largest force 16.2 meV/Å
point 25
DAV:  15    -0.127774431102E+03    0.16262E-08   -0.48152E-07 29130   0.232E-02
   1 F= -.12777443E+03 E0= -.12777443E+03  d E =0.000000E+00  mag=     1.2959
  in kB      -3.83592    -4.34656    -4.00847     1.37153    -0.51863    -3.36623
  largest force 15.1 meV/Å
point 26
DAV:  14    -0.127774390853E+03   -0.31785E-07   -0.13939E-07 26775   0.984E-03
   1 F= -.12777439E+03 E0= -.12777439E+03  d E =0.000000E+00  mag=     1.2959
  in kB      -3.91832    -4.28190    -4.11214     1.37328    -0.50560    -3.44548
  largest force 7.3 meV/Å
point 27
DAV:  16    -0.127774367124E+03    0.22502E-06   -0.21959E-07 29100   0.126E-02
   1 F= -.12777437E+03 E0= -.12777437E+03  d E =0.000000E+00  mag=     1.2960
  in kB      -3.83195    -4.25374    -4.07197     1.36965    -0.48844    -3.34476
  largest force 9.1 meV/Å
point 28
DAV:  14    -0.127774411027E+03   -0.61991E-08   -0.36506E-07 25875   0.174E-02
   1 F= -.12777441E+03 E0= -.12777441E+03  d E =0.000000E+00  mag=     1.2959
  in kB      -3.91574    -4.35010    -4.10493     1.38541    -0.50677    -3.34145
  largest force 4.5 meV/Å
point 29
DAV:  14    -0.127774379800E+03   -0.39228E-06   -0.22044E-07 28095   0.152E-02
   1 F= -.12777438E+03 E0= -.12777438E+03  d E =0.000000E+00  mag=     1.2961
  in kB      -3.90609    -4.43531    -4.09462     1.37918    -0.51557    -3.22859
  largest force 6.7 meV/Å
point 30
DAV:  14    -0.127774406953E+03    0.31307E-06   -0.21427E-07 24240   0.105E-02
   1 F= -.12777441E+03 E0= -.12777441E+03  d E =0.000000E+00  mag=     1.2960
  in kB      -3.75462    -4.23997    -3.93429     1.36709    -0.51539    -3.31195
  largest force 7.1 meV/Å
point 31
DAV:  14    -0.127774412408E+03   -0.66648E-08   -0.16988E-07 26685   0.702E-03
   1 F= -.12777441E+03 E0= -.12777441E+03  d E =0.000000E+00  mag=     1.2961
  in kB      -3.86488    -4.33293    -4.06261     1.36459    -0.51691    -3.27459
  largest force 9.1 meV/Å
point 32
DAV:  14    -0.127774408625E+03   -0.90622E-07   -0.13961E-06 31890   0.206E-02
   1 F= -.12777441E+03 E0= -.12777441E+03  d E =0.000000E+00  mag=     1.2961
  in kB      -3.89675    -4.37431    -4.06877     1.34753    -0.52137    -3.21268
  largest force 11.4 meV/Å
point 33
DAV:  14    -0.127774429744E+03   -0.22083E-06   -0.61835E-07 29115   0.244E-02
   1 F= -.12777443E+03 E0= -.12777443E+03  d E =0.000000E+00  mag=     1.2961
  in kB      -3.92642    -4.46288    -4.12981     1.36961    -0.51561    -3.33331
  largest force 6.9 meV/Å
point 34
DAV:  14    -0.127774054950E+03    0.43030E-06   -0.54123E-07 28350   0.231E-02
   1 F= -.12777405E+03 E0= -.12777405E+03  d E =0.000000E+00  mag=     1.2958
  in kB      -3.86168    -4.40645    -4.05011     1.44649    -0.44494    -3.65168
  largest force 20.9 meV/Å
point 35
DAV:  28    -0.127774054869E+03   -0.46741E-07   -0.11592E-06 33540   0.136E-02
   1 F= -.12777405E+03 E0= -.12777405E+03  d E =0.000000E+00  mag=     1.2957
  in kB      -3.76867    -4.31484    -3.91963     1.44199    -0.43990    -3.62678
  largest force 21.0 meV/Å
point 36
DAV:  14    -0.127774214694E+03   -0.67687E-06   -0.58019E-07 27630   0.242E-02
   1 F= -.12777421E+03 E0= -.12777421E+03  d E =0.000000E+00  mag=     1.2966
  in kB      -3.82147    -4.24820    -4.14917     1.35361    -0.50809    -3.23678
  largest force 20.9 meV/Å
point 37
DAV:  11    -0.127774398250E+03   -0.30588E-07   -0.28254E-06 41355   0.321E-02
   1 F= -.12777440E+03 E0= -.12777440E+03  d E =0.000000E+00  mag=     1.2958
  in kB      -3.79997    -4.36416    -3.89010     1.34141    -0.54351    -3.30930
  largest force 9.4 meV/Å
point 38
DAV:  11    -0.127773970417E+03    0.64481E-06   -0.23886E-06 33075   0.551E-02
   1 F= -.12777397E+03 E0= -.12777397E+03  d E =0.000000E+00  mag=     1.2961
  in kB      -3.65366    -4.33554    -3.91199     1.33659    -0.49819    -3.36768
  largest force 16.0 meV/Å
point 39
DAV:  15    -0.127774348861E+03    0.47799E-07   -0.35886E-07 27735   0.166E-02
   1 F= -.12777435E+03 E0= -.12777435E+03  d E =0.000000E+00  mag=     1.2959
  in kB      -3.79461    -4.37536    -3.95847     1.35425    -0.51833    -3.34024
  largest force 3.8 meV/Å
point 40
DAV:  14    -0.127774385569E+03   -0.13202E-06   -0.17436E-07 26475   0.121E-02
   1 F= -.12777439E+03 E0= -.12777439E+03  d E =0.000000E+00  mag=     1.2959
  in kB      -3.82426    -4.37615    -3.98830     1.36279    -0.53013    -3.33785
  largest force 14.8 meV/Å
point 41
DAV:  14    -0.127774414900E+03   -0.29355E-07   -0.22218E-07 26730   0.996E-03
   1 F= -.12777441E+03 E0= -.12777441E+03  d E =0.000000E+00  mag=     1.2961
  in kB      -3.85739    -4.40068    -4.06192     1.38073    -0.49039    -3.37079
  largest force 5.7 meV/Å
point 42
DAV:  14    -0.127774422384E+03    0.52023E-08   -0.17564E-07 28245   0.795E-03
   1 F= -.12777442E+03 E0= -.12777442E+03  d E =0.000000E+00  mag=     1.2960
  in kB      -3.90573    -4.40182    -4.09345     1.37582    -0.53417    -3.38860
  largest force 6.6 meV/Å
point 43
DAV:  16    -0.127774316866E+03   -0.64350E-06   -0.48886E-07 29115   0.289E-02
   1 F= -.12777432E+03 E0= -.12777432E+03  d E =0.000000E+00  mag=     1.2961
  in kB      -3.93137    -4.23346    -4.08837     1.38461    -0.54945    -3.38505
  largest force 10.6 meV/Å
point 44
DAV:  14    -0.127774427221E+03   -0.29805E-06   -0.71482E-08 26775   0.703E-03
   1 F= -.12777443E+03 E0= -.12777443E+03  d E =0.000000E+00  mag=     1.2959
  in kB      -3.96290    -4.45709    -4.08826     1.37867    -0.54351    -3.34291
  largest force 24.0 meV/Å
point 45
DAV:  14    -0.127774388969E+03   -0.20429E-06   -0.25932E-07 27690   0.245E-02
   1 F= -.12777439E+03 E0= -.12777439E+03  d E =0.000000E+00  mag=     1.2959
  in kB      -3.87609    -4.37316    -3.91618     1.40034    -0.57369    -3.31968
  largest force 11.1 meV/Å
point 46
DAV:  14    -0.127774351521E+03   -0.19427E-06   -0.61674E-07 29460   0.181E-02
   1 F= -.12777435E+03 E0= -.12777435E+03  d E =0.000000E+00  mag=     1.2960
  in kB      -3.91485    -4.45676    -3.99236     1.38444    -0.58792    -3.28516
  largest force 10.3 meV/Å
point 47
DAV:  14    -0.127774413113E+03    0.44087E-06   -0.31420E-07 27330   0.235E-02
   1 F= -.12777441E+03 E0= -.12777441E+03  d E =0.000000E+00  mag=     1.2959
  in kB      -3.87705    -4.40366    -3.97637     1.38304    -0.56903    -3.30555
  largest force 3.8 meV/Å
point 48
DAV:  14    -0.127774420195E+03    0.45190E-06   -0.23756E-07 26370   0.201E-02
   1 F= -.12777442E+03 E0= -.12777442E+03  d E =0.000000E+00  mag=     1.2960
  in kB      -3.83703    -4.36892    -3.98222     1.35648    -0.53695    -3.34750
  largest force 4.7 meV/Å
point 49
DAV:  15    -0.127774308424E+03    0.15425E-06   -0.43929E-07 29415   0.152E-02
   1 F= -.12777431E+03 E0= -.12777431E+03  d E =0.000000E+00  mag=     1.2962
  in kB      -3.83995    -4.35230    -4.04741     1.32484    -0.47974    -3.43953
  largest force 9.1 meV/Å
point 50
DAV:  15    -0.127774415119E+03   -0.21410E-06   -0.27602E-07 25440   0.128E-02
   1 F= -.12777442E+03 E0= -.12777442E+03  d E =0.000000E+00  mag=     1.2961
  in kB      -3.80219    -4.30981    -3.90749     1.35594    -0.51498    -3.37923
  largest force 9.7 meV/Å
point 51
DAV:  14    -0.127774437067E+03   -0.27158E-07   -0.12493E-07 25680   0.787E-03
   1 F= -.12777444E+03 E0= -.12777444E+03  d E =0.000000E+00  mag=     1.2960
  in kB      -3.77012    -4.26194    -3.87698     1.36300    -0.51455    -3.36554
  largest force 7.7 meV/Å
point 52
DAV:  14    -0.127774429286E+03    0.19373E-06   -0.38291E-07 28215   0.195E-02
   1 F= -.12777443E+03 E0= -.12777443E+03  d E =0.000000E+00  mag=     1.2960
  in kB      -3.81272    -4.27646    -3.92899     1.37960    -0.50413    -3.35938
  largest force 14.8 meV/Å
point 53
DAV:  14    -0.127774411794E+03   -0.16218E-07   -0.29407E-07 26940   0.346E-02
   1 F= -.12777441E+03 E0= -.12777441E+03  d E =0.000000E+00  mag=     1.2959
  in kB      -3.88177    -4.39594    -3.95776     1.38245    -0.55930    -3.31076
  largest force 6.9 meV/Å
point 54
DAV:  28    -0.127774412938E+03    0.31378E-06   -0.76213E-07 30645   0.147E-02
   1 F= -.12777441E+03 E0= -.12777441E+03  d E =0.000000E+00  mag=     1.2959
  in kB      -3.83241    -4.34470    -3.85847     1.37373    -0.55186    -3.30432
  largest force 5.4 meV/Å
point 55
DAV:   9    -0.127774379126E+03   -0.64212E-06   -0.44510E-06 45450   0.854E-02
   1 F= -.12777438E+03 E0= -.12777438E+03  d E =0.000000E+00  mag=     1.2964
  in kB      -3.84402    -4.31460    -4.15651     1.37617    -0.53354    -3.37615
  largest force 7.0 meV/Å
point 56
DAV:  12    -0.127773743461E+03    0.32065E-07   -0.34753E-06 39390   0.522E-02
   1 F= -.12777374E+03 E0= -.12777374E+03  d E =0.000000E+00  mag=     1.2960
  in kB      -3.92705    -4.04776    -4.32116     1.36373    -0.42350    -3.43781
  largest force 6.9 meV/Å
point 57
DAV:  12    -0.127774312541E+03    0.60439E-06   -0.57677E-06 55470   0.114E-01
   1 F= -.12777431E+03 E0= -.12777431E+03  d E =0.000000E+00  mag=     1.2961
  in kB      -3.82756    -4.20774    -4.08239     1.37632    -0.47865    -3.38419
  largest force 35.4 meV/Å
point 58
DAV:  14    -0.127774403766E+03    0.20575E-06   -0.25924E-06 35460   0.206E-02
   1 F= -.12777440E+03 E0= -.12777440E+03  d E =0.000000E+00  mag=     1.2961
  in kB      -3.79202    -4.18793    -4.00248     1.38312    -0.49251    -3.36701
  largest force 6.1 meV/Å
point 59
DAV:  14    -0.127774378949E+03    0.13490E-06   -0.16166E-07 27225   0.115E-02
   1 F= -.12777438E+03 E0= -.12777438E+03  d E =0.000000E+00  mag=     1.2959
  in kB      -3.85576    -4.26457    -4.02532     1.41624    -0.51870    -3.36247
  largest force 11.8 meV/Å
point 60
DAV:  14    -0.127774393101E+03    0.22673E-06   -0.16946E-07 25995   0.127E-02
   1 F= -.12777439E+03 E0= -.12777439E+03  d E =0.000000E+00  mag=     1.2958
  in kB      -3.84831    -4.29928    -4.02657     1.41157    -0.53549    -3.34819
  largest force 5.3 meV/Å
point 61
DAV:  14    -0.127774405870E+03    0.58608E-08   -0.23777E-07 27450   0.150E-02
   1 F= -.12777441E+03 E0= -.12777441E+03  d E =0.000000E+00  mag=     1.2959
  in kB      -3.78388    -4.23664    -3.99375     1.36745    -0.53178    -3.32223
  largest force 6.0 meV/Å
point 62
DAV:  14    -0.127774429203E+03   -0.26339E-07   -0.14998E-07 23820   0.125E-02
   1 F= -.12777443E+03 E0= -.12777443E+03  d E =0.000000E+00  mag=     1.2960
  in kB      -3.88243    -4.34262    -4.05115     1.39446    -0.51924    -3.32583
  largest force 3.6 meV/Å
point 63
DAV:  14    -0.127774429237E+03   -0.87566E-08   -0.25134E-08 20940   0.435E-03
   1 F= -.12777443E+03 E0= -.12777443E+03  d E =0.000000E+00  mag=     1.2960
  in kB      -3.83805    -4.30262    -4.01336     1.38953    -0.51815    -3.32896
  largest force 3.7 meV/Å
```

The last point's cell, positions and forces are:

```
  volume of cell :      325.27
      direct lattice vectors                 reciprocal lattice vectors
     3.708304300 -0.005064100  0.058226100     0.268940010  0.008744794  0.046935828
    -0.290465800  8.999086900 -0.012299400     0.000032070  0.111133839  0.007623190
    -1.674998700 -0.666381600  9.721817200    -0.001610700  0.000088225  0.102589963

 POSITION                                       TOTAL-FORCE (eV/Angst)
 -----------------------------------------------------------------------------------
      1.94916      0.20815      8.14150        -0.000279     -0.000421     -0.000849
     -0.36033      7.54868      1.25390         0.000116     -0.001223      0.000844
     -0.18418      7.94891      9.46503         0.000258      0.000251     -0.000438
      0.04341      2.10298      7.30530        -0.000273      0.001975      0.000268
      1.79794      4.53832      9.34140        -0.000291      0.001633      0.001811
      2.16694     -0.08433      5.43633         0.000028     -0.001011      0.000044
      1.62051      3.23009      4.70667         0.000933     -0.000508      0.000338
     -0.05868      5.95734      6.30937         0.000090     -0.000562      0.000875
     -0.01198      1.00607      2.72892        -0.001025      0.000436     -0.000243
      1.52456      6.32064      2.89892        -0.000068      0.002163      0.000118
     -0.04334      4.33292      7.87959        -0.002370      0.001486     -0.002471
      1.83258      6.50625      5.16088        -0.001403     -0.002075     -0.000437
     -0.00167      1.61864      5.02621         0.003007     -0.001357      0.001360
      1.67529      4.05139      2.54699         0.001674     -0.000586     -0.000826
     -0.16242      3.02699      1.15294        -0.000397     -0.000201     -0.000394
 -----------------------------------------------------------------------------------
    total drift:                               -0.004511      0.002978      0.001569
```

Strain 2 reversed is ε₅ = −3%.

```
point 1
DAV:  28    -0.127760204749E+03   -0.37693E-06   -0.16890E-06 34440   0.176E-02
   1 F= -.12776020E+03 E0= -.12776020E+03  d E =0.000000E+00  mag=     1.2959
  in kB      -4.12601    -4.17531    -4.17303    -0.92481     0.60680     8.06090
  largest force 183.7 meV/Å
point 2
DAV:  15    -0.127773765428E+03    0.46843E-07   -0.20071E-06 33555   0.376E-02
   1 F= -.12777377E+03 E0= -.12777377E+03  d E =0.000000E+00  mag=     1.2944
  in kB      -3.98743    -4.54655    -4.11264    -1.37083     0.37076     2.78670
  largest force 43.7 meV/Å
point 3
DAV:  12    -0.127774205771E+03   -0.21440E-06   -0.52672E-06 53715   0.488E-02
   1 F= -.12777421E+03 E0= -.12777421E+03  d E =0.000000E+00  mag=     1.2947
  in kB      -4.76800    -4.23898    -4.59705    -1.44763     0.35483     3.22943
  largest force 23.3 meV/Å
point 4
DAV:  16    -0.127770770747E+03   -0.26963E-06   -0.49044E-06 37260   0.435E-02
   1 F= -.12777077E+03 E0= -.12777077E+03  d E =0.000000E+00  mag=     1.2940
  in kB      -5.56874    -3.83833    -4.93909    -1.48478     0.45033     3.83309
  largest force 109.0 meV/Å
point 5
DAV:  16    -0.127773999711E+03    0.27902E-06   -0.24515E-06 36615   0.200E-02
   1 F= -.12777400E+03 E0= -.12777400E+03  d E =0.000000E+00  mag=     1.2939
  in kB      -4.85170    -4.38497    -4.37751    -1.38703     0.36192     3.40959
  largest force 30.3 meV/Å
point 6
DAV:  15    -0.127774208045E+03    0.16790E-06   -0.92054E-07 31695   0.181E-02
   1 F= -.12777421E+03 E0= -.12777421E+03  d E =0.000000E+00  mag=     1.2947
  in kB      -4.71863    -4.36665    -4.51706    -1.45667     0.38566     3.21942
  largest force 19.7 meV/Å
point 7
DAV:  14    -0.127774274458E+03    0.32720E-06   -0.19809E-07 27915   0.208E-02
   1 F= -.12777427E+03 E0= -.12777427E+03  d E =0.000000E+00  mag=     1.2947
  in kB      -4.71558    -4.52583    -4.44567    -1.41864     0.40160     3.23755
  largest force 13.8 meV/Å
point 8
DAV:  14    -0.127774309596E+03   -0.24529E-06   -0.38513E-07 25905   0.207E-02
   1 F= -.12777431E+03 E0= -.12777431E+03  d E =0.000000E+00  mag=     1.2942
  in kB      -4.77590    -4.66317    -4.48267    -1.39981     0.35940     3.28187
  largest force 7.5 meV/Å
point 9
DAV:  14    -0.127774190718E+03    0.56049E-06   -0.65407E-06 46440   0.556E-02
   1 F= -.12777419E+03 E0= -.12777419E+03  d E =0.000000E+00  mag=     1.2933
  in kB      -4.72194    -4.59489    -4.40375    -1.30765     0.27501     3.27420
  largest force 16.9 meV/Å
point 10
DAV:  14    -0.127774348199E+03   -0.70230E-06   -0.10329E-06 28290   0.394E-02
   1 F= -.12777435E+03 E0= -.12777435E+03  d E =0.000000E+00  mag=     1.2941
  in kB      -4.68141    -4.59501    -4.49191    -1.35841     0.32752     3.20224
  largest force 19.1 meV/Å
point 11
DAV:  14    -0.127774323560E+03    0.17447E-06   -0.80852E-07 27120   0.224E-02
   1 F= -.12777432E+03 E0= -.12777432E+03  d E =0.000000E+00  mag=     1.2942
  in kB      -4.58403    -4.52088    -4.50933    -1.29895     0.33521     3.18168
  largest force 20.9 meV/Å
point 12
DAV:  15    -0.127774347346E+03   -0.19631E-07   -0.12989E-06 32295   0.254E-02
   1 F= -.12777435E+03 E0= -.12777435E+03  d E =0.000000E+00  mag=     1.2941
  in kB      -4.48552    -4.35930    -4.27983    -1.37125     0.36161     3.23178
  largest force 17.1 meV/Å
point 13
DAV:  14    -0.127774328242E+03   -0.10191E-06   -0.27765E-06 34320   0.274E-02
   1 F= -.12777433E+03 E0= -.12777433E+03  d E =0.000000E+00  mag=     1.2941
  in kB      -4.72687    -4.51844    -4.40272    -1.37980     0.33693     3.26931
  largest force 16.8 meV/Å
point 14
DAV:  14    -0.127774408968E+03    0.22412E-06   -0.38080E-06 36690   0.279E-02
   1 F= -.12777441E+03 E0= -.12777441E+03  d E =0.000000E+00  mag=     1.2941
  in kB      -4.68363    -4.56527    -4.48144    -1.33437     0.34569     3.21723
  largest force 14.5 meV/Å
point 15
DAV:  14    -0.127774418854E+03   -0.66314E-06   -0.13434E-07 25920   0.243E-02
   1 F= -.12777442E+03 E0= -.12777442E+03  d E =0.000000E+00  mag=     1.2942
  in kB      -4.67794    -4.47824    -4.50357    -1.34798     0.34459     3.25326
  largest force 6.9 meV/Å
point 16
DAV:  14    -0.127774440841E+03   -0.47278E-06   -0.25630E-07 27030   0.190E-02
   1 F= -.12777444E+03 E0= -.12777444E+03  d E =0.000000E+00  mag=     1.2940
  in kB      -4.68613    -4.40547    -4.47917    -1.33515     0.30673     3.28855
  largest force 14.6 meV/Å
point 17
DAV:  14    -0.127774418763E+03   -0.42943E-06   -0.41005E-07 24975   0.215E-02
   1 F= -.12777442E+03 E0= -.12777442E+03  d E =0.000000E+00  mag=     1.2941
  in kB      -4.71930    -4.43982    -4.47371    -1.37418     0.31176     3.41802
  largest force 11.2 meV/Å
point 18
DAV:  26    -0.127774421043E+03    0.53299E-06   -0.58532E-07 29715   0.298E-02
   1 F= -.12777442E+03 E0= -.12777442E+03  d E =0.000000E+00  mag=     1.2941
  in kB      -4.73365    -4.45162    -4.38070    -1.41163     0.33164     3.42933
  largest force 10.8 meV/Å
point 19
DAV:  15    -0.127774311323E+03    0.47727E-07   -0.42278E-07 29190   0.113E-02
   1 F= -.12777431E+03 E0= -.12777431E+03  d E =0.000000E+00  mag=     1.2940
  in kB      -4.71844    -4.67865    -4.45968    -1.33866     0.34341     3.24407
  largest force 8.1 meV/Å
point 20
DAV:  12    -0.127774510600E+03    0.35111E-06   -0.93370E-07 37005   0.158E-02
   1 F= -.12777451E+03 E0= -.12777451E+03  d E =0.000000E+00  mag=     1.2942
  in kB      -4.74617    -4.51155    -4.58136    -1.36267     0.33960     3.40306
  largest force 11.5 meV/Å
point 21
DAV:  12    -0.127774389986E+03    0.52581E-06   -0.80242E-07 30960   0.336E-02
   1 F= -.12777439E+03 E0= -.12777439E+03  d E =0.000000E+00  mag=     1.2941
  in kB      -4.63946    -4.43172    -4.56331    -1.32940     0.33347     3.35416
  largest force 14.0 meV/Å
point 22
DAV:  14    -0.127774506508E+03   -0.50109E-06   -0.98403E-07 29580   0.224E-02
   1 F= -.12777451E+03 E0= -.12777451E+03  d E =0.000000E+00  mag=     1.2942
  in kB      -4.70049    -4.47900    -4.52417    -1.37420     0.33909     3.38644
  largest force 6.9 meV/Å
point 23
DAV:  14    -0.127774479857E+03   -0.96719E-07   -0.15648E-07 24330   0.110E-02
   1 F= -.12777448E+03 E0= -.12777448E+03  d E =0.000000E+00  mag=     1.2942
  in kB      -4.62345    -4.39188    -4.47963    -1.36680     0.33480     3.38937
  largest force 12.4 meV/Å
point 24
DAV:  14    -0.127774503750E+03    0.26673E-06   -0.22514E-07 28080   0.189E-02
   1 F= -.12777450E+03 E0= -.12777450E+03  d E =0.000000E+00  mag=     1.2940
  in kB      -4.67813    -4.47483    -4.48058    -1.34681     0.32948     3.31977
  largest force 10.5 meV/Å
point 25
DAV:  14    -0.127774444246E+03   -0.14566E-06   -0.30989E-07 28500   0.167E-02
   1 F= -.12777444E+03 E0= -.12777444E+03  d E =0.000000E+00  mag=     1.2938
  in kB      -4.75777    -4.65749    -4.43171    -1.35084     0.32100     3.19269
  largest force 6.5 meV/Å
point 26
DAV:  15    -0.127774515432E+03   -0.24986E-07   -0.57900E-07 29760   0.156E-02
   1 F= -.12777452E+03 E0= -.12777452E+03  d E =0.000000E+00  mag=     1.2940
  in kB      -4.67725    -4.48847    -4.46243    -1.35624     0.32571     3.30405
  largest force 3.4 meV/Å
point 27
DAV:  14    -0.127774504293E+03   -0.19008E-06   -0.30542E-07 29205   0.207E-02
   1 F= -.12777450E+03 E0= -.12777450E+03  d E =0.000000E+00  mag=     1.2943
  in kB      -4.70915    -4.52649    -4.48301    -1.39067     0.34578     3.34240
  largest force 5.2 meV/Å
point 28
DAV:  14    -0.127774504749E+03   -0.87311E-10   -0.25900E-08 24495   0.393E-03
   1 F= -.12777450E+03 E0= -.12777450E+03  d E =0.000000E+00  mag=     1.2943
  in kB      -4.64898    -4.46330    -4.42987    -1.38880     0.34638     3.34420
  largest force 7.1 meV/Å
```

The last point's cell, positions and forces are:

```
  volume of cell :      325.27
      direct lattice vectors                 reciprocal lattice vectors
     3.708226300 -0.005064100 -0.053021900     0.270469448  0.008744791  0.055026967
    -0.290227400  8.999086900 -0.003589000     0.000260831  0.111133839  0.007627584
    -1.967472700 -0.666381600  9.776454200     0.001466967  0.000088225  0.102587808

 POSITION                                       TOTAL-FORCE (eV/Angst)
 -----------------------------------------------------------------------------------
      1.66796      0.21395      8.07601         0.002849     -0.000210     -0.002312
     -0.30220      7.54002      1.25355         0.005171      0.000145     -0.000297
     -0.45401      7.95369      9.46747        -0.002134      0.001171      0.001319
     -0.18622      2.11616      7.30388        -0.000864     -0.001198      0.000257
      1.60351      4.53259      9.29715         0.001561     -0.000148      0.000082
      1.95243     -0.07696      5.36765         0.000234     -0.001119     -0.000501
      1.41909      3.23661      4.66900        -0.001635     -0.000754      0.000397
     -0.20583      5.97225      6.32350        -0.000616      0.000691      0.001800
     -0.22743      0.99330      2.73880         0.000269     -0.000628      0.000225
      1.60306      6.30986      2.83700        -0.000856     -0.000281     -0.000381
     -0.27380      4.34471      7.88849        -0.002159      0.001837      0.000228
      1.63635      6.50611      5.11708         0.002795      0.006263      0.001710
     -0.20680      1.62088      5.02954        -0.000914     -0.000502     -0.000084
      1.63101      4.03557      2.50386        -0.004129     -0.002465     -0.001057
     -0.24518      3.01428      1.16302         0.000430     -0.002803     -0.001385
 -----------------------------------------------------------------------------------
    total drift:                               -0.005744     -0.003231      0.004734
```

Strain 3 is ε₆ = 3%.

```
point 1
DAV:  28    -0.127768243191E+03   -0.56972E-06   -0.32993E-06 35055   0.328E-02
   1 F= -.12776824E+03 E0= -.12776824E+03  d E =0.000000E+00  mag=     1.2959
  in kB      -5.13518    -5.00294    -4.98503    -5.49878    -0.09786     0.87785
  largest force 129.9 meV/Å
point 2
DAV:  17    -0.127772840344E+03   -0.30712E-06   -0.12630E-06 30945   0.367E-02
   1 F= -.12777284E+03 E0= -.12777284E+03  d E =0.000000E+00  mag=     1.2923
  in kB      -3.99400    -4.20523    -3.63390    -2.00481     0.36130     1.28882
  largest force 90.0 meV/Å
point 3
DAV:  15    -0.127775309722E+03    0.40997E-06   -0.13445E-07 29700   0.126E-02
   1 F= -.12777531E+03 E0= -.12777531E+03  d E =0.000000E+00  mag=     1.2949
  in kB      -4.63191    -4.10710    -4.63060    -2.79229     0.29234     1.49533
  largest force 38.1 meV/Å
point 4
DAV:  11    -0.127775416750E+03    0.51337E-06   -0.51796E-06 49365   0.335E-02
   1 F= -.12777542E+03 E0= -.12777542E+03  d E =0.000000E+00  mag=     1.2924
  in kB      -5.19362    -5.09416    -4.48344    -3.30233     0.02192     1.28919
  largest force 28.2 meV/Å
point 5
DAV:  15    -0.127774869692E+03    0.35165E-07   -0.50323E-07 32970   0.943E-03
   1 F= -.12777487E+03 E0= -.12777487E+03  d E =0.000000E+00  mag=     1.2936
  in kB      -4.75600    -4.94510    -4.30324    -3.07840     0.12839     1.29265
  largest force 47.9 meV/Å
point 6
DAV:  15    -0.127775809690E+03    0.40021E-06   -0.78086E-07 30375   0.213E-02
   1 F= -.12777581E+03 E0= -.12777581E+03  d E =0.000000E+00  mag=     1.2931
  in kB      -4.68978    -4.71561    -4.25487    -3.02459     0.12575     1.36523
  largest force 17.8 meV/Å
point 7
DAV:  15    -0.127775875685E+03   -0.49022E-07   -0.13741E-06 31350   0.236E-02
   1 F= -.12777588E+03 E0= -.12777588E+03  d E =0.000000E+00  mag=     1.2942
  in kB      -4.33677    -4.25462    -4.16126    -2.78665     0.22252     1.32793
  largest force 19.8 meV/Å
point 8
DAV:  14    -0.127776030896E+03   -0.32850E-06   -0.27727E-07 25230   0.174E-02
   1 F= -.12777603E+03 E0= -.12777603E+03  d E =0.000000E+00  mag=     1.2941
  in kB      -4.58967    -4.46328    -4.28899    -2.92673     0.19124     1.31445
  largest force 14.6 meV/Å
point 9
DAV:  14    -0.127775991059E+03    0.12431E-06   -0.25617E-07 26595   0.200E-02
   1 F= -.12777599E+03 E0= -.12777599E+03  d E =0.000000E+00  mag=     1.2933
  in kB      -4.83949    -4.67604    -4.38385    -3.05765     0.12217     1.33336
  largest force 11.0 meV/Å
point 10
DAV:  15    -0.127776084934E+03   -0.66948E-06   -0.19673E-06 32670   0.291E-02
   1 F= -.12777608E+03 E0= -.12777608E+03  d E =0.000000E+00  mag=     1.2936
  in kB      -4.77010    -4.50737    -4.41085    -2.99604     0.13422     1.35715
  largest force 12.5 meV/Å
point 11
DAV:  14    -0.127776091251E+03   -0.35521E-06   -0.99324E-07 28890   0.191E-02
   1 F= -.12777609E+03 E0= -.12777609E+03  d E =0.000000E+00  mag=     1.2945
  in kB      -4.56437    -4.39676    -4.35806    -2.94503     0.18179     1.38987
  largest force 11.5 meV/Å
point 12
DAV:  14    -0.127776131108E+03   -0.11489E-07   -0.10357E-07 25050   0.113E-02
   1 F= -.12777613E+03 E0= -.12777613E+03  d E =0.000000E+00  mag=     1.2940
  in kB      -4.55032    -4.33192    -4.22486    -2.97821     0.18039     1.31765
  largest force 9.3 meV/Å
point 13
DAV:  14    -0.127775973936E+03   -0.38188E-06   -0.23094E-06 35145   0.298E-02
   1 F= -.12777597E+03 E0= -.12777597E+03  d E =0.000000E+00  mag=     1.2933
  in kB      -4.75666    -4.40339    -4.34688    -3.02247     0.17945     1.27613
  largest force 22.4 meV/Å
point 14
DAV:  15    -0.127776138206E+03    0.32506E-06   -0.52388E-07 29070   0.166E-02
   1 F= -.12777614E+03 E0= -.12777614E+03  d E =0.000000E+00  mag=     1.2937
  in kB      -4.64436    -4.33013    -4.34903    -2.97578     0.15734     1.32246
  largest force 11.4 meV/Å
point 15
DAV:  14    -0.127776093485E+03    0.12024E-07   -0.11395E-07 26835   0.822E-03
   1 F= -.12777609E+03 E0= -.12777609E+03  d E =0.000000E+00  mag=     1.2936
  in kB      -4.71307    -4.25377    -4.45042    -2.99813     0.18355     1.20516
  largest force 11.7 meV/Å
point 16
DAV:  14    -0.127775978554E+03   -0.18099E-07   -0.69574E-07 27675   0.282E-02
   1 F= -.12777598E+03 E0= -.12777598E+03  d E =0.000000E+00  mag=     1.2936
  in kB      -4.75059    -4.20650    -4.54087    -2.99857     0.20226     1.15871
  largest force 14.6 meV/Å
point 17
DAV:  14    -0.127776069564E+03   -0.11382E-06   -0.16449E-07 22890   0.118E-02
   1 F= -.12777607E+03 E0= -.12777607E+03  d E =0.000000E+00  mag=     1.2937
  in kB      -4.66574    -4.22171    -4.40376    -2.99438     0.18900     1.23267
  largest force 13.1 meV/Å
point 18
DAV:  14    -0.127776094261E+03   -0.10147E-06   -0.18330E-07 27615   0.917E-03
   1 F= -.12777609E+03 E0= -.12777609E+03  d E =0.000000E+00  mag=     1.2939
  in kB      -4.70618    -4.31982    -4.47147    -2.97850     0.17968     1.22993
  largest force 18.5 meV/Å
point 19
DAV:  14    -0.127776129211E+03    0.58549E-06   -0.52532E-07 28665   0.347E-02
   1 F= -.12777613E+03 E0= -.12777613E+03  d E =0.000000E+00  mag=     1.2940
  in kB      -4.62530    -4.39539    -4.33427    -2.95964     0.16909     1.33337
  largest force 9.5 meV/Å
point 20
DAV:  14    -0.127776130068E+03   -0.27543E-07   -0.40013E-08 23535   0.526E-03
   1 F= -.12777613E+03 E0= -.12777613E+03  d E =0.000000E+00  mag=     1.2940
  in kB      -4.62799    -4.40736    -4.32611    -2.97005     0.17099     1.33111
  largest force 10.3 meV/Å
```

The last point's cell, positions and forces are:

```
  volume of cell :      325.27
      direct lattice vectors                 reciprocal lattice vectors
     3.708189300  0.050559900  0.002602100     0.269573530  0.004701190  0.050969926
    -0.155360300  8.994731700 -0.007944200    -0.001520933  0.111156653  0.007623671
    -1.831231400 -0.693700100  9.749135700    -0.000073190  0.000089323  0.102565803

 POSITION                                       TOTAL-FORCE (eV/Angst)
 -----------------------------------------------------------------------------------
      1.80475      0.23922      8.10493        -0.000319     -0.000317     -0.000511
     -0.18863      7.53750      1.25243         0.000164     -0.002854     -0.000911
     -0.18513      7.95727      9.47381        -0.000113      0.000771      0.001067
     -0.07481      2.10877      7.30114         0.000050     -0.000189      0.003140
      1.75768      4.55999      9.31927        -0.000419     -0.000148     -0.000122
      2.08254     -0.04574      5.39789        -0.003488     -0.002629     -0.002871
      1.52152      3.25214      4.68475         0.000908      0.001186     -0.001051
     -0.03874      5.97487      6.32773         0.001005     -0.000185      0.002080
     -0.08240      0.99359      2.73354        -0.000267     -0.000641     -0.000852
      1.68876      6.33673      2.86760         0.000066     -0.000290      0.000774
     -0.09313      4.33725      7.88208         0.001792      0.000039      0.000158
      1.82034      6.52934      5.14327        -0.001656      0.010212     -0.000128
     -0.08670      1.61498      5.02584         0.000051     -0.003260     -0.001838
      1.69379      4.06289      2.52421         0.002425      0.000159      0.001414
     -0.14527      3.01322      1.15648        -0.000198     -0.001853     -0.000350
 -----------------------------------------------------------------------------------
    total drift:                               -0.000444      0.000913     -0.002844
```

Strain 3 reversed is ε₆ = −3%.

```
point 1
DAV:  25    -0.127766470951E+03   -0.30368E-06   -0.95576E-07 30090   0.304E-02
   1 F= -.12776647E+03 E0= -.12776647E+03  d E =0.000000E+00  mag=     1.2939
  in kB      -2.81501    -2.91742    -3.14804     5.91290    -0.07363    -1.05166
  largest force 151.1 meV/Å
point 2
DAV:  15    -0.127772749622E+03   -0.65947E-06   -0.12533E-06 31065   0.469E-02
   1 F= -.12777275E+03 E0= -.12777275E+03  d E =0.000000E+00  mag=     1.2959
  in kB      -3.94781    -3.71199    -4.11469     2.49215    -0.29794    -1.32859
  largest force 51.6 meV/Å
point 3
DAV:  18    -0.127772333681E+03   -0.16727E-06   -0.60708E-07 28740   0.375E-02
   1 F= -.12777233E+03 E0= -.12777233E+03  d E =0.000000E+00  mag=     1.2928
  in kB      -4.38705    -4.97027    -3.76896     2.71390    -0.47794    -1.43198
  largest force 58.0 meV/Å
point 4
DAV:  18    -0.127774440773E+03   -0.15521E-06   -0.58432E-07 28140   0.236E-02
   1 F= -.12777444E+03 E0= -.12777444E+03  d E =0.000000E+00  mag=     1.2958
  in kB      -3.69341    -3.73834    -3.82371     3.01890    -0.23321    -1.47315
  largest force 18.5 meV/Å
point 5
DAV:  14    -0.127774409650E+03   -0.30295E-06   -0.46122E-06 52320   0.158E-02
   1 F= -.12777441E+03 E0= -.12777441E+03  d E =0.000000E+00  mag=     1.2945
  in kB      -3.97260    -4.22993    -3.72626     3.18679    -0.31017    -1.49683
  largest force 32.5 meV/Å
point 6
DAV:  16    -0.127774667456E+03    0.24937E-06   -0.19919E-06 40695   0.260E-02
   1 F= -.12777467E+03 E0= -.12777467E+03  d E =0.000000E+00  mag=     1.2947
  in kB      -3.90767    -3.94105    -3.85543     3.14948    -0.29608    -1.46409
  largest force 10.5 meV/Å
point 7
DAV:  14    -0.127774674655E+03   -0.37111E-06   -0.25358E-06 31335   0.229E-02
   1 F= -.12777467E+03 E0= -.12777467E+03  d E =0.000000E+00  mag=     1.2956
  in kB      -3.74302    -3.94444    -3.78222     3.08921    -0.27993    -1.49425
  largest force 10.7 meV/Å
point 8
DAV:  14    -0.127774693563E+03   -0.14563E-07   -0.59102E-07 27660   0.182E-02
   1 F= -.12777469E+03 E0= -.12777469E+03  d E =0.000000E+00  mag=     1.2951
  in kB      -3.82569    -3.90809    -3.72421     3.10183    -0.26417    -1.49287
  largest force 11.2 meV/Å
point 9
DAV:  14    -0.127774685097E+03    0.17662E-07   -0.41362E-07 25260   0.180E-02
   1 F= -.12777469E+03 E0= -.12777469E+03  d E =0.000000E+00  mag=     1.2951
  in kB      -3.87686    -3.94651    -3.82166     3.13146    -0.28839    -1.49494
  largest force 14.7 meV/Å
point 10
DAV:  14    -0.127774689515E+03   -0.19209E-06   -0.16533E-06 33120   0.369E-02
   1 F= -.12777469E+03 E0= -.12777469E+03  d E =0.000000E+00  mag=     1.2954
  in kB      -3.82178    -3.96010    -3.81010     3.11198    -0.26606    -1.51786
  largest force 20.3 meV/Å
point 11
DAV:  14    -0.127774685440E+03   -0.11576E-06   -0.94608E-07 31875   0.228E-02
   1 F= -.12777469E+03 E0= -.12777469E+03  d E =0.000000E+00  mag=     1.2952
  in kB      -3.85566    -3.96342    -3.79878     3.09461    -0.27137    -1.45290
  largest force 14.1 meV/Å
point 12
DAV:  14    -0.127774670954E+03    0.16578E-06   -0.55888E-07 26220   0.173E-02
   1 F= -.12777467E+03 E0= -.12777467E+03  d E =0.000000E+00  mag=     1.2949
  in kB      -3.83658    -3.96829    -3.78366     3.12627    -0.29317    -1.47679
  largest force 5.4 meV/Å
point 13
DAV:  14    -0.127774694609E+03   -0.47973E-06   -0.19169E-07 26490   0.154E-02
   1 F= -.12777469E+03 E0= -.12777469E+03  d E =0.000000E+00  mag=     1.2952
  in kB      -3.85528    -3.98530    -3.77769     3.11693    -0.28990    -1.50309
  largest force 3.5 meV/Å
point 14
DAV:  14    -0.127774694971E+03   -0.24487E-07   -0.20843E-08 21045   0.359E-03
   1 F= -.12777469E+03 E0= -.12777469E+03  d E =0.000000E+00  mag=     1.2952
  in kB      -3.85108    -3.97925    -3.77472     3.11708    -0.28874    -1.50473
  largest force 1.6 meV/Å
```

The last point's cell, positions and forces are:

```
  volume of cell :      325.27
      direct lattice vectors                 reciprocal lattice vectors
     3.708341300 -0.060688100  0.002602100     0.269835927  0.012792331  0.050969927
    -0.425332900  9.003442100 -0.007944200     0.001813834  0.111161047  0.007623672
    -1.811240000 -0.639063100  9.749135700    -0.000070543  0.000087167  0.102565803

 POSITION                                       TOTAL-FORCE (eV/Angst)
 -----------------------------------------------------------------------------------
      1.82474      0.18704      8.10966        -0.000855      0.000191     -0.000295
     -0.45012      7.55032      1.25277        -0.000927      0.000122     -0.000518
     -0.43722      7.95855      9.46479        -0.000471      0.000239      0.000371
     -0.06921      2.11270      7.30596        -0.000590      0.001492      0.000114
      1.64052      4.51265      9.32129        -0.000447      0.000291      0.000735
      2.02912     -0.11539      5.40720         0.001043      0.000572     -0.000333
      1.50733      3.21137      4.68808         0.000800     -0.000118      0.000102
     -0.22773      5.95850      6.31246         0.000829      0.000328     -0.000200
     -0.16922      1.00277      2.73306         0.000490     -0.000468     -0.000730
      1.45326      6.28987      2.86525        -0.000409     -0.001252     -0.000755
     -0.23053      4.33833      7.88673         0.000668     -0.000434      0.000332
      1.64710      6.47901      5.13931        -0.000617     -0.000187      0.001452
     -0.13266      1.62406      5.02846        -0.000831     -0.000525      0.000188
      1.60718      4.01930      2.52321         0.000866     -0.000584     -0.000882
     -0.26740      3.02498      1.15675         0.000452      0.000332      0.000417
 -----------------------------------------------------------------------------------
    total drift:                                0.003960     -0.003572     -0.005671
```

Strain 4 is ε₁ = 2%.

```
point 1
DAV:  26    -0.127755682178E+03    0.50679E-06   -0.66373E-07 28245   0.319E-02
   1 F= -.12775568E+03 E0= -.12775568E+03  d E =0.000000E+00  mag=     1.2989
  in kB     -18.39548    -8.69612   -10.03129    -0.77893     0.12676     0.25688
  largest force 168.1 meV/Å
point 2
DAV:  12    -0.127762747089E+03   -0.22476E-06   -0.25404E-06 36015   0.901E-02
   1 F= -.12776275E+03 E0= -.12776275E+03  d E =0.000000E+00  mag=     1.3075
  in kB     -13.12527    -6.96373    -8.43554     0.04630     1.45230     0.47864
  largest force 66.9 meV/Å
point 3
DAV:  12    -0.127763938405E+03    0.34312E-06   -0.59642E-06 53415   0.271E-02
   1 F= -.12776394E+03 E0= -.12776394E+03  d E =0.000000E+00  mag=     1.3043
  in kB     -14.23286    -8.09220    -8.97099    -0.26313     1.15348     0.32528
  largest force 23.9 meV/Å
point 4
DAV:  12    -0.127764223925E+03   -0.31000E-06   -0.31570E-07 30975   0.179E-02
   1 F= -.12776422E+03 E0= -.12776422E+03  d E =0.000000E+00  mag=     1.3050
  in kB     -14.74341    -7.94071    -9.30202    -0.37467     1.05999     0.29655
  largest force 14.1 meV/Å
point 5
DAV:  14    -0.127764194018E+03   -0.24771E-06   -0.54754E-07 29280   0.170E-02
   1 F= -.12776419E+03 E0= -.12776419E+03  d E =0.000000E+00  mag=     1.3052
  in kB     -14.53926    -7.85448    -9.05160    -0.23655     1.11007     0.31610
  largest force 29.2 meV/Å
point 6
DAV:  14    -0.127764324311E+03   -0.68249E-06   -0.19685E-06 37050   0.330E-02
   1 F= -.12776432E+03 E0= -.12776432E+03  d E =0.000000E+00  mag=     1.3055
  in kB     -14.31640    -7.81100    -8.98018    -0.15907     1.15334     0.36239
  largest force 12.5 meV/Å
point 7
DAV:  15    -0.127764306255E+03    0.27383E-07   -0.91981E-07 29415   0.107E-02
   1 F= -.12776431E+03 E0= -.12776431E+03  d E =0.000000E+00  mag=     1.3052
  in kB     -14.45356    -7.88530    -9.13800    -0.32984     1.12071     0.36117
  largest force 10.9 meV/Å
point 8
DAV:  14    -0.127764344919E+03   -0.24509E-06   -0.14965E-06 30150   0.257E-02
   1 F= -.12776434E+03 E0= -.12776434E+03  d E =0.000000E+00  mag=     1.3051
  in kB     -14.35093    -7.75219    -8.93356    -0.27990     1.08888     0.36579
  largest force 15.8 meV/Å
point 9
DAV:  14    -0.127764333060E+03   -0.15126E-06   -0.36272E-07 26445   0.185E-02
   1 F= -.12776433E+03 E0= -.12776433E+03  d E =0.000000E+00  mag=     1.3053
  in kB     -14.34242    -7.71309    -8.98043    -0.24406     1.12328     0.34336
  largest force 7.5 meV/Å
point 10
DAV:  16    -0.127764335634E+03   -0.29140E-06   -0.20599E-07 24420   0.990E-03
   1 F= -.12776434E+03 E0= -.12776434E+03  d E =0.000000E+00  mag=     1.3056
  in kB     -14.16782    -7.63066    -8.88693    -0.24830     1.17125     0.35511
  largest force 6.1 meV/Å
point 11
DAV:  14    -0.127764349953E+03   -0.46821E-07   -0.41169E-07 26940   0.158E-02
   1 F= -.12776435E+03 E0= -.12776435E+03  d E =0.000000E+00  mag=     1.3054
  in kB     -14.39084    -7.79746    -9.04898    -0.28241     1.15119     0.37096
  largest force 4.1 meV/Å
point 12
DAV:  14    -0.127764349887E+03   -0.13621E-07   -0.32031E-08 20940   0.378E-03
   1 F= -.12776435E+03 E0= -.12776435E+03  d E =0.000000E+00  mag=     1.3054
  in kB     -14.33418    -7.73784    -9.00186    -0.27968     1.15115     0.36728
  largest force 4.2 meV/Å
```

The last point's cell, positions and forces are:

```
  volume of cell :      331.85
      direct lattice vectors                 reciprocal lattice vectors
     3.782430600 -0.005064100  0.002602100     0.264356907  0.008744792  0.050969926
    -0.296153500  8.999086900 -0.007944200     0.000143547  0.111133839  0.007623671
    -1.857660400 -0.666381600  9.749135700    -0.000070441  0.000088225  0.102565803

 POSITION                                       TOTAL-FORCE (eV/Angst)
 -----------------------------------------------------------------------------------
      1.84607      0.22759      8.13444        -0.000400      0.000132      0.000186
     -0.33358      7.54180      1.24732         0.000105     -0.001585      0.000179
     -0.32326      7.95482      9.47123         0.000366      0.000526     -0.000373
     -0.07376      2.11288      7.30528         0.000759     -0.000871      0.000315
      1.73519      4.53144      9.29284         0.000050      0.000696      0.000455
      2.11847     -0.08162      5.42078         0.001033     -0.001053     -0.002778
      1.53965      3.21232      4.68148        -0.001207      0.000423      0.000585
     -0.13055      5.94600      6.27762        -0.000476      0.000197      0.001634
     -0.13450      1.00444      2.74614        -0.000395     -0.000350      0.000563
      1.59712      6.31265      2.86039        -0.000583      0.001163     -0.000580
     -0.16391      4.35510      7.89085        -0.000884      0.002838      0.002985
      1.77487      6.51185      5.14565         0.000887     -0.001383     -0.003014
     -0.10994      1.61967      5.03672         0.001367     -0.001383     -0.000637
      1.68253      4.03324      2.51413        -0.000360      0.000138      0.000877
     -0.21252      3.03087      1.17011        -0.000262      0.000511     -0.000397
 -----------------------------------------------------------------------------------
    total drift:                                0.000383      0.002643      0.010744
```

Strain 4 reversed is ε₁ = −2%.

```
point 1
DAV:  25    -0.127751727690E+03    0.73099E-06   -0.74621E-07 30825   0.392E-02
   1 F= -.12775173E+03 E0= -.12775173E+03  d E =0.000000E+00  mag=     1.2908
  in kB      11.92848     0.36925     2.37745     0.89344    -0.29042    -0.30877
  largest force 194.9 meV/Å
point 2
DAV:  21    -0.127759447374E+03    0.49644E-06   -0.22742E-06 36375   0.171E-02
   1 F= -.12775945E+03 E0= -.12775945E+03  d E =0.000000E+00  mag=     1.2822
  in kB       5.87677    -1.39083     0.55487     0.13834    -1.66097    -0.33482
  largest force 41.9 meV/Å
point 3
DAV:  16    -0.127759862998E+03    0.36234E-08   -0.63178E-07 28980   0.213E-02
   1 F= -.12775986E+03 E0= -.12775986E+03  d E =0.000000E+00  mag=     1.2847
  in kB       6.57824     0.03117     0.77412     0.09201    -1.47786    -0.26425
  largest force 37.6 meV/Å
point 4
DAV:  14    -0.127760885935E+03    0.65692E-06   -0.37211E-06 40140   0.573E-02
   1 F= -.12776089E+03 E0= -.12776089E+03  d E =0.000000E+00  mag=     1.2843
  in kB       7.06764    -0.65300     1.22664     0.48051    -1.32342    -0.31648
  largest force 29.2 meV/Å
point 5
DAV:  15    -0.127760970622E+03    0.37202E-06   -0.63120E-07 31725   0.136E-02
   1 F= -.12776097E+03 E0= -.12776097E+03  d E =0.000000E+00  mag=     1.2836
  in kB       6.91744    -0.54083     0.98742     0.28676    -1.44959    -0.28054
  largest force 11.1 meV/Å
point 6
DAV:  15    -0.127761053820E+03    0.27172E-07   -0.76080E-07 29100   0.166E-02
   1 F= -.12776105E+03 E0= -.12776105E+03  d E =0.000000E+00  mag=     1.2836
  in kB       6.80915    -0.51083     1.08494     0.26577    -1.46702    -0.24892
  largest force 16.8 meV/Å
point 7
DAV:  15    -0.127761069912E+03   -0.99244E-08   -0.31337E-07 29400   0.159E-02
   1 F= -.12776107E+03 E0= -.12776107E+03  d E =0.000000E+00  mag=     1.2837
  in kB       6.96589    -0.53103     1.14130     0.31427    -1.43710    -0.29331
  largest force 18.2 meV/Å
point 8
DAV:  14    -0.127761059550E+03   -0.57509E-07   -0.49362E-07 27525   0.240E-02
   1 F= -.12776106E+03 E0= -.12776106E+03  d E =0.000000E+00  mag=     1.2834
  in kB       6.80036    -0.64263     1.02410     0.29838    -1.40995    -0.27294
  largest force 22.3 meV/Å
point 9
DAV:  15    -0.127761065161E+03    0.28778E-06   -0.36877E-07 27195   0.203E-02
   1 F= -.12776107E+03 E0= -.12776107E+03  d E =0.000000E+00  mag=     1.2833
  in kB       6.85534    -0.57086     1.10230     0.28719    -1.47704    -0.24809
  largest force 8.1 meV/Å
point 10
DAV:  14    -0.127761068001E+03    0.19361E-06   -0.40005E-07 24990   0.219E-02
   1 F= -.12776107E+03 E0= -.12776107E+03  d E =0.000000E+00  mag=     1.2836
  in kB       6.76234    -0.71258     0.94233     0.28491    -1.47491    -0.24467
  largest force 12.4 meV/Å
point 11
DAV:  14    -0.127761079004E+03   -0.12610E-06   -0.38863E-07 24825   0.167E-02
   1 F= -.12776108E+03 E0= -.12776108E+03  d E =0.000000E+00  mag=     1.2836
  in kB       6.88035    -0.58148     1.07268     0.30205    -1.42895    -0.20799
  largest force 5.3 meV/Å
point 12
DAV:  14    -0.127761078739E+03    0.66466E-08   -0.36075E-08 21225   0.411E-03
   1 F= -.12776108E+03 E0= -.12776108E+03  d E =0.000000E+00  mag=     1.2836
  in kB       6.88740    -0.58510     1.06946     0.30129    -1.43276    -0.21280
  largest force 3.4 meV/Å
```

The last point's cell, positions and forces are:

```
  volume of cell :      318.84
      direct lattice vectors                 reciprocal lattice vectors
     3.634100000 -0.005064100  0.002602100     0.275146984  0.008744793  0.050969927
    -0.284539700  8.999086900 -0.007944200     0.000149406  0.111133839  0.007623671
    -1.784811000 -0.666381600  9.749135700    -0.000073317  0.000088225  0.102565803

 POSITION                                       TOTAL-FORCE (eV/Angst)
 -----------------------------------------------------------------------------------
      1.77526      0.18494      8.07325         0.000180      0.000339     -0.002127
     -0.32587      7.54488      1.26283        -0.000068      0.000222     -0.000155
     -0.31242      7.96242      9.47418        -0.000029      0.000985      0.001077
     -0.06975      2.10615      7.30685         0.000473     -0.000539      0.000523
      1.66328      4.53979      9.34472         0.001293     -0.000024      0.000009
      2.00555     -0.07951      5.38166        -0.002313      0.000819     -0.002069
      1.49903      3.25473      4.69537         0.000996     -0.001371      0.000026
     -0.13663      5.99407      6.36320         0.001083     -0.001432     -0.000883
     -0.10413      0.99400      2.72176        -0.000538      0.000688     -0.000705
      1.52689      6.31306      2.87205         0.001026      0.000693      0.001093
     -0.15810      4.32384      7.87026        -0.000999      0.001706     -0.002013
      1.69205      6.50026      5.13398        -0.003145     -0.000168     -0.000148
     -0.09608      1.62089      5.02119         0.001847     -0.001206      0.001598
      1.62437      4.04769      2.53233         0.000277     -0.000447      0.003346
     -0.19557      3.00584      1.14134        -0.000082     -0.000266      0.000428
 -----------------------------------------------------------------------------------
    total drift:                                0.004845     -0.005411     -0.012446
```

Strain 5 is ε₂ = 2%.

```
point 1
DAV:  27    -0.127751248645E+03    0.20411E-06   -0.13569E-06 31245   0.225E-02
   1 F= -.12775125E+03 E0= -.12775125E+03  d E =0.000000E+00  mag=     1.3014
  in kB      -8.62696   -20.46929   -11.48452    -0.67668     1.74377     0.02307
  largest force 225.0 meV/Å
point 2
DAV:  28    -0.127750499890E+03   -0.29934E-06   -0.15023E-06 30105   0.451E-02
   1 F= -.12775050E+03 E0= -.12775050E+03  d E =0.000000E+00  mag=     1.2986
  in kB      -7.64169    -9.71502   -10.58202    -0.41031     1.45375     0.10610
  largest force 244.2 meV/Å
point 3
DAV:  27    -0.127763552736E+03   -0.29767E-06   -0.15076E-06 32430   0.315E-02
   1 F= -.12776355E+03 E0= -.12776355E+03  d E =0.000000E+00  mag=     1.2953
  in kB      -7.87530   -14.06981    -9.51874    -0.02199     0.66416     0.18578
  largest force 78.3 meV/Å
point 4
DAV:  15    -0.127766291867E+03   -0.51501E-06   -0.27305E-06 37425   0.350E-02
   1 F= -.12776629E+03 E0= -.12776629E+03  d E =0.000000E+00  mag=     1.2966
  in kB      -7.77645   -13.53149    -9.99153    -0.21838     1.07427     0.08413
  largest force 15.9 meV/Å
point 5
DAV:  15    -0.127766338677E+03   -0.44784E-08   -0.15519E-06 35460   0.185E-02
   1 F= -.12776634E+03 E0= -.12776634E+03  d E =0.000000E+00  mag=     1.2972
  in kB      -7.55882   -13.42910   -10.24004    -0.13882     1.11360     0.10831
  largest force 18.6 meV/Å
point 6
DAV:  15    -0.127766452147E+03    0.45437E-06   -0.39172E-07 27840   0.168E-02
   1 F= -.12776645E+03 E0= -.12776645E+03  d E =0.000000E+00  mag=     1.2967
  in kB      -7.71457   -13.56454   -10.27584    -0.14243     1.04808     0.07210
  largest force 12.9 meV/Å
point 7
DAV:  14    -0.127766464373E+03   -0.58879E-06   -0.25144E-06 33570   0.218E-02
   1 F= -.12776646E+03 E0= -.12776646E+03  d E =0.000000E+00  mag=     1.2964
  in kB      -7.65311   -13.31030   -10.03586    -0.14301     1.08142     0.10971
  largest force 12.0 meV/Å
point 8
DAV:  14    -0.127766491178E+03    0.47010E-07   -0.30804E-07 28185   0.146E-02
   1 F= -.12776649E+03 E0= -.12776649E+03  d E =0.000000E+00  mag=     1.2968
  in kB      -7.60718   -13.38352   -10.15068    -0.14823     1.05978     0.09113
  largest force 8.2 meV/Å
point 9
DAV:  14    -0.127766480720E+03    0.35388E-06   -0.21331E-07 25935   0.122E-02
   1 F= -.12776648E+03 E0= -.12776648E+03  d E =0.000000E+00  mag=     1.2966
  in kB      -7.53190   -13.28515   -10.07333    -0.14741     1.06936     0.09733
  largest force 5.3 meV/Å
point 10
DAV:  14    -0.127766480106E+03   -0.85674E-08   -0.22298E-08 21345   0.320E-03
   1 F= -.12776648E+03 E0= -.12776648E+03  d E =0.000000E+00  mag=     1.2966
  in kB      -7.64725   -13.40522   -10.18680    -0.14534     1.06771     0.09865
  largest force 4.3 meV/Å
point 11
DAV:  14    -0.127766480181E+03   -0.36925E-08   -0.69553E-09 20595   0.174E-03
   1 F= -.12776648E+03 E0= -.12776648E+03  d E =0.000000E+00  mag=     1.2966
  in kB      -7.63382   -13.39184   -10.17280    -0.14508     1.06749     0.09875
  largest force 4.0 meV/Å
```

The last point's cell, positions and forces are:

```
  volume of cell :      331.85
      direct lattice vectors                 reciprocal lattice vectors
     3.708265300 -0.005165400  0.002602100     0.269644045  0.008573326  0.050969926
    -0.290346600  9.179068600 -0.007944200     0.000146418  0.108954745  0.007623671
    -1.821235700 -0.679709200  9.749135700    -0.000071850  0.000086495  0.102565803

 POSITION                                       TOTAL-FORCE (eV/Angst)
 -----------------------------------------------------------------------------------
      1.81241      0.23559      8.12217         0.000049      0.001056     -0.000111
     -0.32784      7.68902      1.25062         0.001239     -0.000263     -0.000843
     -0.31653      8.12436      9.47312        -0.000020     -0.000253     -0.000234
     -0.07781      2.14875      7.29740         0.000092      0.000446     -0.000317
      1.70324      4.60211      9.30791         0.000107     -0.000535     -0.000035
      2.07557     -0.08557      5.40183        -0.000431     -0.000937     -0.000267
      1.51106      3.27166      4.68975        -0.000089     -0.000598     -0.000101
     -0.12669      6.06177      6.31046        -0.000033     -0.000625     -0.000918
     -0.13445      1.05840      2.72505        -0.000083     -0.000174      0.000616
      1.57215      6.41553      2.87641        -0.000074     -0.000930     -0.000176
     -0.15513      4.39471      7.85168         0.000228      0.001502      0.001861
      1.73904      6.67488      5.15764         0.001662      0.000225      0.000293
     -0.11274      1.65081      5.02064        -0.000859     -0.001473     -0.000600
      1.64674      4.13252      2.54280        -0.001590      0.003487      0.001219
     -0.20915      3.10478      1.16749        -0.000199     -0.000926     -0.000388
 -----------------------------------------------------------------------------------
    total drift:                                0.007306     -0.001027     -0.007269
```

Strain 5 reversed is ε₂ = −2%.

```
point 1
DAV:  24    -0.127746660486E+03   -0.63267E-06   -0.15193E-06 32550   0.263E-02
   1 F= -.12774666E+03 E0= -.12774666E+03  d E =0.000000E+00  mag=     1.2875
  in kB       0.20395    14.38262     3.76540     0.83847    -2.04291    -0.12160
  largest force 252.6 meV/Å
point 2
DAV:  17    -0.127759422755E+03   -0.15375E-06   -0.17967E-06 32430   0.505E-02
   1 F= -.12775942E+03 E0= -.12775942E+03  d E =0.000000E+00  mag=     1.2857
  in kB      -1.75113     4.09321     1.78587     0.19684    -1.23904    -0.11652
  largest force 61.6 meV/Å
point 3
DAV:  15    -0.127761501989E+03   -0.67095E-06   -0.35916E-06 43365   0.129E-02
   1 F= -.12776150E+03 E0= -.12776150E+03  d E =0.000000E+00  mag=     1.2964
  in kB       0.07384     4.59553     1.64416    -0.26192    -0.73607     0.12463
  largest force 52.8 meV/Å
point 4
DAV:  14    -0.127763737202E+03   -0.23872E-06   -0.33137E-06 41790   0.155E-02
   1 F= -.12776374E+03 E0= -.12776374E+03  d E =0.000000E+00  mag=     1.2920
  in kB      -0.24668     5.85474     2.58515     0.18725    -1.19113    -0.05085
  largest force 11.0 meV/Å
point 5
DAV:  14    -0.127763685715E+03   -0.54648E-06   -0.38953E-06 34620   0.209E-02
   1 F= -.12776369E+03 E0= -.12776369E+03  d E =0.000000E+00  mag=     1.2927
  in kB      -0.15360     5.88294     2.42867     0.09762    -1.17938     0.06137
  largest force 11.0 meV/Å
point 6
DAV:  14    -0.127763780316E+03   -0.52731E-06   -0.45550E-06 38895   0.372E-02
   1 F= -.12776378E+03 E0= -.12776378E+03  d E =0.000000E+00  mag=     1.2922
  in kB      -0.21331     5.77516     2.52410     0.12033    -1.16675    -0.01611
  largest force 14.1 meV/Å
point 7
DAV:  14    -0.127763694131E+03   -0.26310E-06   -0.12202E-06 30975   0.191E-02
   1 F= -.12776369E+03 E0= -.12776369E+03  d E =0.000000E+00  mag=     1.2926
  in kB      -0.26704     5.52745     2.27707     0.04766    -1.13013     0.09607
  largest force 19.2 meV/Å
point 8
DAV:  14    -0.127763789962E+03   -0.14908E-06   -0.33815E-07 25215   0.110E-02
   1 F= -.12776379E+03 E0= -.12776379E+03  d E =0.000000E+00  mag=     1.2925
  in kB      -0.23636     5.72104     2.44917     0.10633    -1.16265     0.00902
  largest force 14.8 meV/Å
point 9
DAV:  15    -0.127763749679E+03    0.35860E-06   -0.37580E-07 28035   0.125E-02
   1 F= -.12776375E+03 E0= -.12776375E+03  d E =0.000000E+00  mag=     1.2925
  in kB      -0.18366     5.76036     2.43963     0.05695    -1.16991     0.01748
  largest force 6.4 meV/Å
point 10
DAV:  14    -0.127763795576E+03   -0.19962E-07   -0.25046E-07 28530   0.888E-03
   1 F= -.12776380E+03 E0= -.12776380E+03  d E =0.000000E+00  mag=     1.2925
  in kB      -0.31764     5.63290     2.33783     0.08763    -1.15916    -0.00351
  largest force 5.5 meV/Å
point 11
DAV:  15    -0.127763723597E+03   -0.23291E-06   -0.38214E-07 28320   0.188E-02
   1 F= -.12776372E+03 E0= -.12776372E+03  d E =0.000000E+00  mag=     1.2922
  in kB      -0.19817     5.81561     2.50898     0.15745    -1.17028     0.02137
  largest force 15.4 meV/Å
point 12
DAV:  14    -0.127763789455E+03   -0.29331E-06   -0.31657E-06 39795   0.283E-02
   1 F= -.12776379E+03 E0= -.12776379E+03  d E =0.000000E+00  mag=     1.2924
  in kB      -0.18025     5.78285     2.46523     0.12105    -1.16128     0.03670
  largest force 10.9 meV/Å
point 13
DAV:  14    -0.127763729898E+03   -0.45642E-07   -0.11308E-07 28110   0.102E-02
   1 F= -.12776373E+03 E0= -.12776373E+03  d E =0.000000E+00  mag=     1.2923
  in kB      -0.25025     5.81713     2.40463     0.17912    -1.17282     0.06445
  largest force 5.4 meV/Å
point 14
DAV:  14    -0.127763764460E+03   -0.90018E-07   -0.20912E-07 24495   0.103E-02
   1 F= -.12776376E+03 E0= -.12776376E+03  d E =0.000000E+00  mag=     1.2923
  in kB      -0.21951     5.81614     2.41694     0.15009    -1.16444     0.02860
  largest force 8.5 meV/Å
point 15
DAV:  14    -0.127763784128E+03    0.31359E-08   -0.19698E-07 23085   0.118E-02
   1 F= -.12776378E+03 E0= -.12776378E+03  d E =0.000000E+00  mag=     1.2924
  in kB      -0.20283     5.78293     2.44648     0.12377    -1.16260     0.05229
  largest force 8.8 meV/Å
point 16
DAV:  14    -0.127763733818E+03   -0.48996E-07   -0.89553E-08 27855   0.811E-03
   1 F= -.12776373E+03 E0= -.12776373E+03  d E =0.000000E+00  mag=     1.2927
  in kB      -0.35614     5.42241     2.40080     0.00236    -1.18118     0.06430
  largest force 16.8 meV/Å
point 17
DAV:  14    -0.127763792549E+03   -0.50081E-06   -0.17941E-07 24960   0.137E-02
   1 F= -.12776379E+03 E0= -.12776379E+03  d E =0.000000E+00  mag=     1.2925
  in kB      -0.18669     5.74090     2.49704     0.08430    -1.17889     0.02536
  largest force 10.3 meV/Å
point 18
DAV:  14    -0.127763793533E+03   -0.16734E-06   -0.16643E-07 24675   0.113E-02
   1 F= -.12776379E+03 E0= -.12776379E+03  d E =0.000000E+00  mag=     1.2924
  in kB      -0.19434     5.79625     2.49014     0.07796    -1.17261     0.01725
  largest force 5.4 meV/Å
point 19
DAV:  14    -0.127763793744E+03    0.88803E-08   -0.19743E-08 21600   0.311E-03
   1 F= -.12776379E+03 E0= -.12776379E+03  d E =0.000000E+00  mag=     1.2924
  in kB      -0.24138     5.75383     2.44898     0.07668    -1.17132     0.01751
  largest force 4.4 meV/Å
```

The last point's cell, positions and forces are:

```
  volume of cell :      318.84
      direct lattice vectors                 reciprocal lattice vectors
     3.708265300 -0.004962800  0.002602100     0.269644045  0.008923258  0.050969927
    -0.290346600  8.819105200 -0.007944200     0.000146417  0.113401876  0.007623672
    -1.821235700 -0.653054000  9.749135700    -0.000071850  0.000090025  0.102565803

 POSITION                                       TOTAL-FORCE (eV/Angst)
 -----------------------------------------------------------------------------------
      1.81786      0.18971      8.09634        -0.000452      0.000444     -0.000092
     -0.32999      7.39176      1.24990         0.000073      0.000380     -0.000085
     -0.31401      7.79649      9.47327        -0.000290     -0.001098     -0.001375
     -0.06221      2.07056      7.31321        -0.000454      0.001251      0.000305
      1.69520      4.46390      9.32585        -0.002380      0.000287     -0.000459
      2.04377     -0.07514      5.40284         0.001337     -0.002275      0.000309
      1.52713      3.19614      4.68541        -0.001366      0.000206      0.000908
     -0.14414      5.87869      6.32886         0.002754      0.001467     -0.000969
     -0.10788      0.94065      2.74573         0.000019      0.000474      0.000565
      1.55432      6.21195      2.85447        -0.000925      0.000471     -0.001707
     -0.16706      4.28545      7.90983         0.001622     -0.000643      0.001349
      1.72417      6.33060      5.12273        -0.003057     -0.002763      0.001462
     -0.09313      1.58603      5.03841         0.000062      0.001192     -0.000463
      1.65741      3.94941      2.50192         0.000240     -0.000657     -0.001065
     -0.20158      2.93057      1.14619         0.002817      0.001263      0.001316
 -----------------------------------------------------------------------------------
    total drift:                                0.007630      0.003281      0.013659
```

Strain 6 is ε₃ = 2%.

```
point 1
DAV:  19    -0.127765069842E+03   -0.55425E-06   -0.35974E-06 40470   0.196E-02
   1 F= -.12776507E+03 E0= -.12776507E+03  d E =0.000000E+00  mag=     1.2947
  in kB      -9.06801   -10.36582   -14.45258    -0.17064     1.89917     0.20628
  largest force 2.8 meV/Å
point 2
DAV:   8    -0.127765078408E+03    0.25875E-06   -0.52079E-06 46335   0.387E-02
   1 F= -.12776508E+03 E0= -.12776508E+03  d E =0.000000E+00  mag=     1.2947
  in kB      -8.85367   -10.16663   -14.15210    -0.13769     1.91244     0.14142
  largest force 33.5 meV/Å
point 3
DAV:   8    -0.127765074719E+03   -0.41534E-06   -0.67893E-06 39855   0.405E-02
   1 F= -.12776507E+03 E0= -.12776507E+03  d E =0.000000E+00  mag=     1.2949
  in kB      -8.94420   -10.28462   -14.35182    -0.17548     1.89755     0.15049
  largest force 35.4 meV/Å
point 4
DAV:  11    -0.127764997165E+03   -0.49751E-06   -0.57354E-06 50580   0.199E-02
   1 F= -.12776500E+03 E0= -.12776500E+03  d E =0.000000E+00  mag=     1.2944
  in kB      -9.26788   -10.65908   -14.64184    -0.18290     1.88318     0.19092
  largest force 16.8 meV/Å
point 5
DAV:  15    -0.127765081558E+03   -0.45200E-06   -0.28217E-06 32880   0.168E-02
   1 F= -.12776508E+03 E0= -.12776508E+03  d E =0.000000E+00  mag=     1.2949
  in kB      -8.80551   -10.15388   -14.17079    -0.17865     1.91439     0.13716
  largest force 4.0 meV/Å
point 6
DAV:  14    -0.127765038648E+03   -0.17135E-06   -0.82179E-07 27300   0.158E-02
   1 F= -.12776504E+03 E0= -.12776504E+03  d E =0.000000E+00  mag=     1.2947
  in kB      -8.96573   -10.31151   -14.37438    -0.18687     1.89354     0.19090
  largest force 7.3 meV/Å
point 7
DAV:  14    -0.127765072209E+03   -0.79875E-07   -0.18968E-07 28620   0.205E-02
   1 F= -.12776507E+03 E0= -.12776507E+03  d E =0.000000E+00  mag=     1.2949
  in kB      -8.92707   -10.27107   -14.32985    -0.18505     1.90307     0.17962
  largest force 4.7 meV/Å
point 8
DAV:  14    -0.127765068337E+03    0.22909E-06   -0.14101E-07 24345   0.205E-02
   1 F= -.12776507E+03 E0= -.12776507E+03  d E =0.000000E+00  mag=     1.2948
  in kB      -8.75284   -10.11276   -14.09410    -0.16376     1.92527     0.15079
  largest force 5.0 meV/Å
point 9
DAV:  14    -0.127765080805E+03   -0.33753E-07   -0.38541E-07 26790   0.116E-02
   1 F= -.12776508E+03 E0= -.12776508E+03  d E =0.000000E+00  mag=     1.2949
  in kB      -8.78900   -10.11413   -14.19704    -0.17322     1.90292     0.17139
  largest force 5.8 meV/Å
point 10
DAV:  15    -0.127764360587E+03   -0.14450E-06   -0.39989E-07 29130   0.234E-02
   1 F= -.12776436E+03 E0= -.12776436E+03  d E =0.000000E+00  mag=     1.2956
  in kB      -8.89771    -9.81526   -14.55323    -0.30305     1.82673     0.38729
  largest force 23.5 meV/Å
point 11
DAV:  14    -0.127765049953E+03    0.27436E-06   -0.17269E-06 36945   0.290E-02
   1 F= -.12776505E+03 E0= -.12776505E+03  d E =0.000000E+00  mag=     1.2948
  in kB      -8.90129   -10.16310   -14.18574    -0.21356     1.93348     0.21626
  largest force 4.9 meV/Å
point 12
DAV:  14    -0.127765047531E+03    0.36584E-07   -0.14231E-07 26745   0.808E-03
   1 F= -.12776505E+03 E0= -.12776505E+03  d E =0.000000E+00  mag=     1.2948
  in kB      -8.87063   -10.12978   -14.23104    -0.19508     1.90818     0.21595
  largest force 5.1 meV/Å
```

The last point's cell, positions and forces are:

```
  volume of cell :      331.85
      direct lattice vectors                 reciprocal lattice vectors
     3.708265300 -0.005064100  0.002654100     0.269644046  0.008744793  0.049970516
    -0.290346600  8.999086900 -0.008103100     0.000146418  0.111133839  0.007474188
    -1.821235700 -0.666381600  9.944118400    -0.000071849  0.000088225  0.100554710

 POSITION                                       TOTAL-FORCE (eV/Angst)
 -----------------------------------------------------------------------------------
      1.82413      0.20970      8.25406         0.001615      0.001029      0.000709
     -0.31657      7.54492      1.26928         0.001351     -0.004317      0.002383
     -0.30503      7.96698      9.66202        -0.000056      0.001063      0.000088
     -0.06354      2.11871      7.41274        -0.000740      0.000631     -0.001241
      1.69933      4.51551      9.50494         0.001563      0.000113     -0.000011
      2.06374     -0.08021      5.51163        -0.000197      0.000620      0.001043
      1.50761      3.22959      4.75521        -0.000495     -0.000229      0.000548
     -0.13540      5.94820      6.43979         0.000209      0.001129     -0.000986
     -0.14452      1.00669      2.80261         0.000094     -0.000077      0.001048
      1.58091      6.32715      2.95133        -0.000674      0.000423      0.000029
     -0.15985      4.34392      8.05107         0.001700      0.001794     -0.002606
      1.73097      6.48898      5.24270        -0.003573     -0.001281      0.000148
     -0.11127      1.62200      5.12506        -0.000501      0.001439     -0.000043
      1.64184      4.05388      2.58293         0.000256     -0.002977     -0.001226
     -0.21248      3.01703      1.21350        -0.000549      0.000640      0.000117
 -----------------------------------------------------------------------------------
    total drift:                               -0.001334     -0.001681      0.004881
```

Strain 6 reversed is ε₃ = −2%.

```
point 1
DAV:  28    -0.127747100608E+03   -0.32874E-06   -0.10319E-06 32850   0.139E-02
   1 F= -.12774710E+03 E0= -.12774710E+03  d E =0.000000E+00  mag=     1.2970
  in kB       2.38203     3.95944    14.59760     0.77239    -2.71217    -0.35814
  largest force 222.2 meV/Å
point 2
DAV:  15    -0.127759119419E+03   -0.73253E-06   -0.13648E-06 32055   0.359E-02
   1 F= -.12775912E+03 E0= -.12775912E+03  d E =0.000000E+00  mag=     1.2970
  in kB       0.93557     2.81260     5.75307    -0.08968    -2.03047     0.03530
  largest force 53.9 meV/Å
point 3
DAV:  18    -0.127758455471E+03    0.33972E-06   -0.32894E-06 37125   0.575E-02
   1 F= -.12775846E+03 E0= -.12775846E+03  d E =0.000000E+00  mag=     1.2930
  in kB       0.86240     1.04031     6.06233     0.32918    -2.14563    -0.17028
  largest force 47.0 meV/Å
point 4
DAV:  15    -0.127760874721E+03    0.49047E-06   -0.18186E-07 29790   0.126E-02
   1 F= -.12776087E+03 E0= -.12776087E+03  d E =0.000000E+00  mag=     1.2967
  in kB       1.30528     2.47242     6.86698     0.08429    -1.94681    -0.04803
  largest force 12.8 meV/Å
point 5
DAV:  14    -0.127761050225E+03   -0.17375E-07   -0.28351E-06 46035   0.178E-02
   1 F= -.12776105E+03 E0= -.12776105E+03  d E =0.000000E+00  mag=     1.2944
  in kB       1.06673     2.32409     6.95110     0.23949    -2.13006    -0.12423
  largest force 11.8 meV/Å
point 6
DAV:  15    -0.127761174434E+03   -0.62311E-07   -0.34186E-07 28410   0.127E-02
   1 F= -.12776117E+03 E0= -.12776117E+03  d E =0.000000E+00  mag=     1.2951
  in kB       1.18701     2.47270     6.84049     0.20973    -2.09198    -0.07979
  largest force 6.0 meV/Å
point 7
DAV:  15    -0.127761162684E+03   -0.29146E-06   -0.27431E-07 27450   0.272E-02
   1 F= -.12776116E+03 E0= -.12776116E+03  d E =0.000000E+00  mag=     1.2956
  in kB       0.81830     1.94124     6.45961     0.15672    -2.07562    -0.07995
  largest force 15.8 meV/Å
point 8
DAV:  14    -0.127761183211E+03   -0.11894E-06   -0.17403E-07 25875   0.230E-02
   1 F= -.12776118E+03 E0= -.12776118E+03  d E =0.000000E+00  mag=     1.2953
  in kB       1.19170     2.39928     6.90884     0.16787    -2.06104    -0.07628
  largest force 4.6 meV/Å
point 9
DAV:  14    -0.127761179914E+03    0.62246E-08   -0.21120E-07 27495   0.236E-02
   1 F= -.12776118E+03 E0= -.12776118E+03  d E =0.000000E+00  mag=     1.2949
  in kB       1.13211     2.40435     6.87245     0.22601    -2.08299    -0.10787
  largest force 4.8 meV/Å
point 10
DAV:  14    -0.127761179494E+03    0.88501E-07   -0.28711E-08 23685   0.470E-03
   1 F= -.12776118E+03 E0= -.12776118E+03  d E =0.000000E+00  mag=     1.2949
  in kB       1.15555     2.41739     6.88734     0.22914    -2.08864    -0.10365
  largest force 4.5 meV/Å
```

The last point's cell, positions and forces are:

```
  volume of cell :      318.84
      direct lattice vectors                 reciprocal lattice vectors
     3.708265300 -0.005064100  0.002550100     0.269644044  0.008744792  0.052010129
    -0.290346600  8.999086900 -0.007785300     0.000146418  0.111133839  0.007779256
    -1.821235700 -0.666381600  9.554153000    -0.000071851  0.000088224  0.104658983

 POSITION                                       TOTAL-FORCE (eV/Angst)
 -----------------------------------------------------------------------------------
      1.79490      0.21550      7.96168        -0.001301      0.000396      0.000549
     -0.34588      7.54283      1.22804        -0.001363      0.000445      0.000108
     -0.33292      7.94941      9.27436         0.000007     -0.002394     -0.000541
     -0.07998      2.09857      7.19914         0.000972      0.000105      0.000488
      1.69749      4.55448      9.13065        -0.000218      0.001444      0.000281
      2.05704     -0.08141      5.29108        -0.001260      0.001186      0.000785
      1.53263      3.23385      4.62403         0.001699     -0.002369     -0.000309
     -0.12413      5.98227      6.19479        -0.000347     -0.000841     -0.001058
     -0.09278      0.99061      2.66499        -0.000579      0.000161     -0.000406
      1.54275      6.30323      2.77985        -0.000304      0.000891     -0.000254
     -0.16609      4.33044      7.71337         0.001199      0.000436     -0.000189
      1.74459      6.52362      5.03702         0.003124     -0.002725      0.001710
     -0.09463      1.61396      4.93499        -0.001204      0.003385     -0.000152
      1.66339      4.03350      2.46969         0.000219     -0.000120     -0.001273
     -0.19648      3.02219      1.10739        -0.000644      0.000001      0.000261
 -----------------------------------------------------------------------------------
    total drift:                               -0.006100      0.000032      0.000371
```

### From the stresses to their changes

With a finite basis, VASP's normal stresses carry an offset, which its energies don't, and which falls as one over the volume. It can be read from any strain that changes the volume, provided that both its cells settled and stayed in the same state. Between the two signs, Simpson's rule gives the work per volume as (σ₊ + 4σ₀ + σ₋)·ε/3, and the excess of that over the rise in energy per volume, divided by the change in relative volume, is the offset.

| strain | work (MPa) | rise in energy (MPa) | change in relative volume | offset (GPa) |
| --- | --- | --- | --- | --- |
| 4 | 16.42 | -1.61 | 0.040 | 0.451 |
| 5 | 16.52 | -1.32 | 0.040 | 0.446 |
| 6 | 16.16 | -1.90 | 0.040 | 0.452 |

Their median, 0.451 GPa, times the unstrained volume over the cell's own, is taken off every normal stress from here on. The values span 0.005 GPa. That leaves the unstrained cell with a stress of -0.021 -0.022 -0.028 0.007 0.004 -0.004 GPa.

Strain 1. Less the offset, the relaxed stress is -0.232 -0.192 -0.335 0.560 0.043 -0.024 GPa, and the opposite strain's 0.145 0.126 0.257 -0.582 -0.044 0.022. Half their difference is -0.188 -0.159 -0.296 0.571 0.043 -0.023 GPa. From the first points, with the atoms clamped, it is -0.045 -0.299 -0.403 1.002 0.073 0.001 GPa. The atoms relaxed away from where the strain put them. Taking half the difference between the two signs, the root mean square and the largest shift of each element are, in mÅ: Na 21.2 and 28.0; Cl 24.1 and 40.1; Cu 21.9 and 27.4; Te 13.6 and 13.6.

Strain 2. Less the offset, the relaxed stress is -0.067 -0.021 -0.050 0.052 0.333 -0.139 GPa, and the opposite strain's 0.014 -0.005 -0.008 -0.035 -0.334 0.139. Half their difference is -0.041 -0.008 -0.021 0.043 0.334 -0.139 GPa. From the first points, with the atoms clamped, it is -0.029 -0.002 -0.036 0.072 0.811 -0.096 GPa. The atoms relaxed away from where the strain put them. Taking half the difference between the two signs, the root mean square and the largest shift of each element are, in mÅ: Na 37.0 and 48.3; Cl 44.0 and 82.7; Cu 19.8 and 27.2; Te 24.9 and 24.9.

Strain 3. Less the offset, the relaxed stress is 0.012 -0.010 -0.018 -0.017 -0.133 0.297 GPa, and the opposite strain's -0.066 -0.053 -0.074 0.029 0.150 -0.312. Half their difference is 0.039 0.021 0.028 -0.023 -0.142 0.304 GPa. From the first points, with the atoms clamped, it is 0.116 0.104 0.092 0.001 -0.096 0.571 GPa. The atoms relaxed away from where the strain put them. Taking half the difference between the two signs, the root mean square and the largest shift of each element are, in mÅ: Na 15.7 and 17.7; Cl 26.1 and 41.5; Cu 10.8 and 17.6; Te 16.0 and 16.0.

Strain 4. Less the offset, the relaxed stress is 0.991 0.332 0.458 -0.115 -0.037 0.028 GPa, and the opposite strain's -1.149 -0.402 -0.567 0.143 0.021 -0.030. Half their difference is 1.070 0.367 0.513 -0.129 -0.029 0.029 GPa. From the first points, with the atoms clamped, it is 1.525 0.462 0.629 -0.021 -0.028 0.084 GPa. The atoms relaxed away from where the strain put them. Taking half the difference between the two signs, the root mean square and the largest shift of each element are, in mÅ: Na 27.0 and 37.3; Cl 24.4 and 49.4; Cu 13.2 and 18.7; Te 19.6 and 19.6.

Strain 5. Less the offset, the relaxed stress is 0.321 0.897 0.575 -0.107 -0.010 0.015 GPa, and the opposite strain's -0.436 -1.035 -0.705 0.117 -0.002 -0.008. Half their difference is 0.379 0.966 0.640 -0.112 -0.004 0.011 GPa. From the first points, with the atoms clamped, it is 0.451 1.752 0.772 -0.189 -0.007 0.076 GPa. The atoms relaxed away from where the strain put them. Taking half the difference between the two signs, the root mean square and the largest shift of each element are, in mÅ: Na 16.3 and 22.8; Cl 25.8 and 42.4; Cu 34.6 and 46.1; Te 29.0 and 29.0.

Strain 6. Less the offset, the relaxed stress is 0.445 0.571 0.981 -0.191 -0.022 0.020 GPa, and the opposite strain's -0.576 -0.702 -1.149 0.209 0.010 -0.023. Half their difference is 0.510 0.636 1.065 -0.200 -0.016 0.021 GPa. From the first points, with the atoms clamped, it is 0.582 0.725 1.462 -0.231 -0.028 0.047 GPa. The atoms relaxed away from where the strain put them. Taking half the difference between the two signs, the root mean square and the largest shift of each element are, in mÅ: Na 18.9 and 21.9; Cl 27.3 and 41.4; Cu 15.0 and 18.6; Te 31.1 and 31.1.

### Checks

The energies give a second estimate of each strain's stiffness, ε·Cε/|ε|², which owes nothing to the stresses. It can be much noisier, since the number of plane waves changes in steps with the cell, and so is only a check against gross errors. The sag is the work done on a cell, by the trapezoid rule, less its rise in energy, as a mean over the two signs. It is near zero if the response is linear, and large if the atoms or electrons fell into another state.

| strain | stiffness from the stresses (GPa) | from the energies (GPa) | mean sag (meV/atom) | largest shift of an atom (mÅ) | largest stress that the fit misses (GPa) |
| --- | --- | --- | --- | --- | --- |
| 1 | 19.0 | 19.3 | -0.014 | 43.4 | 0.003 |
| 2 | 11.1 | 11.3 | -0.009 | 86.5 | 0.001 |
| 3 | 10.1 | 10.2 | -0.005 | 44.0 | 0.001 |
| 4 | 53.5 | 54.3 | -0.021 | 53.7 | 0.006 |
| 5 | 48.3 | 48.3 | 0.000 | 48.9 | 0.006 |
| 6 | 53.2 | 53.3 | -0.001 | 43.3 | 0.002 |

To test the k-mesh, strain 1's relaxed cells were calculated again on a 16×7×6 mesh, without relaxing further. Less the offset, the stress came out, in GPa, as:

```
strain 1          -0.1995 -0.1933 -0.3381 0.5603 0.0417 -0.0238
strain 1 reversed 0.1819 0.1281 0.2562 -0.5841 -0.0443 0.0234
```

Divided by the strain's smallest component, 3%, the change in half their difference moves a constant by at most 0.08 GPa.

To test the strain's size, strain 3 was repeated at half of it.

For ε₆ = 1.5%, the points were:

```
point 1
DAV:  28    -0.127780707825E+03   -0.24364E-06   -0.15183E-06 32235   0.192E-02
   1 F= -.12778071E+03 E0= -.12778071E+03  d E =0.000000E+00  mag=     1.2954
  in kB      -4.82035    -4.74424    -4.60263    -2.77790    -0.07036     0.43067
  largest force 64.6 meV/Å
point 2
DAV:  15    -0.127782382314E+03   -0.71868E-06   -0.21013E-06 32655   0.367E-02
   1 F= -.12778238E+03 E0= -.12778238E+03  d E =0.000000E+00  mag=     1.2943
  in kB      -4.23190    -4.33831    -4.17538    -1.10242     0.10977     0.66169
  largest force 33.9 meV/Å
point 3
DAV:  12    -0.127782489689E+03    0.21544E-06   -0.43494E-07 29265   0.253E-02
   1 F= -.12778249E+03 E0= -.12778249E+03  d E =0.000000E+00  mag=     1.2950
  in kB      -4.54426    -4.26690    -4.61502    -1.44886     0.09426     0.73453
  largest force 10.5 meV/Å
point 4
DAV:  11    -0.127782431431E+03   -0.43382E-06   -0.42736E-06 45270   0.371E-02
   1 F= -.12778243E+03 E0= -.12778243E+03  d E =0.000000E+00  mag=     1.2944
  in kB      -4.63725    -4.41769    -4.45525    -1.58656     0.02362     0.63179
  largest force 17.7 meV/Å
point 5
DAV:  15    -0.127782588223E+03   -0.58308E-06   -0.45049E-07 29460   0.138E-02
   1 F= -.12778259E+03 E0= -.12778259E+03  d E =0.000000E+00  mag=     1.2950
  in kB      -4.47610    -4.21172    -4.46859    -1.49143     0.06754     0.66735
  largest force 13.2 meV/Å
point 6
DAV:  14    -0.127782636537E+03    0.47553E-06   -0.14170E-07 27075   0.179E-02
   1 F= -.12778264E+03 E0= -.12778264E+03  d E =0.000000E+00  mag=     1.2948
  in kB      -4.49060    -4.33499    -4.36610    -1.55221     0.05962     0.60299
  largest force 10.5 meV/Å
point 7
DAV:  14    -0.127782673611E+03    0.21009E-07   -0.19974E-07 27720   0.170E-02
   1 F= -.12778267E+03 E0= -.12778267E+03  d E =0.000000E+00  mag=     1.2944
  in kB      -4.53507    -4.38290    -4.37796    -1.54165     0.02701     0.60758
  largest force 9.4 meV/Å
point 8
DAV:  14    -0.127782704925E+03   -0.16621E-06   -0.32418E-07 27060   0.145E-02
   1 F= -.12778270E+03 E0= -.12778270E+03  d E =0.000000E+00  mag=     1.2944
  in kB      -4.45739    -4.25668    -4.34863    -1.48667     0.00590     0.64173
  largest force 10.6 meV/Å
point 9
DAV:  15    -0.127782722059E+03   -0.38943E-06   -0.13448E-06 36855   0.208E-02
   1 F= -.12778272E+03 E0= -.12778272E+03  d E =0.000000E+00  mag=     1.2950
  in kB      -4.46133    -4.25269    -4.38696    -1.45104     0.03605     0.70899
  largest force 9.9 meV/Å
point 10
DAV:  14    -0.127782745561E+03   -0.28325E-07   -0.47594E-07 28395   0.145E-02
   1 F= -.12778275E+03 E0= -.12778275E+03  d E =0.000000E+00  mag=     1.2946
  in kB      -4.33049    -4.23567    -4.20633    -1.48530     0.03363     0.70981
  largest force 5.8 meV/Å
point 11
DAV:  14    -0.127782750068E+03    0.53809E-06   -0.42384E-07 26220   0.139E-02
   1 F= -.12778275E+03 E0= -.12778275E+03  d E =0.000000E+00  mag=     1.2947
  in kB      -4.43759    -4.34331    -4.35477    -1.50895     0.04088     0.68135
  largest force 6.1 meV/Å
point 12
DAV:  14    -0.127782758003E+03    0.15563E-07   -0.17976E-07 26505   0.823E-03
   1 F= -.12778276E+03 E0= -.12778276E+03  d E =0.000000E+00  mag=     1.2947
  in kB      -4.49898    -4.40668    -4.38586    -1.51223     0.03092     0.67419
  largest force 3.4 meV/Å
point 13
DAV:  15    -0.127781480276E+03   -0.34510E-06   -0.16569E-06 34605   0.229E-02
   1 F= -.12778148E+03 E0= -.12778148E+03  d E =0.000000E+00  mag=     1.2947
  in kB      -4.64355    -4.49570    -4.11221    -1.48114    -0.15470     0.51570
  largest force 35.5 meV/Å
point 14
DAV:  16    -0.127782747928E+03    0.27672E-06   -0.37427E-06 44970   0.426E-02
   1 F= -.12778275E+03 E0= -.12778275E+03  d E =0.000000E+00  mag=     1.2946
  in kB      -4.57320    -4.46925    -4.38777    -1.50064     0.02068     0.69917
  largest force 6.5 meV/Å
point 15
DAV:  14    -0.127782746708E+03    0.83073E-07   -0.32309E-07 26925   0.108E-02
   1 F= -.12778275E+03 E0= -.12778275E+03  d E =0.000000E+00  mag=     1.2946
  in kB      -4.43563    -4.34655    -4.30079    -1.48039     0.02366     0.64906
  largest force 4.0 meV/Å
point 16
DAV:  14    -0.127782416691E+03    0.70292E-06   -0.42625E-06 37650   0.318E-02
   1 F= -.12778242E+03 E0= -.12778242E+03  d E =0.000000E+00  mag=     1.2939
  in kB      -4.50418    -4.42471    -4.43951    -1.35257     0.09791     0.52415
  largest force 19.1 meV/Å
point 17
DAV:  15    -0.127782739595E+03    0.12809E-07   -0.42313E-07 29310   0.149E-02
   1 F= -.12778274E+03 E0= -.12778274E+03  d E =0.000000E+00  mag=     1.2944
  in kB      -4.50833    -4.42782    -4.43223    -1.47653     0.03941     0.63791
  largest force 5.8 meV/Å
point 18
DAV:  14    -0.127782664579E+03    0.20134E-06   -0.42015E-07 27105   0.292E-02
   1 F= -.12778266E+03 E0= -.12778266E+03  d E =0.000000E+00  mag=     1.2944
  in kB      -4.54051    -4.42810    -4.52787    -1.48225     0.08541     0.61321
  largest force 22.3 meV/Å
point 19
DAV:  28    -0.127782664719E+03   -0.32873E-06   -0.10967E-06 31965   0.174E-02
   1 F= -.12778266E+03 E0= -.12778266E+03  d E =0.000000E+00  mag=     1.2944
  in kB      -4.45598    -4.34300    -4.38939    -1.49092     0.09353     0.62370
  largest force 12.5 meV/Å
point 20
DAV:  12    -0.127782737936E+03   -0.26305E-06   -0.46001E-07 29475   0.178E-02
   1 F= -.12778274E+03 E0= -.12778274E+03  d E =0.000000E+00  mag=     1.2949
  in kB      -4.48587    -4.36015    -4.41549    -1.48317     0.02335     0.71774
  largest force 9.4 meV/Å
point 21
DAV:  15    -0.127782294866E+03    0.63552E-07   -0.24010E-07 28860   0.140E-02
   1 F= -.12778229E+03 E0= -.12778229E+03  d E =0.000000E+00  mag=     1.2943
  in kB      -4.53855    -4.56514    -4.19154    -1.48463    -0.10063     0.79033
  largest force 28.1 meV/Å
point 22
DAV:  15    -0.127782730868E+03   -0.10727E-06   -0.32193E-07 29040   0.207E-02
   1 F= -.12778273E+03 E0= -.12778273E+03  d E =0.000000E+00  mag=     1.2946
  in kB      -4.51231    -4.44098    -4.36606    -1.49861     0.01264     0.70986
  largest force 3.1 meV/Å
point 23
DAV:  14    -0.127782643664E+03   -0.70118E-07   -0.27495E-06 33510   0.203E-02
   1 F= -.12778264E+03 E0= -.12778264E+03  d E =0.000000E+00  mag=     1.2944
  in kB      -4.52237    -4.55867    -4.34809    -1.46333     0.00688     0.68312
  largest force 9.9 meV/Å
point 24
DAV:  15    -0.127782715243E+03    0.14683E-06   -0.37340E-07 28500   0.123E-02
   1 F= -.12778272E+03 E0= -.12778272E+03  d E =0.000000E+00  mag=     1.2946
  in kB      -4.36682    -4.32332    -4.25851    -1.49547     0.01673     0.70560
  largest force 8.0 meV/Å
point 25
DAV:  14    -0.127782660008E+03   -0.15581E-06   -0.16396E-07 26400   0.147E-02
   1 F= -.12778266E+03 E0= -.12778266E+03  d E =0.000000E+00  mag=     1.2947
  in kB      -4.72107    -4.80807    -4.62775    -1.48199     0.04886     0.69774
  largest force 6.2 meV/Å
point 26
DAV:  14    -0.127782689291E+03    0.12025E-06   -0.31767E-07 25215   0.137E-02
   1 F= -.12778269E+03 E0= -.12778269E+03  d E =0.000000E+00  mag=     1.2947
  in kB      -4.33866    -4.38733    -4.24088    -1.48676     0.03831     0.71330
  largest force 16.2 meV/Å
point 27
DAV:  14    -0.127782719625E+03   -0.25095E-07   -0.16519E-07 25860   0.895E-03
   1 F= -.12778272E+03 E0= -.12778272E+03  d E =0.000000E+00  mag=     1.2946
  in kB      -4.36203    -4.40473    -4.25649    -1.48793     0.04029     0.72209
  largest force 14.3 meV/Å
point 28
DAV:  14    -0.127782720626E+03    0.57416E-06   -0.15205E-06 33075   0.297E-02
   1 F= -.12778272E+03 E0= -.12778272E+03  d E =0.000000E+00  mag=     1.2945
  in kB      -4.37650    -4.42859    -4.23599    -1.48606     0.04573     0.70645
  largest force 15.9 meV/Å
point 29
DAV:  14    -0.127782694327E+03    0.12908E-06   -0.87777E-08 26040   0.130E-02
   1 F= -.12778269E+03 E0= -.12778269E+03  d E =0.000000E+00  mag=     1.2943
  in kB      -4.46221    -4.35964    -4.29869    -1.46524     0.01044     0.65619
  largest force 5.7 meV/Å
point 30
DAV:  14    -0.127782707406E+03   -0.22948E-06   -0.13554E-06 32370   0.186E-02
   1 F= -.12778271E+03 E0= -.12778271E+03  d E =0.000000E+00  mag=     1.2943
  in kB      -4.26743    -4.16028    -4.18255    -1.46734     0.02654     0.67370
  largest force 6.8 meV/Å
point 31
DAV:  14    -0.127782491790E+03    0.42379E-06   -0.44516E-06 48780   0.323E-02
   1 F= -.12778249E+03 E0= -.12778249E+03  d E =0.000000E+00  mag=     1.2948
  in kB      -4.53933    -4.51232    -4.53235    -1.46562     0.07745     0.70754
  largest force 14.0 meV/Å
point 32
DAV:  14    -0.127782709269E+03    0.19353E-06   -0.23473E-06 33390   0.213E-02
   1 F= -.12778271E+03 E0= -.12778271E+03  d E =0.000000E+00  mag=     1.2945
  in kB      -4.50495    -4.40792    -4.40611    -1.46832     0.06046     0.68192
  largest force 9.3 meV/Å
point 33
DAV:  14    -0.127782616537E+03    0.14308E-07   -0.18500E-07 28170   0.808E-03
   1 F= -.12778262E+03 E0= -.12778262E+03  d E =0.000000E+00  mag=     1.2946
  in kB      -4.49177    -4.39485    -4.40607    -1.47978     0.07300     0.68421
  largest force 12.2 meV/Å
point 34
DAV:  14    -0.127782701521E+03    0.58521E-07   -0.13649E-07 25875   0.803E-03
   1 F= -.12778270E+03 E0= -.12778270E+03  d E =0.000000E+00  mag=     1.2944
  in kB      -4.52527    -4.40476    -4.39674    -1.46649     0.06119     0.68078
  largest force 15.9 meV/Å
point 35
DAV:  14    -0.127782696928E+03   -0.26212E-07   -0.14532E-07 27405   0.803E-03
   1 F= -.12778270E+03 E0= -.12778270E+03  d E =0.000000E+00  mag=     1.2943
  in kB      -4.57938    -4.47081    -4.43611    -1.46011     0.03395     0.68124
  largest force 12.1 meV/Å
point 36
DAV:  14    -0.127782705454E+03   -0.22939E-06   -0.15740E-06 32325   0.209E-02
   1 F= -.12778271E+03 E0= -.12778271E+03  d E =0.000000E+00  mag=     1.2949
  in kB      -4.48684    -4.52338    -4.45720    -1.45843     0.03172     0.73554
  largest force 9.2 meV/Å
point 37
DAV:  14    -0.127782730757E+03   -0.56665E-06   -0.38122E-06 35415   0.202E-02
   1 F= -.12778273E+03 E0= -.12778273E+03  d E =0.000000E+00  mag=     1.2945
  in kB      -4.49146    -4.41363    -4.34401    -1.50042     0.00924     0.72214
  largest force 11.2 meV/Å
point 38
DAV:  14    -0.127782730400E+03   -0.34495E-07   -0.39852E-08 24030   0.504E-03
   1 F= -.12778273E+03 E0= -.12778273E+03  d E =0.000000E+00  mag=     1.2945
  in kB      -4.45299    -4.37536    -4.31331    -1.49647     0.00765     0.71966
  largest force 7.4 meV/Å
```

For ε₆ = −1.5%, the points were:

```
point 1
DAV:  25    -0.127780080056E+03   -0.63138E-06   -0.92403E-07 29805   0.329E-02
   1 F= -.12778008E+03 E0= -.12778008E+03  d E =0.000000E+00  mag=     1.2944
  in kB      -3.76243    -3.79707    -3.77951     2.91702    -0.04545    -0.52469
  largest force 71.2 meV/Å
point 2
DAV:  16    -0.127781365658E+03   -0.56583E-06   -0.36921E-06 39900   0.876E-02
   1 F= -.12778137E+03 E0= -.12778137E+03  d E =0.000000E+00  mag=     1.2954
  in kB      -4.09522    -3.93162    -4.13175     1.21072    -0.19308    -0.67118
  largest force 29.5 meV/Å
point 3
DAV:  13    -0.127781298891E+03    0.42056E-06   -0.50256E-06 46170   0.959E-02
   1 F= -.12778130E+03 E0= -.12778130E+03  d E =0.000000E+00  mag=     1.2938
  in kB      -4.73409    -5.08769    -4.26805     1.29829    -0.28320    -0.81576
  largest force 29.0 meV/Å
point 4
DAV:  12    -0.127782026893E+03   -0.73189E-06   -0.11401E-06 30885   0.403E-02
   1 F= -.12778203E+03 E0= -.12778203E+03  d E =0.000000E+00  mag=     1.2954
  in kB      -4.11539    -4.07216    -4.21729     1.60746    -0.16353    -0.75515
  largest force 6.1 meV/Å
point 5
DAV:  14    -0.127781980808E+03   -0.31206E-06   -0.21103E-07 27255   0.171E-02
   1 F= -.12778198E+03 E0= -.12778198E+03  d E =0.000000E+00  mag=     1.2952
  in kB      -4.05734    -3.98705    -4.01919     1.57927    -0.16714    -0.77885
  largest force 8.9 meV/Å
point 6
DAV:  14    -0.127782051683E+03   -0.14366E-06   -0.16139E-07 26070   0.132E-02
   1 F= -.12778205E+03 E0= -.12778205E+03  d E =0.000000E+00  mag=     1.2953
  in kB      -4.05480    -4.05032    -4.04731     1.55895    -0.16931    -0.75285
  largest force 11.2 meV/Å
point 7
DAV:  14    -0.127782047047E+03    0.19802E-06   -0.30113E-07 24150   0.104E-02
   1 F= -.12778205E+03 E0= -.12778205E+03  d E =0.000000E+00  mag=     1.2951
  in kB      -4.08806    -4.09207    -3.95448     1.47738    -0.19373    -0.75955
  largest force 9.8 meV/Å
point 8
DAV:  15    -0.127781946695E+03    0.32520E-06   -0.30916E-07 29475   0.135E-02
   1 F= -.12778195E+03 E0= -.12778195E+03  d E =0.000000E+00  mag=     1.2951
  in kB      -4.14184    -4.23267    -3.97550     1.43152    -0.20475    -0.75251
  largest force 15.7 meV/Å
point 9
DAV:  14    -0.127782090884E+03   -0.17581E-06   -0.86899E-07 29580   0.229E-02
   1 F= -.12778209E+03 E0= -.12778209E+03  d E =0.000000E+00  mag=     1.2953
  in kB      -4.04147    -4.15608    -4.00894     1.54141    -0.17514    -0.76764
  largest force 9.9 meV/Å
point 10
DAV:  14    -0.127782071960E+03    0.41244E-06   -0.97840E-08 24960   0.102E-02
   1 F= -.12778207E+03 E0= -.12778207E+03  d E =0.000000E+00  mag=     1.2952
  in kB      -4.01008    -4.22578    -4.01360     1.51892    -0.15368    -0.75336
  largest force 5.4 meV/Å
point 11
DAV:  14    -0.127782070985E+03   -0.80399E-08   -0.35185E-08 22500   0.398E-03
   1 F= -.12778207E+03 E0= -.12778207E+03  d E =0.000000E+00  mag=     1.2952
  in kB      -4.02046    -4.22666    -4.03551     1.52406    -0.15633    -0.75078
  largest force 6.8 meV/Å
```

Less the offset, the relaxed stress is -0.006 -0.013 -0.020 -0.001 -0.072 0.150 GPa, and the opposite strain's -0.049 -0.028 -0.047 0.016 0.075 -0.152. Half their difference is 0.022 0.007 0.014 -0.008 -0.074 0.151 GPa. Doubled, that is 0.043 0.015 0.028 -0.016 -0.147 0.302 GPa, against the whole strain's 0.039 0.021 0.028 -0.023 -0.142 0.304. The difference has a part of 0.0006 GPa that is common to the three normal stresses, and at most 0.0066 GPa besides. The first is read as noise in the pressure, which any strain would have, and over a normal strain of 2% it is 0.03 GPa in a constant. The second holds noise as well as any curvature, and over the whole strain's smallest component, 3%, it is 0.22 GPa.

### The tensor

A least-squares fit of a tensor with the crystal's symmetry to all these stresses has 15 to spare. It leaves at most 0.30 GPa unexplained in a constant, and a standard deviation of 0.15 GPa. With the atoms relaxed it is, in GPa:

```
    53.5     18.6     25.6     -6.3     -1.4      1.3
    18.6     48.3     31.9     -5.4     -0.2      0.7
    25.6     31.9     53.2     -9.9     -0.7      1.0
    -6.3     -5.4     -9.9     19.0      1.4     -0.8
    -1.4     -0.2     -0.7      1.4     11.1     -4.7
     1.3      0.7      1.0     -0.8     -4.7     10.1
```

With the atoms clamped it is:

```
    76.3     22.8     30.3     -1.4     -1.1      4.0
    22.8     87.6     37.4     -9.8     -0.1      3.6
    30.3     37.4     73.1    -12.8     -1.3      2.8
    -1.4     -9.8    -12.8     33.4      2.4      0.0
    -1.1     -0.1     -1.3      2.4     27.0     -3.2
     4.0      3.6      2.8      0.0     -3.2     19.0
```

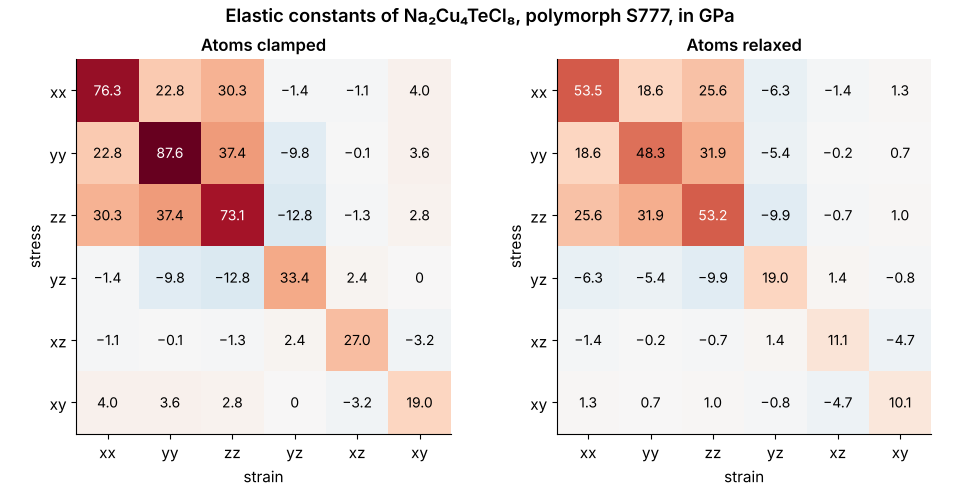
The elastic constants of polymorph S777 in GPa, with the atoms carried along by the strain (left) and after they relax (right). The atoms' own relaxation lowers the six diagonal constants by 27 to 59%.

The error bar of a constant is taken as the root of the summed squares of the fit's scatter, the change with the mesh and the change with the size of the strain, which is √(0.15² + 0.08² + 0.22²) = 0.28 GPa. A constant with an index of 1, 2 or 3 also has the noise in the pressure, which makes √(0.28² + 0.03²) = 0.28 GPa. It covers those alone, as far as the runs here test them. It leaves out the cutoff, the Fourier grids, the limit on forces, the stress left in the unstrained cell, the functional's error and the effect of temperature.

A crystal is mechanically stable if every strain costs energy, which needs all six eigenvalues to be positive in Kelvin's form, where each shear's row and column is multiplied by √2. They are 11.8, 17.3, 29.1, 34.2, 35.5 and 107.7 GPa. It is mechanically stable, since the tensor's least eigenvalue is 11.8 GPa, for a strain in the proportions ε₄ = −0.06, ε₅ = 0.91, ε₆ = 1. This tests uniform strains only. The atoms relax within each strained cell's own size and symmetry, so an unstable vibration need not show.

In 2 of the 15 cells the relaxation stopped above the limit on forces, at up to 10 meV/Å.

### A polycrystal's moduli

The compliance is the tensor's inverse. In 1/TPa it is:

```
   24.64    -2.84    -9.68     2.19     1.54    -1.28
   -2.84    34.61   -19.63    -1.31    -0.93    -0.56
   -9.68   -19.63    37.17    10.61    -0.81    -0.53
    2.19    -1.31    10.61    58.92    -6.60     0.20
    1.54    -0.93    -0.81    -6.60   112.46    51.30
   -1.28    -0.56    -0.53     0.20    51.30   122.50
```

Voigt's bound gives every grain the same strain. With A = C₁₁ + C₂₂ + C₃₃ = 155.1, B = C₁₂ + C₁₃ + C₂₃ = 76.1 and D = C₄₄ + C₅₅ + C₆₆ = 40.3 GPa, the bulk modulus is (A + 2B)/9 = 34.1 GPa and the shear modulus (A − B + 3D)/15 = 13.3 GPa. Reuss's bound gives every grain the same stress. The same sums of the compliance are A′ = 96.41, B′ = -32.14 and D′ = 293.88 per TPa, so the bulk modulus is 1/(A′ + 2B′) = 31.1 GPa and the shear modulus 15/(4A′ − 4B′ + 3D′) = 10.7 GPa.

Hill's means of the two bounds are K = 32.6 GPa and G = 12.0 GPa. Young's modulus is then 9KG/(3K + G) = 32.2 GPa, and Poisson's ratio (3K − 2G)/(6K + 2G) = 0.336. The universal index of anisotropy comes from the ratios of the bounds, as 5 × 13.324/10.746 + 34.145/31.129 − 6 = 1.30, where an isotropic solid has 0.

Pugh's ratio K/G is 2.71. The larger it is, the more easily the crystal shears for its resistance to compression.

### How it depends on direction

Written with four indices, C_ijkl is the entry of Voigt's matrix, and S_ijkl is that of the compliance above, halved for each of its two pairs of indices that is a shear. Along a unit vector n, Young's modulus is 1/(S_ijkl n_i n_j n_k n_l), and the linear compressibility, by which a pressure shortens that direction, is S_ijkk n_i n_j. The shear modulus and Poisson's ratio also depend on a second direction at right angles, so the table has their ranges. The squares of the three sound speeds are the eigenvalues of C_ijkl n_j n_l over the density. The directions are those of the conventional cell.

| direction | Young's modulus (GPa) | linear compressibility (1/TPa) | shear modulus (GPa) | Poisson's ratio | sound speeds (km/s) |
| --- | --- | --- | --- | --- | --- |
| [1 0 0] | 40.6 | 12.12 | 5.9 to 15.2 | 0.11 to 0.40 | 1.28, 2.05, 3.84 |
| [0 1 0] | 28.8 | 12.21 | 8.2 to 16.9 | 0.08 to 0.57 | 1.67, 2.23, 3.68 |
| [0 0 1] | 27.7 | 7.27 | 9.7 to 15.9 | 0.27 to 0.53 | 1.80, 2.06, 4.05 |
| [1 1 0] | 25.5 | 11.35 | 9.7 to 18.3 | 0.12 to 0.59 | 1.82, 2.26, 3.67 |
| [1 −1 0] | 24.2 | 13.01 | 10.0 to 15.6 | 0.11 to 0.58 | 1.84, 2.11, 3.56 |
| [1 0 1] | 27.9 | 7.27 | 9.7 to 15.3 | 0.26 to 0.54 | 1.79, 2.06, 3.98 |
| [1 0 −1] | 26.7 | 8.33 | 11.2 to 13.3 | 0.22 to 0.56 | 1.91, 1.95, 4.03 |
| [0 1 1] | 30.8 | 15.53 | 6.4 to 9.7 | 0.24 to 0.29 | 1.37, 1.74, 3.47 |
| [0 1 −1] | 56.0 | 4.17 | 8.9 to 15.2 | 0.33 to 0.43 | 1.59, 2.06, 4.59 |
| [1 1 1] | 33.9 | 15.09 | 6.1 to 9.5 | 0.16 to 0.33 | 1.32, 1.69, 3.51 |
| [1 1 −1] | 54.0 | 4.73 | 8.4 to 16.0 | 0.29 to 0.45 | 1.56, 2.11, 4.55 |
| [1 −1 1] | 52.1 | 4.67 | 8.9 to 15.3 | 0.34 to 0.42 | 1.59, 2.06, 4.51 |
| [1 −1 −1] | 22.3 | 15.43 | 8.3 to 11.8 | 0.17 to 0.49 | 1.57, 2.00, 3.32 |

Over all directions, given as Cartesian unit vectors, Young's modulus runs from 18.4 GPa along (0.69, -0.53, -0.49) to 57.1 GPa along (-0.15, -0.64, 0.75), and the linear compressibility runs from 3.83 per TPa along (-0.07, -0.57, 0.82) to 16.38 per TPa along (-0.24, 0.80, 0.54). The shear modulus runs from 5.9 to 18.5 GPa, and Poisson's ratio from 0.07 to 0.62.

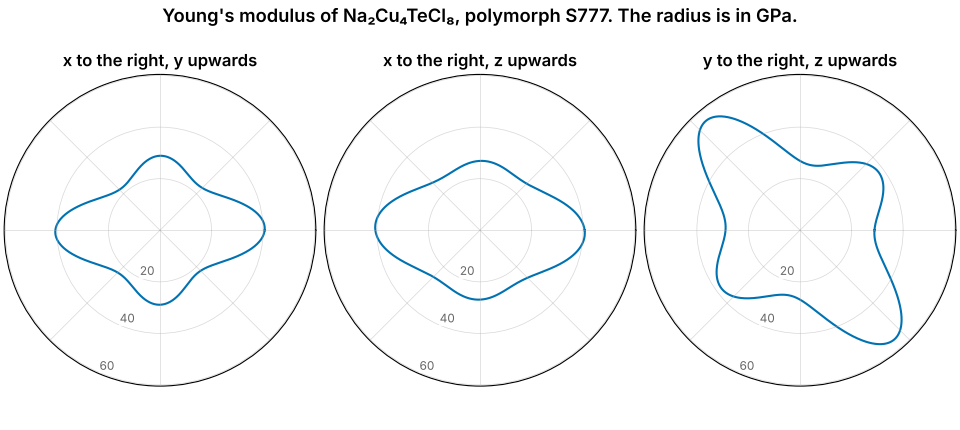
Young's modulus of polymorph S777 along each direction in the three Cartesian planes. An isotropic solid would give three equal circles. Over all directions, in these planes or not, it runs from 18.4 to 57.1 GPa.

### Sound and the Debye temperature

With the standard atomic masses, the cell's 711.36 u in 325.35 Å³ make a density ρ of 3.631 g/cm³. In a polycrystal the longitudinal speed is √((K + 4G/3)/ρ) = 3.662 km/s and the transverse √(G/ρ) = 1.821 km/s. With these as v_l and v_t, Debye's mean speed is v = [(2/v_t³ + 1/v_l³)/3]^(−1/3) = 2.043 km/s. Averaging the single crystal's own 1/v³ over directions gives 1.997 km/s instead. With 15 atoms in the cell, Debye's wave number is k_D = (6π² N/V)^(1/3) = 1.3976 per Å, and the Debye temperature is ħ k_D v/k_B = 218 K. It governs the lattice's heat capacity at low temperatures, and ignores the optical branches.

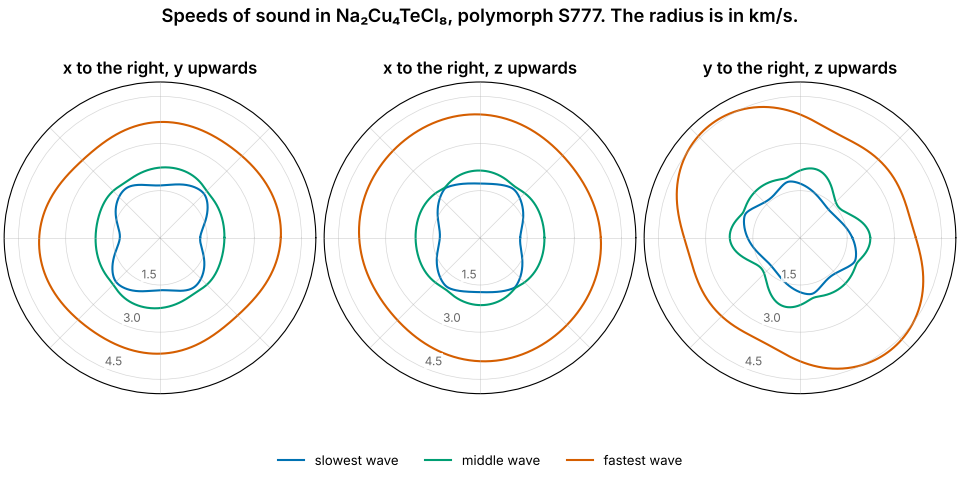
The phase speeds of the three sound waves of polymorph S777 along each direction in the three Cartesian planes. In these planes the slowest falls to 1.28 km/s, and the fastest reaches 4.59 km/s.

For error bars, the working above was repeated on 1,000 tensors. In each, every independent constant was shifted by a Gaussian draw with a standard deviation of 0.28 GPa. The noise in the pressure, 0.03 GPa, was drawn once for all the constants whose indices are both at most 3, and separately for each that has one such index. Half the range that holds the middle 68% of the results gives K = 32.6 ± 0.1 GPa, G = 12.0 ± 0.1 GPa, a Young's modulus of 32.2 ± 0.3 GPa, a Poisson's ratio of 0.336 ± 0.002, a longitudinal speed of 3.66 ± 0.01 km/s, a transverse speed of 1.82 ± 0.01 km/s and a Debye temperature of 218 ± 1 K. These leave out the uncertainty of Hill's mean itself, which the bounds put within ±1.5 GPa for K and ±1.3 GPa for G.

### Films

A film that is held to a substrate has an equal strain e in its plane and no stress on its faces. Its energy per volume is M e², where M is the plane's biaxial modulus, and its strain along the normal is proportional to e. The tensor gives these for the low-index planes:

| plane | biaxial modulus (GPa) | normal strain over e | energy at a misfit of 2% (meV/atom) |
| --- | --- | --- | --- |
| (1 0 0) | 60.8 | -0.92 | 3.3 |
| (0 1 0) | 51.3 | -0.98 | 2.8 |
| (0 0 1) | 38.5 | -1.07 | 2.1 |
| (1 1 0) | 49.8 | -1.19 | 2.7 |
| (1 0 1) | 51.1 | -1.09 | 2.8 |
| (1 0 −1) | 62.2 | -0.83 | 3.4 |
| (1 −1 0) | 57.5 | -0.97 | 3.1 |
| (0 1 1) | 74.0 | -0.86 | 4.0 |
| (0 1 −1) | 47.9 | -0.70 | 2.6 |
| (1 1 1) | 48.1 | -1.28 | 2.6 |
| (1 1 −1) | 53.7 | -0.94 | 2.9 |
| (1 −1 1) | 54.2 | -0.88 | 2.9 |
| (1 −1 −1) | 52.3 | -1.20 | 2.8 |

### How far to trust it

These are the constants of a perfect crystal at 0 K without vibrations. Warming usually softens a crystal, and pores soften a polycrystal much more. No error bar here covers the functional's own error.

## Ideal strength of Na2Cu4TeCl8, polymorph S777

The ideal strength is the highest stress that a perfect crystal bears before it gives way. A real one fails at its flaws far sooner, but the ideal strength sets the limit, and shows which bonds go first and whether shear or tension is the easier way to fail.

The settings and the unstrained structure are those of the elastic constants: VASP with plane waves up to 600 eV and r²SCAN+rVV10 with a Hubbard U of 4.2 eV on Cu's d shell (fitted to HSE06's moment), in a cell of 15 atoms with a 11×5×4 k-mesh. In this calculation the cell at rest has no gap, so every cell's levels are filled by linear tetrahedra, whether or not its distortion opens one. There is no spin–orbit coupling. The spins are parallel, since no other order had been established for this structure in a cell of this size. A load is applied in steps, each to the last one's relaxed cell. One strain is imposed, and the other five and the atoms relax until those stresses match the unstrained cell's, to forces under 10 meV/Å, or 20 after eight points. A relaxation starts from a guess in the open learned potential PET-OMat, where that stays near the start. That guess could break a bond too soon, so where the stress falls by over 3% straight after its highest, the step is done again without it. So only the first peak is found, which may be a slip or a change of structure rather than a fracture. The first pull is across the most widely spaced planes. The shear slides the most widely spaced planes along their shortest repeat, in one sense only. The cell keeps whatever symmetry the load leaves it, so a weaker way of failing that breaks that symmetry, or needs a larger cell, would be missed. The numbers of k-points and of points in the Fourier grids stay as they were, so along a stretch the k-mesh gets finer and the grids coarser.

For each point the listings have VASP's last cycle, its energy in eV and its stress, and then the largest force. The stress is in kbar, in the order xx, yy, zz, xy, yz, zx, and is positive in compression. In the tables it is multiplied by −0.1 and resolved on the load. It is the true stress, and the strain is the engineering one. Normal stresses first have the finite basis's offset taken off, which is 0.451 GPa, with tension positive, times the unstrained volume over the cell's own. The unstrained cell keeps a stress of -0.021 -0.022 -0.028 0.007 0.004 -0.004 GPa, with tension positive and in the order xx, yy, zz, yz, xz, xy. Indices are the conventional cell's, and Cartesian directions refer to the frame that has x along a and y in the plane of a and b. The unstrained cell's last point was:

```
DAV:  14    -0.127784757959E+03   -0.79781E-08   -0.61315E-09 20580   0.169E-03
   1 F= -.12778476E+03 E0= -.12778476E+03  d E =0.000000E+00  mag=     1.2950
  in kB      -4.29748    -4.28726    -4.22461     0.04149    -0.06652    -0.03980
```

### The pull across (0 0 1)

In Cartesian axes the pull is along (0.00, 0.00, 1.00). Each step adds a strain of 3% to the last cell. Step 7, where the stress falls, started without a guess.

Step 1:

```
point 1
DAV:  26    -0.127713881679E+03    0.61843E-06   -0.53230E-07 29070   0.256E-02
   1 F= -.12771388E+03 E0= -.12771388E+03  d E =0.000000E+00  mag=     1.2906
  in kB     -12.90777   -15.03886   -26.61894    -0.79011     3.72990     0.35079
  largest force 246.9 meV/Å
point 2
DAV:  23    -0.127756264478E+03   -0.38082E-06   -0.13574E-06 35160   0.171E-02
   1 F= -.12775626E+03 E0= -.12775626E+03  d E =0.000000E+00  mag=     1.2869
  in kB      -4.00919    -2.99198    -9.10799     0.39111     0.26748    -0.21873
  largest force 119.0 meV/Å
point 3
DAV:  20    -0.127755484213E+03   -0.39101E-07   -0.31200E-06 41310   0.477E-02
   1 F= -.12775548E+03 E0= -.12775548E+03  d E =0.000000E+00  mag=     1.2912
  in kB      -2.82603    -2.82458   -10.82742    -0.61022    -1.44753     0.01753
  largest force 80.8 meV/Å
point 4
DAV:  18    -0.127761023920E+03    0.63235E-07   -0.32704E-06 40755   0.379E-02
   1 F= -.12776102E+03 E0= -.12776102E+03  d E =0.000000E+00  mag=     1.2868
  in kB      -4.45220    -4.39779   -12.42069     0.08528     0.05819    -0.09301
  largest force 42.5 meV/Å
point 5
DAV:  15    -0.127761903538E+03    0.20684E-06   -0.19232E-06 32940   0.154E-02
   1 F= -.12776190E+03 E0= -.12776190E+03  d E =0.000000E+00  mag=     1.2884
  in kB      -4.12589    -4.26253   -11.85917     0.08358    -0.10254    -0.02805
  largest force 17.1 meV/Å
point 6
DAV:  14    -0.127761911633E+03    0.25492E-06   -0.61729E-07 26685   0.176E-02
   1 F= -.12776191E+03 E0= -.12776191E+03  d E =0.000000E+00  mag=     1.2881
  in kB      -4.31779    -4.29641   -11.87462    -0.02150    -0.11530    -0.08176
  largest force 20.1 meV/Å
point 7
DAV:  13    -0.127761794549E+03    0.74516E-06   -0.38920E-06 37725   0.359E-02
   1 F= -.12776179E+03 E0= -.12776179E+03  d E =0.000000E+00  mag=     1.2878
  in kB      -4.10426    -3.99359   -11.66884     0.00491    -0.06682     0.03978
  largest force 16.0 meV/Å
point 8
DAV:  10    -0.127761948290E+03   -0.57451E-07   -0.51008E-06 52080   0.350E-02
   1 F= -.12776195E+03 E0= -.12776195E+03  d E =0.000000E+00  mag=     1.2882
  in kB      -4.45277    -4.47841   -12.08711     0.10744    -0.07148    -0.05382
  largest force 4.9 meV/Å
```

The last point's cell, positions and forces are:

```
  volume of cell :      327.65
      direct lattice vectors                 reciprocal lattice vectors
     3.681111539 -0.005258426  0.000909847     0.271657197  0.008661686  0.049572651
    -0.288902901  8.863857511  0.034426267     0.000159430  0.112796214  0.006869532
    -1.812570755 -0.608849119 10.039236082    -0.000025167 -0.000387583  0.099581123

 POSITION                                       TOTAL-FORCE (eV/Angst)
 -----------------------------------------------------------------------------------
      1.81315      0.21774      8.30291         0.002751     -0.000616     -0.002376
     -0.29767      7.44004      1.32946         0.001122     -0.001198      0.000715
     -0.29650      7.90027      9.80518         0.000279     -0.000911     -0.000788
     -0.06382      2.12527      7.48326         0.000829     -0.000127      0.000841
      1.68216      4.50912      9.62563        -0.002285      0.000981      0.000022
      2.02206     -0.05024      5.56486        -0.001467      0.000296      0.000391
      1.49183      3.23048      4.80166         0.002940     -0.001265     -0.000895
     -0.15040      5.91066      6.54788        -0.000842      0.001732      0.000535
     -0.14366      0.97738      2.85094         0.000115      0.001695     -0.001587
      1.57924      6.26926      3.01727        -0.001115     -0.000301      0.001875
     -0.16279      4.32576      8.17013        -0.004788     -0.000537      0.000880
      1.69942      6.37526      5.30534         0.000839      0.002688     -0.000813
     -0.11417      1.62419      5.18559         0.000603     -0.001223      0.002252
      1.63090      4.00679      2.61027         0.001106     -0.000115     -0.000613
     -0.21030      2.95897      1.23997        -0.000087     -0.001098     -0.000439
 -----------------------------------------------------------------------------------
    total drift:                                0.010384     -0.005052     -0.006053
```

Step 2:

```
point 1
DAV:  28    -0.127646604054E+03   -0.20606E-07   -0.16890E-06 34800   0.182E-02
   1 F= -.12764660E+03 E0= -.12764660E+03  d E =0.000000E+00  mag=     1.2842
  in kB     -12.80267   -15.13861   -33.14892    -0.47773     3.92469     0.31794
  largest force 256.9 meV/Å
point 2
DAV:  23    -0.127688345220E+03   -0.15157E-06   -0.13472E-06 33930   0.176E-02
   1 F= -.12768835E+03 E0= -.12768835E+03  d E =0.000000E+00  mag=     1.2826
  in kB      -3.47963    -2.90716   -16.58648    -0.23563    -0.28965    -0.12600
  largest force 97.7 meV/Å
point 3
DAV:  21    -0.127686233734E+03    0.16888E-06   -0.77269E-07 31950   0.325E-02
   1 F= -.12768623E+03 E0= -.12768623E+03  d E =0.000000E+00  mag=     1.2838
  in kB      -2.94776    -2.88995   -18.18716    -0.00202    -0.80482     0.02149
  largest force 137.4 meV/Å
point 4
DAV:  17    -0.127692598255E+03   -0.42369E-06   -0.62190E-06 50730   0.536E-02
   1 F= -.12769260E+03 E0= -.12769260E+03  d E =0.000000E+00  mag=     1.2827
  in kB      -4.36520    -4.53934   -19.56268     0.25408     0.02424    -0.13357
  largest force 43.1 meV/Å
point 5
DAV:  17    -0.127693219511E+03   -0.71466E-06   -0.16847E-06 34560   0.199E-02
   1 F= -.12769322E+03 E0= -.12769322E+03  d E =0.000000E+00  mag=     1.2827
  in kB      -4.32186    -4.25768   -19.13353    -0.22515    -0.11039     0.01574
  largest force 16.5 meV/Å
point 6
DAV:  14    -0.127693394629E+03   -0.46530E-08   -0.19576E-06 36345   0.494E-02
   1 F= -.12769339E+03 E0= -.12769339E+03  d E =0.000000E+00  mag=     1.2840
  in kB      -4.16622    -4.18790   -18.69860     0.09349    -0.06000    -0.00235
  largest force 24.8 meV/Å
point 7
DAV:  11    -0.127693476430E+03    0.20005E-06   -0.22954E-06 33465   0.240E-02
   1 F= -.12769348E+03 E0= -.12769348E+03  d E =0.000000E+00  mag=     1.2840
  in kB      -4.08341    -4.15209   -18.93394     0.16164    -0.14596    -0.13129
  largest force 9.0 meV/Å
point 8
DAV:  15    -0.127693093832E+03   -0.50270E-06   -0.10763E-06 31305   0.221E-02
   1 F= -.12769309E+03 E0= -.12769309E+03  d E =0.000000E+00  mag=     1.2837
  in kB      -4.39598    -4.29149   -19.34460     0.04894    -0.13820     0.02080
  largest force 24.4 meV/Å
point 9
DAV:  11    -0.127693395672E+03    0.66898E-06   -0.87357E-07 32895   0.178E-02
   1 F= -.12769340E+03 E0= -.12769340E+03  d E =0.000000E+00  mag=     1.2836
  in kB      -4.22664    -4.15716   -19.12424    -0.01735    -0.14740     0.04078
  largest force 15.0 meV/Å
```

The last point's cell, positions and forces are:

```
  volume of cell :      329.67
      direct lattice vectors                 reciprocal lattice vectors
     3.654035003 -0.002737282  0.002663996     0.273641363  0.008354201  0.047953366
    -0.280902502  8.723280194  0.083216387     0.000081423  0.114580680  0.006050463
    -1.794703505 -0.544528929 10.336171626    -0.000071183 -0.000924641  0.096686548

 POSITION                                       TOTAL-FORCE (eV/Angst)
 -----------------------------------------------------------------------------------
      1.81576      0.23907      8.51539         0.000068     -0.001648      0.000231
     -0.28616      7.34032      1.40456        -0.001057     -0.000287     -0.000277
     -0.27516      7.84161     10.14272        -0.000714     -0.000835      0.000802
     -0.04409      2.14576      7.67706        -0.001694     -0.003800     -0.005617
      1.66699      4.49205      9.94230         0.000470     -0.002428     -0.000287
      1.99815     -0.01517      5.73379         0.003453      0.001059      0.000471
      1.49706      3.22289      4.92536        -0.002541     -0.002934      0.000429
     -0.16298      5.84177      6.77668         0.000501     -0.000644      0.000286
     -0.13727      0.95860      2.96445        -0.000680     -0.001309      0.001837
      1.57905      6.23007      3.17881        -0.000622     -0.001914      0.005002
     -0.16403      4.31618      8.47270         0.008776     -0.002948     -0.001701
      1.66995      6.23756      5.48012         0.003807      0.013341     -0.005683
     -0.09923      1.62830      5.35671        -0.005366      0.004213      0.001649
      1.62415      3.98266      2.70729        -0.004018     -0.002593      0.000813
     -0.20136      2.90460      1.33432        -0.000381      0.002728      0.002046
 -----------------------------------------------------------------------------------
    total drift:                                0.001330      0.017040     -0.007134
```

Step 3:

```
point 1
DAV:  25    -0.127537880828E+03   -0.23735E-06   -0.56281E-07 30915   0.337E-02
   1 F= -.12753788E+03 E0= -.12753788E+03  d E =0.000000E+00  mag=     1.2801
  in kB     -12.86673   -15.16013   -39.00152    -0.24173     3.98118     0.30008
  largest force 274.7 meV/Å
point 2
DAV:  23    -0.127574148504E+03    0.63680E-06   -0.47192E-07 28560   0.151E-02
   1 F= -.12757415E+03 E0= -.12757415E+03  d E =0.000000E+00  mag=     1.2750
  in kB      -3.44504    -2.25226   -22.36186    -0.97402    -0.77627     0.14480
  largest force 141.3 meV/Å
point 3
DAV:  25    -0.127556023858E+03   -0.62513E-06   -0.70660E-06 43425   0.254E-02
   1 F= -.12755602E+03 E0= -.12755602E+03  d E =0.000000E+00  mag=     1.2782
  in kB      -0.85920    -0.78673   -22.64666     0.86010    -1.02605    -0.19323
  largest force 251.4 meV/Å
point 4
DAV:  29    -0.127581462634E+03   -0.31838E-06   -0.18606E-06 34440   0.508E-02
   1 F= -.12758146E+03 E0= -.12758146E+03  d E =0.000000E+00  mag=     1.2766
  in kB      -3.52644    -3.83665   -25.34597    -0.02867    -0.31474    -0.00504
  largest force 37.2 meV/Å
point 5
DAV:  20    -0.127582480702E+03   -0.23789E-07   -0.96918E-07 33360   0.136E-02
   1 F= -.12758248E+03 E0= -.12758248E+03  d E =0.000000E+00  mag=     1.2782
  in kB      -4.67159    -4.94472   -26.18895    -0.11033     0.10619     0.01666
  largest force 19.3 meV/Å
point 6
DAV:  14    -0.127582816517E+03   -0.74099E-06   -0.31044E-06 36375   0.317E-02
   1 F= -.12758282E+03 E0= -.12758282E+03  d E =0.000000E+00  mag=     1.2784
  in kB      -4.24127    -4.17648   -25.50010     0.24841    -0.10199    -0.05190
  largest force 14.4 meV/Å
point 7
DAV:  18    -0.127582760277E+03   -0.25396E-06   -0.63116E-07 30000   0.215E-02
   1 F= -.12758276E+03 E0= -.12758276E+03  d E =0.000000E+00  mag=     1.2776
  in kB      -3.96093    -3.77827   -25.38433    -0.00633    -0.32891    -0.02105
  largest force 8.6 meV/Å
point 8
DAV:  14    -0.127582918831E+03   -0.36671E-07   -0.12042E-06 35625   0.396E-02
   1 F= -.12758292E+03 E0= -.12758292E+03  d E =0.000000E+00  mag=     1.2780
  in kB      -4.15011    -4.20247   -25.53171     0.01736    -0.11824    -0.03613
  largest force 6.5 meV/Å
```

The last point's cell, positions and forces are:

```
  volume of cell :      331.90
      direct lattice vectors                 reciprocal lattice vectors
     3.623012892  0.002799639  0.004108708     0.275954742  0.007767844  0.046405328
    -0.265398174  8.599974033  0.138661466    -0.000095647  0.116193147  0.005167760
    -1.776251579 -0.474778751 10.642162711    -0.000105294 -0.001516931  0.093880614

 POSITION                                       TOTAL-FORCE (eV/Angst)
 -----------------------------------------------------------------------------------
      1.80802      0.24658      8.72543        -0.000765     -0.000767      0.000283
     -0.26482      7.25176      1.49692        -0.000480      0.000794     -0.002067
     -0.25104      7.81625     10.50681        -0.000295     -0.000660     -0.000458
     -0.03557      2.16405      7.88444        -0.000544      0.000095      0.001610
      1.66227      4.49110     10.25812        -0.001119     -0.000314      0.001457
      1.96288      0.02905      5.89700        -0.000699      0.001980     -0.001552
      1.50055      3.22389      5.06197         0.000557     -0.004538      0.000015
     -0.15928      5.78896      7.01575        -0.000515     -0.000739     -0.001076
     -0.13403      0.95223      3.07197        -0.000124      0.000672     -0.003558
      1.58495      6.20262      3.35425        -0.000358     -0.001532      0.002217
     -0.14952      4.30624      8.77208         0.002621      0.001022      0.003188
      1.65600      6.13917      5.66742         0.000948      0.000468     -0.002470
     -0.09496      1.64828      5.54064         0.002593      0.004407      0.004042
      1.61586      3.97375      2.81608        -0.000775      0.000411     -0.002134
     -0.19034      2.86645      1.43379        -0.001048     -0.001298      0.000502
 -----------------------------------------------------------------------------------
    total drift:                                0.003177      0.003383      0.016413
```

Step 4:

```
point 1
DAV:  26    -0.127389081979E+03   -0.19996E-06   -0.23992E-06 42105   0.717E-02
   1 F= -.12738908E+03 E0= -.12738908E+03  d E =0.000000E+00  mag=     1.2756
  in kB     -12.08094   -14.71184   -43.96049     0.09436     3.89302     0.11164
  largest force 290.9 meV/Å
point 2
DAV:  25    -0.127413925093E+03   -0.25131E-06   -0.38601E-07 29205   0.156E-02
   1 F= -.12741393E+03 E0= -.12741393E+03  d E =0.000000E+00  mag=     1.2646
  in kB      -3.82450    -0.77597   -25.26988    -1.21940    -1.66665     0.15814
  largest force 285.2 meV/Å
point 3
DAV:  21    -0.127402518016E+03   -0.10956E-06   -0.61548E-06 45735   0.428E-02
   1 F= -.12740252E+03 E0= -.12740252E+03  d E =0.000000E+00  mag=     1.2659
  in kB       0.39360    -0.74520   -25.51893    -0.52144    -2.30218     0.46616
  largest force 383.1 meV/Å
point 4
DAV:  18    -0.127428446836E+03    0.20522E-06   -0.11702E-06 33930   0.503E-02
   1 F= -.12742845E+03 E0= -.12742845E+03  d E =0.000000E+00  mag=     1.2676
  in kB      -4.01602    -3.68274   -28.45276    -0.77292    -0.78073     0.20450
  largest force 90.4 meV/Å
point 5
DAV:  20    -0.127432262938E+03   -0.20941E-06   -0.37435E-06 40320   0.212E-02
   1 F= -.12743226E+03 E0= -.12743226E+03  d E =0.000000E+00  mag=     1.2718
  in kB      -3.49353    -4.08725   -30.06588     0.38215    -0.36562    -0.14082
  largest force 46.7 meV/Å
point 6
DAV:  18    -0.127432729521E+03    0.28886E-06   -0.49276E-07 27615   0.236E-02
   1 F= -.12743273E+03 E0= -.12743273E+03  d E =0.000000E+00  mag=     1.2724
  in kB      -4.75267    -3.87767   -30.95060    -0.24722     0.40974     0.04914
  largest force 37.1 meV/Å
point 7
DAV:  15    -0.127432936023E+03    0.40334E-06   -0.15441E-06 30420   0.526E-02
   1 F= -.12743294E+03 E0= -.12743294E+03  d E =0.000000E+00  mag=     1.2722
  in kB      -4.21429    -4.20100   -30.99236     0.04146    -0.31295    -0.06039
  largest force 46.1 meV/Å
point 8
DAV:  15    -0.127433406916E+03   -0.27717E-06   -0.17318E-06 35985   0.341E-02
   1 F= -.12743341E+03 E0= -.12743341E+03  d E =0.000000E+00  mag=     1.2723
  in kB      -3.94726    -4.20401   -30.39896     0.12598    -0.32586    -0.06735
  largest force 34.8 meV/Å
point 9
DAV:  14    -0.127434041523E+03    0.46143E-06   -0.52621E-07 27960   0.167E-02
   1 F= -.12743404E+03 E0= -.12743404E+03  d E =0.000000E+00  mag=     1.2721
  in kB      -4.07519    -4.10143   -30.70310     0.03513    -0.09899    -0.05995
  largest force 16.1 meV/Å
```

The last point's cell, positions and forces are:

```
  volume of cell :      333.73
      direct lattice vectors                 reciprocal lattice vectors
     3.585713599  0.015462560  0.005214608     0.278790586  0.006625777  0.044941698
    -0.232534714  8.483238520  0.191813811    -0.000514163  0.117767157  0.004345673
    -1.756686110 -0.412031094 10.958143592    -0.000123667 -0.002064576  0.091158879

 POSITION                                       TOTAL-FORCE (eV/Angst)
 -----------------------------------------------------------------------------------
      1.79663      0.27009      8.97657        -0.000872      0.002211     -0.002349
     -0.22692      7.15923      1.58574        -0.000704     -0.001951     -0.002504
     -0.21190      7.79972     10.88975         0.000193     -0.001080     -0.001696
     -0.02851      2.18017      8.12572        -0.000352      0.002731      0.001220
      1.66081      4.50903     10.57315         0.001993      0.001023      0.002127
      1.90701      0.08277      6.06085        -0.002867     -0.001568     -0.000318
      1.52533      3.20682      5.19881         0.003434     -0.004704      0.007507
     -0.14732      5.73262      7.25337         0.000039     -0.000100     -0.001293
     -0.12473      0.93332      3.13616         0.005117      0.001982      0.000775
      1.60030      6.16784      3.53266         0.000703      0.000705     -0.002832
     -0.12843      4.30621      9.07805        -0.001020      0.001910     -0.002886
      1.64463      6.06658      5.85713         0.000616     -0.016079      0.000072
     -0.09063      1.67255      5.75045         0.000411      0.010525      0.001834
      1.61564      3.96530      2.91767        -0.000436      0.004449      0.000009
     -0.16525      2.82468      1.51941        -0.006256     -0.000051      0.000334
 -----------------------------------------------------------------------------------
    total drift:                                0.004311      0.002152      0.010729
```

Step 5:

```
point 1
DAV:  28    -0.127209892837E+03    0.60270E-06   -0.13063E-06 33135   0.523E-02
   1 F= -.12720989E+03 E0= -.12720989E+03  d E =0.000000E+00  mag=     1.2709
  in kB     -11.69468   -14.48837   -48.38352     0.45887     3.56674    -0.05872
  largest force 309.4 meV/Å
point 2
DAV:  28    -0.127237033737E+03   -0.57081E-06   -0.11256E-06 31965   0.195E-02
   1 F= -.12723703E+03 E0= -.12723703E+03  d E =0.000000E+00  mag=     1.2689
  in kB      -2.80471    -0.54409   -30.31114    -0.22815    -1.62141    -0.06847
  largest force 295.4 meV/Å
point 3
DAV:  84    -0.127223642305E+03    0.41007E-07   -0.40780E-07 29970   0.814E-03
   1 F= -.12722364E+03 E0= -.12722364E+03  d E =0.000000E+00  mag=     1.2622
  in kB       1.42073     0.38544   -28.72984    -0.97696    -1.68427     0.83987
  largest force 477.3 meV/Å
point 4
DAV:  28    -0.127254374707E+03    0.67778E-06   -0.61452E-06 43275   0.560E-02
   1 F= -.12725437E+03 E0= -.12725437E+03  d E =0.000000E+00  mag=     1.2740
  in kB      -4.26383    -4.41874   -33.67150    -0.08882    -0.64093     0.09532
  largest force 67.0 meV/Å
point 5
DAV:  16    -0.127257700854E+03   -0.62578E-06   -0.72752E-07 28050   0.255E-02
   1 F= -.12725770E+03 E0= -.12725770E+03  d E =0.000000E+00  mag=     1.2752
  in kB      -4.39067    -4.38000   -33.98890     0.03144    -0.09221    -0.01802
  largest force 79.8 meV/Å
point 6
DAV:  20    -0.127257768409E+03    0.18594E-06   -0.33271E-06 42210   0.526E-02
   1 F= -.12725777E+03 E0= -.12725777E+03  d E =0.000000E+00  mag=     1.2739
  in kB      -4.08753    -4.14900   -33.45656     0.10930    -0.08284     0.00856
  largest force 62.5 meV/Å
point 7
DAV:  17    -0.127258641510E+03   -0.25554E-06   -0.17612E-06 37395   0.308E-02
   1 F= -.12725864E+03 E0= -.12725864E+03  d E =0.000000E+00  mag=     1.2743
  in kB      -3.99048    -4.01222   -33.33705     0.00977    -0.16475     0.04851
  largest force 17.8 meV/Å
point 8
DAV:  16    -0.127258840259E+03   -0.92103E-07   -0.55019E-06 41790   0.692E-02
   1 F= -.12725884E+03 E0= -.12725884E+03  d E =0.000000E+00  mag=     1.2754
  in kB      -3.97830    -4.05960   -33.68710     0.07307    -0.23803    -0.04035
  largest force 17.9 meV/Å
point 9
DAV:  18    -0.127258805169E+03   -0.43778E-06   -0.14301E-06 33615   0.593E-02
   1 F= -.12725881E+03 E0= -.12725881E+03  d E =0.000000E+00  mag=     1.2746
  in kB      -4.07814    -4.00983   -33.41082     0.11844    -0.15953    -0.00260
  largest force 7.2 meV/Å
```

The last point's cell, positions and forces are:

```
  volume of cell :      334.99
      direct lattice vectors                 reciprocal lattice vectors
     3.538341955  0.041355216  0.002219683     0.282538961  0.004429163  0.043866644
    -0.167981986  8.378133151  0.236018485    -0.001395799  0.119226663  0.003680540
    -1.746546803 -0.368862768 11.286508907    -0.000026378 -0.002494086  0.088515764

 POSITION                                       TOTAL-FORCE (eV/Angst)
 -----------------------------------------------------------------------------------
      1.75159      0.32460      9.29279         0.001776     -0.001841     -0.005071
     -0.17897      7.04122      1.65526         0.000096      0.000474      0.002034
     -0.17282      7.78566     11.30015         0.000537     -0.000030      0.000031
     -0.04651      2.18599      8.41969         0.000884      0.001442      0.003664
      1.65484      4.55755     10.85652        -0.000290      0.002033     -0.001499
      1.78322      0.13994      6.20807        -0.003211      0.000969     -0.000500
      1.63194      3.17737      5.35664         0.003130     -0.005094      0.000361
     -0.13722      5.68820      7.48716        -0.000452      0.001402      0.000257
     -0.06823      0.89237      3.14581        -0.000353     -0.002036     -0.001337
      1.61439      6.12716      3.69417         0.000351      0.000581     -0.000894
     -0.11110      4.32137      9.37007         0.000153     -0.000106      0.005063
      1.62258      6.01429      6.02033        -0.000426      0.007114     -0.000612
     -0.06910      1.69050      5.98425        -0.000872     -0.000684     -0.003305
      1.64729      3.94804      3.02869        -0.000652     -0.003579      0.000341
     -0.10620      2.78045      1.59558        -0.000671     -0.000645      0.001466
 -----------------------------------------------------------------------------------
    total drift:                                0.001932      0.002005     -0.009350
```

Step 6:

```
point 1
DAV:  31    -0.127018806191E+03    0.48570E-06   -0.27696E-07 28740   0.151E-02
   1 F= -.12701881E+03 E0= -.12701881E+03  d E =0.000000E+00  mag=     1.2755
  in kB     -10.59343   -13.90488   -49.99839     0.60398     2.72687    -0.14058
  largest force 340.3 meV/Å
point 2
DAV:  23    -0.127061142133E+03    0.90025E-07   -0.82603E-07 30435   0.256E-02
   1 F= -.12706114E+03 E0= -.12706114E+03  d E =0.000000E+00  mag=     1.2812
  in kB      -3.14472    -3.15510   -35.83684     0.08193    -0.40064    -0.00749
  largest force 102.5 meV/Å
point 3
DAV:  23    -0.127059773434E+03   -0.62193E-06   -0.82318E-07 29880   0.421E-02
   1 F= -.12705977E+03 E0= -.12705977E+03  d E =0.000000E+00  mag=     1.2907
  in kB      -2.82268    -2.99241   -35.72529     0.01910    -0.61575    -0.02135
  largest force 100.1 meV/Å
point 4
DAV:  18    -0.127064003385E+03   -0.35299E-07   -0.44644E-06 42225   0.107E-01
   1 F= -.12706400E+03 E0= -.12706400E+03  d E =0.000000E+00  mag=     1.2848
  in kB      -4.00557    -3.97266   -36.77721     0.25769    -0.14798    -0.10380
  largest force 22.8 meV/Å
point 5
DAV:  20    -0.127063586262E+03    0.48844E-06   -0.12197E-06 32880   0.390E-02
   1 F= -.12706359E+03 E0= -.12706359E+03  d E =0.000000E+00  mag=     1.2875
  in kB      -4.02008    -4.10929   -36.96673    -0.05572    -0.17539    -0.01007
  largest force 39.5 meV/Å
point 6
DAV:  14    -0.127064547965E+03    0.54096E-06   -0.51673E-06 48345   0.982E-02
   1 F= -.12706455E+03 E0= -.12706455E+03  d E =0.000000E+00  mag=     1.2865
  in kB      -3.87943    -3.99628   -36.58340     0.16497    -0.13889    -0.06965
  largest force 24.1 meV/Å
point 7
DAV:  17    -0.127064467703E+03   -0.65212E-06   -0.11271E-06 34095   0.579E-02
   1 F= -.12706447E+03 E0= -.12706447E+03  d E =0.000000E+00  mag=     1.2868
  in kB      -4.01147    -3.94188   -36.66830    -0.04935    -0.16500     0.00313
  largest force 18.3 meV/Å
point 8
DAV:  14    -0.127064425096E+03   -0.44860E-06   -0.20349E-06 34065   0.201E-02
   1 F= -.12706443E+03 E0= -.12706443E+03  d E =0.000000E+00  mag=     1.2869
  in kB      -4.00075    -4.03707   -36.53910     0.03466    -0.25678     0.02830
  largest force 11.4 meV/Å
point 9
DAV:  14    -0.127064533758E+03    0.13019E-06   -0.13295E-06 37125   0.269E-02
   1 F= -.12706453E+03 E0= -.12706453E+03  d E =0.000000E+00  mag=     1.2870
  in kB      -4.04610    -3.96576   -36.55928     0.06848    -0.28954     0.02096
  largest force 26.0 meV/Å
point 10
DAV:  11    -0.127064556533E+03   -0.74907E-06   -0.52552E-07 29490   0.306E-02
   1 F= -.12706456E+03 E0= -.12706456E+03  d E =0.000000E+00  mag=     1.2870
  in kB      -4.07103    -4.02339   -36.63557     0.00788    -0.21923    -0.01007
  largest force 4.7 meV/Å
```

The last point's cell, positions and forces are:

```
  volume of cell :      339.93
      direct lattice vectors                 reciprocal lattice vectors
     3.532886034  0.055616693 -0.003135275     0.283047003  0.002914542  0.043026566
    -0.133103496  8.269573610  0.315445234    -0.001899426  0.120798093  0.002531214
    -1.764283965 -0.271324149 11.624587423     0.000127884 -0.003277195  0.085967476

 POSITION                                       TOTAL-FORCE (eV/Angst)
 -----------------------------------------------------------------------------------
      1.72623      0.35992      9.63358        -0.000445      0.000776      0.001256
     -0.14001      6.99593      1.83161         0.000960      0.001478      0.000088
     -0.15872      7.81790     11.79591         0.000704      0.000543      0.000763
     -0.07278      2.15699      8.64392         0.000949     -0.000188     -0.003086
      1.65532      4.60212     11.08328        -0.000857      0.000666      0.002136
      1.72143      0.17856      6.34845         0.000965      0.000046      0.000490
      1.67220      3.20536      5.52653        -0.000671     -0.002104      0.001463
     -0.13176      5.63846      7.73010        -0.000512     -0.000896     -0.001276
     -0.05659      0.93345      3.26506        -0.000321      0.001099      0.001369
      1.63637      6.13636      3.88528         0.000425     -0.000396      0.002752
     -0.10798      4.26822      9.64809         0.001202      0.001597     -0.001379
      1.62538      6.00917      6.22969        -0.000231     -0.003265     -0.003342
     -0.07054      1.71863      6.16372        -0.001669      0.001508     -0.001698
      1.66455      3.97615      3.17423        -0.000501      0.000054      0.000786
     -0.08481      2.80656      1.72649         0.000002     -0.000916     -0.000321
 -----------------------------------------------------------------------------------
    total drift:                                0.010245      0.007412     -0.021393
```

Step 7:

```
point 1
DAV:  24    -0.126801438220E+03   -0.29807E-06   -0.11300E-06 31320   0.213E-02
   1 F= -.12680144E+03 E0= -.12680144E+03  d E =0.000000E+00  mag=     1.2876
  in kB     -10.67524   -13.94390   -53.00917     0.07269     2.38248    -0.01174
  largest force 358.1 meV/Å
point 2
DAV:  21    -0.126855290543E+03   -0.69955E-06   -0.52157E-07 29610   0.251E-02
   1 F= -.12685529E+03 E0= -.12685529E+03  d E =0.000000E+00  mag=     1.3069
  in kB      -2.62145    -3.16974   -36.95224     0.08169     0.03258    -0.05572
  largest force 87.9 meV/Å
point 3
DAV:  22    -0.126866595451E+03    0.32946E-07   -0.26476E-06 38055   0.290E-02
   1 F= -.12686660E+03 E0= -.12686660E+03  d E =0.000000E+00  mag=     1.3316
  in kB      -1.70367    -1.37065   -32.57114     0.05289    -0.28099     0.03250
  largest force 137.5 meV/Å
point 4
DAV:  22    -0.126874801581E+03    0.19787E-07   -0.38001E-07 29115   0.164E-02
   1 F= -.12687480E+03 E0= -.12687480E+03  d E =0.000000E+00  mag=     1.3384
  in kB      -3.70413    -3.32031   -29.60054     0.04050    -0.49642     0.03953
  largest force 73.2 meV/Å
point 5
DAV:  16    -0.126877515426E+03   -0.15658E-07   -0.63144E-06 46095   0.109E-01
   1 F= -.12687752E+03 E0= -.12687752E+03  d E =0.000000E+00  mag=     1.3371
  in kB      -3.92813    -4.02155   -31.15503    -0.02659    -0.34420    -0.00615
  largest force 39.7 meV/Å
point 6
DAV:  17    -0.126879705458E+03   -0.12291E-06   -0.23741E-06 36570   0.579E-02
   1 F= -.12687971E+03 E0= -.12687971E+03  d E =0.000000E+00  mag=     1.3430
  in kB      -3.75203    -4.02408   -30.26704     0.06096    -0.52957    -0.04330
  largest force 38.1 meV/Å
point 7
DAV:  13    -0.126879516885E+03   -0.63672E-06   -0.26799E-06 35970   0.469E-02
   1 F= -.12687952E+03 E0= -.12687952E+03  d E =0.000000E+00  mag=     1.3438
  in kB      -3.77148    -3.45144   -29.77521     0.04988    -0.63759    -0.03453
  largest force 23.3 meV/Å
point 8
DAV:  15    -0.126879742708E+03    0.62367E-06   -0.98101E-07 31455   0.161E-02
   1 F= -.12687974E+03 E0= -.12687974E+03  d E =0.000000E+00  mag=     1.3421
  in kB      -3.73238    -3.50629   -30.38057     0.05577    -0.31038    -0.03455
  largest force 24.8 meV/Å
point 9
DAV:  13    -0.126879782467E+03   -0.26889E-06   -0.12533E-06 33885   0.218E-02
   1 F= -.12687978E+03 E0= -.12687978E+03  d E =0.000000E+00  mag=     1.3425
  in kB      -3.80850    -3.95837   -30.67420     0.01776    -0.23654     0.02205
  largest force 9.3 meV/Å
```

The last point's cell, positions and forces are:

```
  volume of cell :      351.64
      direct lattice vectors                 reciprocal lattice vectors
     3.547185497  0.055705636 -0.001776793     0.281904867  0.001889802  0.041720938
    -0.133355105  8.284979206  0.525790654    -0.001895732  0.120699972 -0.000474648
    -1.771083484  0.019239691 11.966190723     0.000125156 -0.005303238  0.083595834

 POSITION                                       TOTAL-FORCE (eV/Angst)
 -----------------------------------------------------------------------------------
      1.72956      0.64943     10.13383        -0.005300     -0.001049      0.000810
     -0.15065      7.22343      2.26798        -0.002198     -0.001076      0.006485
      1.60745      8.11110      0.52580        -0.000023      0.001227     -0.003524
     -0.07040      2.24703      8.87723        -0.000602      0.003335     -0.004143
      1.66475      4.81316     11.22335        -0.000543     -0.001001      0.001150
      1.73350      0.29219      6.52511         0.001209      0.004117     -0.000527
      1.68428      3.31560      5.74950         0.000732      0.001516     -0.009144
     -0.12693      5.70315      7.91161         0.002785     -0.004769      0.002025
     -0.05777      1.10301      3.47345         0.000695      0.001180     -0.000703
      1.63386      6.28933      4.17106         0.004842      0.000744      0.006167
     -0.10325      4.38007      9.86246         0.001596     -0.001709      0.005583
      1.63904      6.19379      6.49814        -0.001637     -0.002616     -0.004508
     -0.06529      1.82599      6.37231        -0.000162     -0.001837     -0.005572
      1.66812      4.12406      3.44122        -0.001620      0.002617      0.008440
     -0.08803      2.98448      1.96343         0.000227     -0.000677     -0.002540
 -----------------------------------------------------------------------------------
    total drift:                               -0.004854     -0.005843      0.015443
```

The table follows the longest of each kind of bond that the unstrained crystal has, which are the contacts within 1.2 times an atom's nearest distance and under 1 Å longer than the sum of the covalent radii, or else under 1.1 times that sum, counting only a cation's distances to anions. Together, the steps are:

| strain (%) | stress (GPa) | energy (meV/atom) | volume (Å³/atom) | space group | cell's moment (μB) | largest atom's moment (μB) | longest Cu–Cl (Å) | longest Cu–Te (Å) | longest Na–Cl (Å) |
| --- | --- | --- | --- | --- | --- | --- | --- | --- | --- |
| 0.00 | -0.028 | 0.00 | 21.690 | P1 | 1.29 | 0.67 | 2.776 | 2.523 | 2.882 |
| 3.00 | 0.761 | 1.52 | 21.843 | P1 | 1.29 | 0.67 | 2.741 | 2.524 | 2.902 |
| 6.09 | 1.467 | 6.09 | 21.978 | P1 | 1.28 | 0.67 | 2.691 | 2.528 | 2.924 |
| 9.28 | 2.111 | 13.46 | 22.126 | P1 | 1.28 | 0.67 | 2.643 | 2.534 | 2.966 |
| 12.57 | 2.631 | 23.38 | 22.248 | P1 | 1.27 | 0.67 | 2.717 | 2.542 | 2.998 |
| 15.96 | 2.903 | 35.06 | 22.332 | P1 | 1.27 | 0.63 | 2.949 | 2.550 | 3.090 |
| 19.46 | 3.232 | 48.01 | 22.662 | P1 | 1.29 | 0.60 | 3.003 | 2.555 | 3.290 |
| 23.14 | 2.650 | 60.33 | 23.443 | P1 | 1.34 | 0.59 | 2.988 | 2.564 | 3.903 |

In the relaxed steps the other five stresses stay within 0.022 GPa of the unstrained cell's. The first step's rise in stress over its strain is 26.3 GPa, where the elastic tensor, calculated separately, gives 26.9 for a very small one. The work of a step is the mean of stress times volume at its two ends, times its logarithmic strain, summed over the components. Up to step 6 that comes to 47.6 meV per atom, against a rise in energy of 48.0.

The highest stress is 3.23 GPa, at step 6, so the peak lies at a strain between 16.0 and 23.1%. The curve doesn't bend steadily downwards before it, so the steps set no upper limit, and the strength is at least that. At step 7 the bond that has stretched most in proportion, which need not be the longest, is Na–Cl, from 2.88 Å at rest to 3.90.

### The pull along [0 1 0]

In Cartesian axes the pull is along (-0.03, 1.00, 0.00). Each step adds a strain of 3% to the last cell. Step 6, where the stress falls, started without a guess.

Step 1:

```
point 1
DAV:  28    -0.127750550380E+03   -0.64044E-06   -0.24852E-06 35115   0.232E-02
   1 F= -.12775055E+03 E0= -.12775055E+03  d E =0.000000E+00  mag=     1.3018
  in kB      -3.88973   -10.52074    -2.91829     0.26611    -0.53269    -0.02530
  largest force 60.2 meV/Å
point 2
DAV:  17    -0.127756247014E+03    0.31444E-06   -0.40301E-06 39255   0.551E-02
   1 F= -.12775625E+03 E0= -.12775625E+03  d E =0.000000E+00  mag=     1.2957
  in kB      -5.00929   -13.43123    -4.32919     0.65163     0.63561    -0.19439
  largest force 58.5 meV/Å
point 3
DAV:  14    -0.127758508315E+03   -0.40949E-06   -0.23299E-06 31545   0.585E-02
   1 F= -.12775851E+03 E0= -.12775851E+03  d E =0.000000E+00  mag=     1.2967
  in kB      -4.09990   -12.75611    -4.47518     0.10461    -0.12142     0.01316
  largest force 34.0 meV/Å
point 4
DAV:  12    -0.127758808340E+03   -0.42244E-07   -0.74104E-06 49785   0.393E-02
   1 F= -.12775881E+03 E0= -.12775881E+03  d E =0.000000E+00  mag=     1.2967
  in kB      -4.08160   -12.44672    -3.89667     0.29842    -0.09657    -0.06547
  largest force 7.5 meV/Å
point 5
DAV:  14    -0.127758863054E+03   -0.28409E-06   -0.88612E-07 28890   0.166E-02
   1 F= -.12775886E+03 E0= -.12775886E+03  d E =0.000000E+00  mag=     1.2972
  in kB      -4.34192   -12.57253    -4.08561     0.35022    -0.01156    -0.06662
  largest force 17.4 meV/Å
point 6
DAV:  11    -0.127758894993E+03    0.65545E-06   -0.65409E-07 30630   0.201E-02
   1 F= -.12775889E+03 E0= -.12775889E+03  d E =0.000000E+00  mag=     1.2970
  in kB      -4.29570   -12.67156    -4.17698     0.28399    -0.00489    -0.08320
  largest force 4.2 meV/Å
```

The last point's cell, positions and forces are:

```
  volume of cell :      328.85
      direct lattice vectors                 reciprocal lattice vectors
     3.699972307 -0.012529269 -0.000438839     0.270309031  0.009025927  0.052045135
    -0.307659900  9.268737133 -0.009524414     0.000366338  0.107909709  0.007771414
    -1.823798707 -0.684534754  9.591056307     0.000012732  0.000107573  0.104273901

 POSITION                                       TOTAL-FORCE (eV/Angst)
 -----------------------------------------------------------------------------------
      1.79407      0.24541      8.01048         0.002477     -0.000343      0.002500
     -0.34744      7.76585      1.23143         0.002740     -0.000542     -0.000301
     -0.34613      8.18934      9.30411        -0.000631      0.000248      0.001038
     -0.09232      2.15769      7.20809         0.000406      0.001713      0.000952
      1.68426      4.64687      9.14969         0.000334     -0.001654     -0.000192
      2.06304     -0.09600      5.31005        -0.000419      0.001810     -0.000454
      1.50930      3.28976      4.63721         0.000225      0.000523     -0.001178
     -0.13900      6.11471      6.20205         0.000927     -0.001499     -0.001556
     -0.13309      1.08237      2.66269        -0.000937      0.000296     -0.000234
      1.54831      6.45712      2.80609         0.000001      0.000161      0.001930
     -0.17371      4.41403      7.69688        -0.000368     -0.001989     -0.001698
      1.72279      6.76610      5.07685         0.000439      0.000574      0.000873
     -0.11902      1.66207      4.94101        -0.003809      0.001393     -0.000905
      1.63987      4.17258      2.50923        -0.001075      0.000223     -0.000699
     -0.21598      3.15303      1.13067        -0.000310     -0.000911     -0.000074
 -----------------------------------------------------------------------------------
    total drift:                                0.016546      0.001408     -0.000418
```

Step 2:

```
point 1
DAV:  27    -0.127680292381E+03   -0.31815E-06   -0.25999E-06 33675   0.240E-02
   1 F= -.12768029E+03 E0= -.12768029E+03  d E =0.000000E+00  mag=     1.2987
  in kB      -3.85782   -19.54242    -3.23512     0.58395    -0.28826    -0.12948
  largest force 38.9 meV/Å
point 2
DAV:  15    -0.127682240517E+03    0.57484E-07   -0.99484E-07 30135   0.486E-02
   1 F= -.12768224E+03 E0= -.12768224E+03  d E =0.000000E+00  mag=     1.2962
  in kB      -4.31676   -20.57691    -4.03945     0.65746     0.12120    -0.12172
  largest force 24.3 meV/Å
point 3
DAV:  14    -0.127683131399E+03   -0.59862E-06   -0.98210E-07 32565   0.266E-02
   1 F= -.12768313E+03 E0= -.12768313E+03  d E =0.000000E+00  mag=     1.2972
  in kB      -4.32621   -20.61551    -4.32051     0.34608    -0.09885    -0.07393
  largest force 22.0 meV/Å
point 4
DAV:  14    -0.127683239419E+03   -0.13240E-06   -0.13195E-06 32160   0.227E-02
   1 F= -.12768324E+03 E0= -.12768324E+03  d E =0.000000E+00  mag=     1.2968
  in kB      -4.13314   -20.29825    -4.06883     0.55473    -0.09848    -0.08598
  largest force 10.0 meV/Å
point 5
DAV:  14    -0.127683228558E+03   -0.75619E-07   -0.12250E-06 32325   0.170E-02
   1 F= -.12768323E+03 E0= -.12768323E+03  d E =0.000000E+00  mag=     1.2962
  in kB      -4.17379   -20.30853    -3.95904     0.55510    -0.05323    -0.05100
  largest force 9.5 meV/Å
```

The last point's cell, positions and forces are:

```
  volume of cell :      332.30
      direct lattice vectors                 reciprocal lattice vectors
     3.690002381 -0.022501102 -0.007703066     0.271171465  0.009413046  0.053426372
    -0.331262753  9.546341822 -0.000583061     0.000655208  0.104775381  0.007809517
    -1.835711470 -0.692085748  9.439293421     0.000221334  0.000014154  0.105984215

 POSITION                                       TOTAL-FORCE (eV/Angst)
 -----------------------------------------------------------------------------------
      1.77370      0.27268      7.91142        -0.003990      0.001383      0.005434
     -0.35912      7.95055      1.19833        -0.009435     -0.001047     -0.000896
     -0.38205      8.43791      9.16237         0.000239      0.001951     -0.001517
     -0.12180      2.21087      7.11937         0.002310     -0.002182     -0.001204
      1.65340      4.76282      8.97434        -0.000038     -0.002274     -0.000852
      2.05101     -0.10225      5.21433        -0.000471      0.004644      0.000350
      1.48975      3.36544      4.59269         0.000840     -0.006016     -0.003471
     -0.15899      6.28116      6.09924        -0.002472     -0.000110     -0.003472
     -0.15687      1.18290      2.60000         0.000615      0.000814      0.001139
      1.53769      6.61111      2.76388         0.003625      0.002452      0.000624
     -0.20636      4.49658      7.50826         0.003677      0.004493      0.000023
      1.69506      7.04854      5.03533         0.005728     -0.005008      0.000519
     -0.14672      1.72110      4.86265         0.000860      0.000571      0.002499
      1.62165      4.31994      2.49637        -0.001139     -0.001432      0.002414
     -0.23327      3.29346      1.11413        -0.000349      0.001762     -0.001590
 -----------------------------------------------------------------------------------
    total drift:                                0.009505     -0.005534      0.016039
```

Step 3:

```
point 1
DAV:  26    -0.127560900429E+03    0.29782E-06   -0.35295E-06 36945   0.423E-02
   1 F= -.12756090E+03 E0= -.12756090E+03  d E =0.000000E+00  mag=     1.2942
  in kB      -3.72218   -25.55407    -2.93110     0.71384    -0.13253    -0.02366
  largest force 56.1 meV/Å
point 2
DAV:  19    -0.127562050639E+03    0.53265E-06   -0.20533E-06 32835   0.227E-02
   1 F= -.12756205E+03 E0= -.12756205E+03  d E =0.000000E+00  mag=     1.2950
  in kB      -3.84609   -27.08847    -4.24227     0.86910    -0.13519    -0.06048
  largest force 31.8 meV/Å
point 3
DAV:  11    -0.127562701154E+03   -0.35419E-06   -0.25597E-06 36990   0.660E-02
   1 F= -.12756270E+03 E0= -.12756270E+03  d E =0.000000E+00  mag=     1.2947
  in kB      -4.19266   -26.72072    -3.98471     0.69086     0.00059    -0.06537
  largest force 11.9 meV/Å
point 4
DAV:  17    -0.127562450212E+03    0.36779E-06   -0.39581E-07 27870   0.226E-02
   1 F= -.12756245E+03 E0= -.12756245E+03  d E =0.000000E+00  mag=     1.2946
  in kB      -4.11207   -26.58156    -3.86349     0.80328    -0.02784    -0.04141
  largest force 14.3 meV/Å
point 5
DAV:  13    -0.127562753111E+03   -0.25089E-06   -0.20759E-06 41790   0.148E-02
   1 F= -.12756275E+03 E0= -.12756275E+03  d E =0.000000E+00  mag=     1.2945
  in kB      -4.20030   -26.74874    -4.18402     0.80478    -0.06030    -0.05144
  largest force 11.1 meV/Å
point 6
DAV:  14    -0.127562719207E+03   -0.14535E-06   -0.26111E-07 28125   0.101E-02
   1 F= -.12756272E+03 E0= -.12756272E+03  d E =0.000000E+00  mag=     1.2947
  in kB      -3.93919   -26.72301    -3.87074     0.77436    -0.08993    -0.01565
  largest force 8.9 meV/Å
```

The last point's cell, positions and forces are:

```
  volume of cell :      336.11
      direct lattice vectors                 reciprocal lattice vectors
     3.680220077 -0.035857743 -0.016029440     0.272058515  0.009928087  0.054849701
    -0.363818226  9.832104841  0.024901701     0.001024579  0.101726099  0.007673871
    -1.849754193 -0.682817308  9.298509261     0.000466250 -0.000255311  0.107618123

 POSITION                                       TOTAL-FORCE (eV/Angst)
 -----------------------------------------------------------------------------------
      1.73772      0.31203      7.83320        -0.002912     -0.002060      0.000533
     -0.40176      8.08145      1.12287        -0.001206      0.002962     -0.004363
     -0.44625      8.71188      9.05681         0.003730     -0.000101      0.000685
     -0.15739      2.27866      7.05263         0.000965     -0.000918     -0.003076
      1.63289      4.89330      8.80416         0.001005     -0.000840      0.001156
      2.04571     -0.10257      5.13719        -0.000812      0.001084      0.000421
      1.46575      3.45758      4.56619        -0.000063     -0.001772      0.000600
     -0.17442      6.47331      6.01049         0.002944     -0.000989      0.000503
     -0.19218      1.30794      2.55708         0.000088     -0.001093      0.002630
      1.51207      6.77743      2.73528         0.000927     -0.001740     -0.001528
     -0.21889      4.60152      7.32494        -0.003862     -0.002745     -0.003530
      1.67662      7.33637      5.00395        -0.007426      0.003322      0.003687
     -0.18673      1.80028      4.80598         0.004133     -0.001405      0.001015
      1.60142      4.48143      2.49920         0.001514      0.003362      0.000959
     -0.25474      3.44351      1.11750         0.000975      0.002933      0.000308
 -----------------------------------------------------------------------------------
    total drift:                               -0.008268     -0.006965     -0.013769
```

Step 4:

```
point 1
DAV:  24    -0.127396395311E+03    0.69867E-06   -0.48603E-06 32880   0.650E-02
   1 F= -.12739640E+03 E0= -.12739640E+03  d E =0.000000E+00  mag=     1.2865
  in kB      -4.46241   -30.51972    -3.33735     0.39346    -0.08671     0.13131
  largest force 98.8 meV/Å
point 2
DAV:  24    -0.127396103665E+03    0.48221E-06   -0.93426E-07 29235   0.249E-02
   1 F= -.12739610E+03 E0= -.12739610E+03  d E =0.000000E+00  mag=     1.2927
  in kB      -2.26160   -32.76484    -3.80958     1.27577    -0.32405    -0.23017
  largest force 143.8 meV/Å
point 3
DAV:  21    -0.127402301492E+03   -0.27588E-06   -0.18937E-06 32715   0.227E-02
   1 F= -.12740230E+03 E0= -.12740230E+03  d E =0.000000E+00  mag=     1.2880
  in kB      -3.67237   -31.16273    -3.28061     1.02606     0.02410    -0.09000
  largest force 21.3 meV/Å
point 4
DAV:  19    -0.127403761043E+03    0.61210E-06   -0.19012E-06 34080   0.195E-02
   1 F= -.12740376E+03 E0= -.12740376E+03  d E =0.000000E+00  mag=     1.2907
  in kB      -4.27493   -32.38355    -4.28429     0.94818    -0.07723    -0.00323
  largest force 16.5 meV/Å
point 5
DAV:  11    -0.127403852444E+03   -0.17684E-06   -0.90374E-07 31425   0.430E-02
   1 F= -.12740385E+03 E0= -.12740385E+03  d E =0.000000E+00  mag=     1.2908
  in kB      -4.06883   -32.24690    -3.93938     0.92321    -0.05320    -0.04784
  largest force 10.1 meV/Å
point 6
DAV:  15    -0.127403806128E+03   -0.24778E-07   -0.11543E-06 32895   0.135E-02
   1 F= -.12740381E+03 E0= -.12740381E+03  d E =0.000000E+00  mag=     1.2904
  in kB      -3.97505   -32.10357    -3.91727     1.04299    -0.07989    -0.08762
  largest force 9.5 meV/Å
```

The last point's cell, positions and forces are:

```
  volume of cell :      339.58
      direct lattice vectors                 reciprocal lattice vectors
     3.668629399 -0.051380198 -0.025132631     0.273115174  0.010534194  0.056385107
    -0.402150049 10.126477390  0.056025454     0.001434631  0.098766503  0.007499720
    -1.864294758 -0.668093666  9.154988578     0.000740987 -0.000575499  0.109338960

 POSITION                                       TOTAL-FORCE (eV/Angst)
 -----------------------------------------------------------------------------------
      1.69866      0.33354      7.75180         0.002672      0.003510     -0.002646
     -0.44074      8.20244      1.03204         0.002873      0.004169      0.002006
     -0.51202      8.98656      8.96281         0.000171     -0.001037     -0.001471
     -0.19805      2.33927      6.99139         0.000214     -0.002591      0.001773
      1.60600      5.02768      8.61998         0.000345     -0.001605      0.000525
      2.04375     -0.10254      5.05453        -0.000576     -0.000519      0.001282
      1.42902      3.57255      4.54939         0.003044     -0.004228     -0.002689
     -0.19884      6.68760      5.93451         0.002993      0.000674      0.000319
     -0.23550      1.45155      2.51928         0.000117     -0.002184     -0.001658
      1.48762      6.95609      2.70811        -0.000075     -0.000917     -0.000390
     -0.23785      4.70772      7.12948        -0.000729      0.000936     -0.002549
      1.64911      7.62793      4.97502        -0.008021     -0.000438     -0.000897
     -0.22763      1.88367      4.75689        -0.004718      0.007849      0.002357
      1.57937      4.66033      2.50555         0.000823     -0.003814      0.002962
     -0.27869      3.61034      1.12343         0.000868      0.000196      0.001077
 -----------------------------------------------------------------------------------
    total drift:                               -0.008043      0.020164     -0.004105
```

Step 5:

```
point 1
DAV:  24    -0.127158518038E+03    0.11845E-07   -0.28634E-06 35745   0.417E-02
   1 F= -.12715852E+03 E0= -.12715852E+03  d E =0.000000E+00  mag=     1.2963
  in kB     -10.12361   -52.77038   -13.71887     0.18360     2.92925     0.09716
  largest force 344.3 meV/Å
point 2
DAV:  23    -0.127204122013E+03    0.42853E-06   -0.14335E-06 32430   0.231E-02
   1 F= -.12720412E+03 E0= -.12720412E+03  d E =0.000000E+00  mag=     1.2825
  in kB      -4.20298   -34.67784    -3.33353     1.08974    -0.77544    -0.20683
  largest force 138.2 meV/Å
point 3
DAV:  35    -0.127196140366E+03    0.61955E-08   -0.18125E-06 33780   0.188E-02
   1 F= -.12719614E+03 E0= -.12719614E+03  d E =0.000000E+00  mag=     1.2795
  in kB      -1.93117   -32.69299    -0.76004     2.05500    -0.81429    -0.00690
  largest force 180.9 meV/Å
point 4
DAV:  23    -0.127210149484E+03   -0.15287E-06   -0.12743E-06 30030   0.283E-02
   1 F= -.12721015E+03 E0= -.12721015E+03  d E =0.000000E+00  mag=     1.2850
  in kB      -3.64900   -37.33722    -3.78115     1.09327     0.09572     0.01216
  largest force 43.0 meV/Å
point 5
DAV:  14    -0.127210365510E+03   -0.64044E-06   -0.43342E-06 48480   0.306E-02
   1 F= -.12721037E+03 E0= -.12721037E+03  d E =0.000000E+00  mag=     1.2836
  in kB      -4.25501   -36.50598    -4.28035     1.05595    -0.07060    -0.04190
  largest force 23.4 meV/Å
point 6
DAV:  18    -0.127210810184E+03   -0.15749E-06   -0.77265E-07 31125   0.153E-02
   1 F= -.12721081E+03 E0= -.12721081E+03  d E =0.000000E+00  mag=     1.2832
  in kB      -4.10332   -36.06653    -3.78823     1.11190    -0.11184    -0.01267
  largest force 14.0 meV/Å
point 7
DAV:  18    -0.127210924779E+03   -0.65765E-06   -0.94372E-07 30000   0.196E-02
   1 F= -.12721092E+03 E0= -.12721092E+03  d E =0.000000E+00  mag=     1.2826
  in kB      -3.98874   -35.35194    -3.57856     1.11960    -0.03204     0.03213
  largest force 26.4 meV/Å
point 8
DAV:  11    -0.127211360081E+03   -0.45714E-06   -0.41090E-07 28800   0.414E-02
   1 F= -.12721136E+03 E0= -.12721136E+03  d E =0.000000E+00  mag=     1.2827
  in kB      -3.80734   -35.32588    -3.63723     1.05913    -0.06602    -0.07248
  largest force 10.5 meV/Å
point 9
DAV:  15    -0.127211669415E+03   -0.40398E-06   -0.12334E-06 28755   0.352E-02
   1 F= -.12721167E+03 E0= -.12721167E+03  d E =0.000000E+00  mag=     1.2828
  in kB      -4.05215   -35.45799    -3.97585     0.93776    -0.05105     0.01992
  largest force 16.3 meV/Å
```

The last point's cell, positions and forces are:

```
  volume of cell :      340.67
      direct lattice vectors                 reciprocal lattice vectors
     3.653468936 -0.048588922 -0.016246739     0.274097645  0.009894781  0.057023991
    -0.387707345 10.430947991  0.053621666     0.001309218  0.095877805  0.007668554
    -1.836704610 -0.690630986  8.948339830     0.000489810 -0.000556569  0.111810154

 POSITION                                       TOTAL-FORCE (eV/Angst)
 -----------------------------------------------------------------------------------
      1.70782      0.30583      7.63515        -0.006747      0.000635      0.001149
     -0.43858      8.34222      0.91736         0.016067     -0.002069     -0.002138
     -0.48451      9.22598      8.79863         0.001146     -0.000432     -0.001585
     -0.19429      2.33013      6.90848         0.000165      0.000017      0.004397
      1.66553      5.12727      8.34391        -0.003314      0.002504      0.004956
      2.04833     -0.09935      4.93128         0.004830     -0.001176      0.000129
      1.38231      3.72981      4.54547        -0.003144     -0.002210      0.002217
     -0.18154      6.93402      5.81565         0.000553     -0.003380      0.003959
     -0.24813      1.60321      2.46432         0.002947      0.000830      0.000718
      1.49242      7.14837      2.63799        -0.000469     -0.003499      0.000027
     -0.11664      4.79362      6.79484        -0.011357     -0.002290      0.000414
      1.66150      7.92591      4.88672        -0.003396      0.010593      0.000778
     -0.21455      1.92615      4.69426        -0.000698      0.004338     -0.012183
      1.57167      4.85234      2.50474         0.002562      0.000335     -0.001619
     -0.27283      3.79414      1.10471         0.000855     -0.004196     -0.001219
 -----------------------------------------------------------------------------------
    total drift:                               -0.009903      0.047577      0.008229
```

Step 6:

```
point 1
DAV:  24    -0.126947012416E+03   -0.49997E-07   -0.46640E-06 40905   0.437E-02
   1 F= -.12694701E+03 E0= -.12694701E+03  d E =0.000000E+00  mag=     1.2901
  in kB     -10.39177   -55.13721   -14.00850     0.16445     2.89921     0.35681
  largest force 326.0 meV/Å
point 2
DAV:  22    -0.127009989336E+03   -0.37685E-06   -0.55778E-07 29610   0.186E-02
   1 F= -.12700999E+03 E0= -.12700999E+03  d E =0.000000E+00  mag=     1.2797
  in kB      -3.97695   -37.65055    -4.69427     1.51023    -0.93641     0.11106
  largest force 86.4 meV/Å
point 3
DAV:  25    -0.127023436243E+03   -0.73400E-06   -0.10759E-06 30270   0.258E-02
   1 F= -.12702344E+03 E0= -.12702344E+03  d E =0.000000E+00  mag=     1.2768
  in kB      -1.42392   -29.31445    -0.70856     2.61096    -0.55737     0.51893
  largest force 174.4 meV/Å
point 4
DAV:  23    -0.127051485737E+03   -0.51498E-06   -0.10319E-06 30600   0.204E-02
   1 F= -.12705149E+03 E0= -.12705149E+03  d E =0.000000E+00  mag=     1.2772
  in kB      -1.35733   -24.09315     0.75049     0.90693     1.76103     0.64355
  largest force 245.6 meV/Å
point 5
DAV:  23    -0.127055098760E+03    0.14771E-06   -0.17059E-06 30510   0.197E-02
   1 F= -.12705510E+03 E0= -.12705510E+03  d E =0.000000E+00  mag=     1.2749
  in kB      -3.96697   -28.25546    -4.76291     1.40794     0.28223     0.11979
  largest force 325.0 meV/Å
point 6
DAV:  22    -0.127089705586E+03   -0.53090E-06   -0.40463E-06 35460   0.341E-02
   1 F= -.12708971E+03 E0= -.12708971E+03  d E =0.000000E+00  mag=     1.2675
  in kB      -5.94432   -27.18782    -6.85043     1.20330    -0.20475     0.59169
  largest force 175.5 meV/Å
point 7
DAV:  20    -0.127092811970E+03   -0.28388E-06   -0.11145E-06 33420   0.163E-02
   1 F= -.12709281E+03 E0= -.12709281E+03  d E =0.000000E+00  mag=     1.2667
  in kB      -2.11704   -20.74618    -0.98652     0.56794     1.66083    -0.93738
  largest force 364.2 meV/Å
point 8
DAV:  17    -0.127102276041E+03    0.34769E-06   -0.49745E-06 37035   0.589E-02
   1 F= -.12710228E+03 E0= -.12710228E+03  d E =0.000000E+00  mag=     1.2711
  in kB      -4.20751   -25.16659    -4.62259     0.94382    -0.09413     0.67227
  largest force 53.8 meV/Å
point 9
DAV:  20    -0.127110412846E+03   -0.43516E-06   -0.20983E-06 35220   0.174E-02
   1 F= -.12711041E+03 E0= -.12711041E+03  d E =0.000000E+00  mag=     1.2669
  in kB      -3.25380   -22.81190    -3.24658     0.85085     0.32288    -0.18391
  largest force 33.8 meV/Å
point 10
DAV:  18    -0.127111646874E+03   -0.10352E-06   -0.17894E-06 36675   0.588E-02
   1 F= -.12711165E+03 E0= -.12711165E+03  d E =0.000000E+00  mag=     1.2549
  in kB      -3.86470   -20.88389    -3.85633     0.09370     0.46242    -0.56440
  largest force 53.9 meV/Å
point 11
DAV:  15    -0.127115344568E+03    0.43453E-06   -0.39160E-06 33435   0.847E-02
   1 F= -.12711534E+03 E0= -.12711534E+03  d E =0.000000E+00  mag=     1.2584
  in kB      -4.13768   -21.63708    -4.04298     0.29551     0.21608     0.02918
  largest force 30.4 meV/Å
point 12
DAV:  12    -0.127114992622E+03    0.15014E-06   -0.10506E-06 30255   0.349E-02
   1 F= -.12711499E+03 E0= -.12711499E+03  d E =0.000000E+00  mag=     1.2601
  in kB      -3.37044   -21.18887    -3.33401     0.47190    -0.02091    -0.07108
  largest force 24.5 meV/Å
point 13
DAV:  16    -0.127115659397E+03   -0.20630E-06   -0.10286E-06 31170   0.154E-02
   1 F= -.12711566E+03 E0= -.12711566E+03  d E =0.000000E+00  mag=     1.2588
  in kB      -4.07659   -21.63555    -3.93032     0.27069    -0.02506    -0.02137
  largest force 9.1 meV/Å
```

The last point's cell, positions and forces are:

```
  volume of cell :      338.32
      direct lattice vectors                 reciprocal lattice vectors
     3.652332731  0.059577872  0.088573586     0.272533048  0.001534503  0.051112386
    -0.063425233 10.752894934  0.015360788    -0.001716288  0.092976329  0.008231820
    -1.603527827 -0.788691551  8.573745148    -0.002812408 -0.000182430  0.116092364

 POSITION                                       TOTAL-FORCE (eV/Angst)
 -----------------------------------------------------------------------------------
      1.96911      0.07234      7.44677         0.004905     -0.001599      0.004812
     -0.07697      8.42245      0.79463        -0.001663      0.000198     -0.000015
      1.70929     10.20442      0.14848         0.000319     -0.000191     -0.000451
      0.07388      1.96429      6.77371         0.000105     -0.003614      0.000118
     -1.45092      5.23908      7.80661        -0.000108      0.002928      0.001825
      2.15159     -0.01057      4.63848        -0.000894     -0.002476     -0.001810
      1.23086      3.97272      4.56878        -0.001904     -0.002059      0.000267
      0.17787      7.52097      5.68067         0.001555      0.003937     -0.000746
     -0.10768      1.79063      2.32898        -0.000709     -0.003887     -0.001782
      1.77707      7.32526      2.55285        -0.000738     -0.001248     -0.001485
      0.40538      5.27561      6.31252        -0.008823      0.001914     -0.001146
      2.01741      8.36319      4.63859         0.003345      0.003336      0.005950
      0.07343      1.81483      4.57575         0.001316     -0.004032     -0.003122
      1.66393      5.03527      2.49741         0.001874      0.003329     -0.000868
     -0.10008      3.96354      1.01766         0.001418      0.003464     -0.001546
 -----------------------------------------------------------------------------------
    total drift:                                0.003135     -0.013391      0.015435
```

The table follows the longest of each kind of bond that the unstrained crystal has, which are the contacts within 1.2 times an atom's nearest distance and under 1 Å longer than the sum of the covalent radii, or else under 1.1 times that sum, counting only a cation's distances to anions. Together, the steps are:

| strain (%) | stress (GPa) | energy (meV/atom) | volume (Å³/atom) | space group | cell's moment (μB) | largest atom's moment (μB) | longest Cu–Cl (Å) | longest Cu–Te (Å) | longest Na–Cl (Å) |
| --- | --- | --- | --- | --- | --- | --- | --- | --- | --- |
| 0.00 | -0.022 | 0.00 | 21.690 | P1 | 1.29 | 0.67 | 2.776 | 2.523 | 2.882 |
| 3.00 | 0.822 | 1.72 | 21.923 | P1 | 1.30 | 0.67 | 2.826 | 2.527 | 2.952 |
| 6.09 | 1.591 | 6.77 | 22.153 | P1 | 1.30 | 0.67 | 2.877 | 2.531 | 3.115 |
| 9.27 | 2.238 | 14.80 | 22.407 | P1 | 1.29 | 0.67 | 2.952 | 2.537 | 3.392 |
| 12.55 | 2.782 | 25.40 | 22.639 | P1 | 1.29 | 0.66 | 3.032 | 2.544 | 3.717 |
| 15.93 | 3.118 | 38.21 | 22.711 | P1 | 1.28 | 0.65 | 3.046 | 2.550 | 4.029 |
| 19.39 | 1.730 | 44.61 | 22.555 | P1 | 1.26 | 0.62 | 3.360 | 2.555 | 4.404 |

In the relaxed steps the other five stresses stay within 0.034 GPa of the unstrained cell's. The first step's rise in stress over its strain is 28.1 GPa, where the elastic tensor, calculated separately, gives 28.8 for a very small one. The work of a step is the mean of stress times volume at its two ends, times its logarithmic strain, summed over the components. Up to step 5 that comes to 37.7 meV per atom, against a rise in energy of 38.2.

The highest stress is 3.12 GPa, at step 5, so the peak lies at a strain between 12.6 and 19.4%. If the curve bends downwards, no step rises by more than the one before it, so the peak is at most 2 × 3.118 − 2.782 = 3.45 GPa. The strength is then 3.12 to 3.45 GPa. At step 6 the bond that has stretched most in proportion, which need not be the longest, is Na–Cl, from 2.86 Å at rest to 4.40. By the last relaxed step a new bond has formed, Cu–Cl, from 3.78 Å at rest to 2.33, so the structure is rearranging and not only stretching. A contact that was no bond at rest counts as a new one once it comes from beyond 1.25 to within 1.15 times its atom's nearest distance at rest, or from beyond 1.5 to within 1.2, if it is then under 1 Å longer than the sum of the covalent radii.

### The pull along [1 0 0]

In Cartesian axes the pull is along (1.00, 0.00, 0.00). Each step adds a strain of 3% to the last cell.

Step 1:

```
point 1
DAV:  27    -0.127745064623E+03   -0.38409E-06   -0.57128E-06 37590   0.446E-02
   1 F= -.12774506E+03 E0= -.12774506E+03  d E =0.000000E+00  mag=     1.3130
  in kB     -14.07019    -3.19920    -2.29018     0.43118    -0.36525     0.06234
  largest force 54.0 meV/Å
point 2
DAV:  22    -0.127744638061E+03   -0.38661E-06   -0.15786E-06 31050   0.243E-02
   1 F= -.12774464E+03 E0= -.12774464E+03  d E =0.000000E+00  mag=     1.3051
  in kB     -16.85149    -4.39111    -5.11746     0.28708     0.50791    -0.19978
  largest force 70.1 meV/Å
point 3
DAV:  17    -0.127749356636E+03   -0.52225E-06   -0.37810E-06 38775   0.544E-02
   1 F= -.12774936E+03 E0= -.12774936E+03  d E =0.000000E+00  mag=     1.3116
  in kB     -15.57505    -4.62065    -4.14138    -0.05100    -0.15709     0.08050
  largest force 18.4 meV/Å
point 4
DAV:  17    -0.127749882441E+03   -0.17086E-06   -0.40232E-07 30420   0.142E-02
   1 F= -.12774988E+03 E0= -.12774988E+03  d E =0.000000E+00  mag=     1.3105
  in kB     -15.58520    -4.10636    -4.15302     0.18368    -0.04592    -0.06349
  largest force 11.6 meV/Å
point 5
DAV:  10    -0.127749999410E+03    0.53364E-06   -0.18741E-06 36210   0.293E-02
   1 F= -.12775000E+03 E0= -.12775000E+03  d E =0.000000E+00  mag=     1.3109
  in kB     -15.66538    -4.23479    -4.19868     0.03684    -0.00715    -0.12197
  largest force 4.1 meV/Å
```

The last point's cell, positions and forces are:

```
  volume of cell :      329.84
      direct lattice vectors                 reciprocal lattice vectors
     3.819478173 -0.008033601  0.010393903     0.261695833  0.008934742  0.051015916
    -0.306204813  8.960225184  0.001474524     0.000214108  0.111610406  0.007586529
    -1.855740266 -0.651256255  9.633430926    -0.000282387 -0.000026724  0.103748972

 POSITION                                       TOTAL-FORCE (eV/Angst)
 -----------------------------------------------------------------------------------
      1.88280      0.24594      8.06835        -0.000289     -0.001401      0.001716
     -0.35105      7.50968      1.23498        -0.000587      0.000426     -0.001561
     -0.31663      7.92603      9.36772        -0.000325     -0.001500     -0.001106
     -0.06048      2.10657      7.24961        -0.000457     -0.000827      0.001850
      1.75675      4.53795      9.18160         0.002454     -0.000144      0.000588
      2.15498     -0.08021      5.37412         0.000892      0.000364     -0.000863
      1.56881      3.19698      4.64685        -0.000351      0.000382      0.000412
     -0.11881      5.93029      6.19603        -0.000202     -0.001363     -0.002143
     -0.11457      0.99340      2.71580        -0.001053     -0.000325     -0.000747
      1.58968      6.28862      2.81856         0.001705      0.000826      0.002110
     -0.16602      4.35063      7.80976         0.000141     -0.000609     -0.000207
      1.81164      6.48522      5.09482         0.001137      0.001760      0.000553
     -0.09512      1.61313      4.99071        -0.003096      0.002547     -0.000670
      1.70115      4.00949      2.48117        -0.000133     -0.000158      0.000121
     -0.21255      3.02488      1.14898         0.000166      0.000023     -0.000052
 -----------------------------------------------------------------------------------
    total drift:                                0.004316      0.018867      0.011818
```

Step 2:

```
point 1
DAV:  39    -0.127648923414E+03   -0.57243E-06   -0.18437E-06 33660   0.151E-02
   1 F= -.12764892E+03 E0= -.12764892E+03  d E =0.000000E+00  mag=     1.3495
  in kB     -23.91608    -2.79168    -4.22926    -0.19214     0.20506     0.60977
  largest force 77.1 meV/Å
point 2
DAV:  22    -0.127651825133E+03   -0.41954E-06   -0.52358E-06 41190   0.308E-02
   1 F= -.12765183E+03 E0= -.12765183E+03  d E =0.000000E+00  mag=     1.3573
  in kB     -24.29845    -4.29903    -4.37347     0.07202    -0.03922    -0.15446
  largest force 23.6 meV/Å
point 3
DAV:  25    -0.127652520957E+03   -0.66877E-06   -0.54865E-06 34785   0.463E-02
   1 F= -.12765252E+03 E0= -.12765252E+03  d E =0.000000E+00  mag=     1.3661
  in kB     -23.59144    -4.35494    -4.24353     0.01670    -0.03954    -0.15705
  largest force 15.3 meV/Å
point 4
DAV:  12    -0.127652796943E+03    0.49371E-07   -0.61777E-06 37125   0.734E-02
   1 F= -.12765280E+03 E0= -.12765280E+03  d E =0.000000E+00  mag=     1.3664
  in kB     -22.83937    -3.67822    -3.65644     0.09832    -0.00025    -0.00091
  largest force 9.5 meV/Å
point 5
DAV:  15    -0.127652831382E+03    0.20743E-06   -0.28641E-06 33705   0.233E-02
   1 F= -.12765283E+03 E0= -.12765283E+03  d E =0.000000E+00  mag=     1.3659
  in kB     -23.32791    -4.32014    -4.25751     0.08821    -0.05390    -0.07885
  largest force 6.0 meV/Å
```

The last point's cell, positions and forces are:

```
  volume of cell :      334.09
      direct lattice vectors                 reciprocal lattice vectors
     3.934070394 -0.022528404  0.013616120     0.254067241  0.009733373  0.051473192
    -0.348437748  8.935205503  0.030247301     0.000615535  0.111916053  0.007324477
    -1.900792555 -0.611134539  9.497711340    -0.000366196 -0.000370372  0.105191404

 POSITION                                       TOTAL-FORCE (eV/Angst)
 -----------------------------------------------------------------------------------
      1.95218      0.26595      8.00596        -0.001373      0.001870      0.001546
     -0.39628      7.48820      1.24812        -0.001050      0.000681     -0.000470
     -0.34711      7.92401      9.27522        -0.001176     -0.000645      0.000215
     -0.06233      2.11581      7.19489         0.000198     -0.002038      0.000548
      1.80823      4.58230      9.01101        -0.000498      0.000828     -0.002385
      2.23202     -0.07109      5.33017        -0.000118     -0.000752     -0.000467
      1.59503      3.17414      4.60221        -0.000860     -0.001213      0.000031
     -0.12068      5.93831      6.07471        -0.001073      0.001189      0.000608
     -0.13361      1.00826      2.68616        -0.000700     -0.000227     -0.000329
      1.60724      6.26606      2.79458         0.000375     -0.001399      0.000021
     -0.18667      4.37195      7.70361         0.003563      0.000876      0.000303
      1.85951      6.46378      5.06024         0.005473      0.002193      0.000963
     -0.10620      1.61995      4.94777        -0.001087     -0.000370     -0.001895
      1.74507      3.98399      2.43347        -0.001035      0.000728      0.001233
     -0.23271      3.04844      1.13568        -0.000637     -0.001722      0.000078
 -----------------------------------------------------------------------------------
    total drift:                                0.011413      0.014328      0.002072
```

Step 3:

```
point 1
DAV:  28    -0.127509738610E+03   -0.48321E-06   -0.20497E-06 30705   0.318E-02
   1 F= -.12750974E+03 E0= -.12750974E+03  d E =0.000000E+00  mag=     1.4226
  in kB     -31.89460    -3.24299    -3.78323     0.14526     0.32086    -0.90727
  largest force 72.0 meV/Å
point 2
DAV:  24    -0.127515457718E+03   -0.85107E-07   -0.35172E-06 28710   0.509E-02
   1 F= -.12751546E+03 E0= -.12751546E+03  d E =0.000000E+00  mag=     1.4375
  in kB     -30.90022    -4.74160    -4.58713     0.41950    -0.00457    -0.35295
  largest force 82.0 meV/Å
point 3
DAV:  14    -0.127516651794E+03   -0.95435E-07   -0.21832E-06 30165   0.530E-02
   1 F= -.12751665E+03 E0= -.12751665E+03  d E =0.000000E+00  mag=     1.4367
  in kB     -30.63815    -4.14151    -4.01196     0.10693    -0.13865     0.01492
  largest force 21.3 meV/Å
point 4
DAV:  16    -0.127516955883E+03    0.71850E-08   -0.15254E-06 33525   0.357E-02
   1 F= -.12751696E+03 E0= -.12751696E+03  d E =0.000000E+00  mag=     1.4387
  in kB     -30.70562    -4.06627    -3.82142    -0.06776     0.04936    -0.01648
  largest force 18.9 meV/Å
point 5
DAV:  12    -0.127517085160E+03    0.35762E-06   -0.63142E-06 43185   0.886E-02
   1 F= -.12751709E+03 E0= -.12751709E+03  d E =0.000000E+00  mag=     1.4374
  in kB     -30.23807    -3.64118    -3.67983     0.13367    -0.06385     0.03667
  largest force 31.6 meV/Å
point 6
DAV:  16    -0.127517085723E+03    0.58499E-07   -0.10029E-06 31125   0.219E-02
   1 F= -.12751709E+03 E0= -.12751709E+03  d E =0.000000E+00  mag=     1.4377
  in kB     -30.72486    -4.18250    -3.95077     0.04162    -0.04220    -0.03443
  largest force 15.5 meV/Å
point 7
DAV:  11    -0.127517124036E+03   -0.53533E-07   -0.80473E-07 31725   0.372E-02
   1 F= -.12751712E+03 E0= -.12751712E+03  d E =0.000000E+00  mag=     1.4373
  in kB     -30.69521    -4.29491    -4.12333     0.11361    -0.11969    -0.00771
  largest force 8.6 meV/Å
```

The last point's cell, positions and forces are:

```
  volume of cell :      337.98
      direct lattice vectors                 reciprocal lattice vectors
     4.052065557 -0.031121192 -0.007115988     0.246958463  0.010059900  0.053233127
    -0.378550271  8.874623905  0.079055320     0.000877206  0.112657589  0.006809636
    -2.003777127 -0.552604516  9.400328157     0.000179569 -0.000939818  0.106362294

 POSITION                                       TOTAL-FORCE (eV/Angst)
 -----------------------------------------------------------------------------------
      1.98264      0.33253      7.96528         0.001174      0.000569      0.001324
     -0.36748      7.42373      1.27542         0.000782      0.000713     -0.000429
     -0.38855      7.90090      9.20854        -0.000857      0.000193      0.000529
     -0.11590      2.15218      7.15262        -0.001319     -0.000565     -0.003314
      1.81617      4.62734      8.86618         0.006830      0.001104      0.001279
      2.26759     -0.05812      5.31253         0.000464     -0.002538     -0.002912
      1.57279      3.14501      4.55947         0.000492      0.000887     -0.001458
     -0.19478      5.92112      5.95500        -0.007661     -0.002357      0.003215
     -0.20433      0.99991      2.68030         0.000409      0.000048      0.000527
      1.71265      6.22626      2.76539         0.000202      0.001735      0.005132
     -0.21950      4.42282      7.65691        -0.003626      0.002276     -0.000123
      1.83518      6.44902      5.05624         0.002092     -0.001768     -0.005215
     -0.16405      1.62977      4.92325         0.000111      0.000387      0.001632
      1.77448      3.94297      2.38588         0.000737     -0.001334     -0.002580
     -0.26984      3.04742      1.14171         0.000170      0.000651      0.002395
 -----------------------------------------------------------------------------------
    total drift:                               -0.005032     -0.005569     -0.001442
```

Step 4:

```
point 1
DAV:  26    -0.127318829265E+03   -0.58302E-07   -0.23816E-06 32085   0.406E-02
   1 F= -.12731883E+03 E0= -.12731883E+03  d E =0.000000E+00  mag=     1.4852
  in kB     -39.48762    -3.26578    -2.81419     0.26958    -0.22993    -0.14569
  largest force 40.5 meV/Å
point 2
DAV:  19    -0.127320621822E+03   -0.53876E-06   -0.34814E-06 34185   0.573E-02
   1 F= -.12732062E+03 E0= -.12732062E+03  d E =0.000000E+00  mag=     1.4932
  in kB     -40.02858    -3.87956    -4.11916    -0.02759     0.11956    -0.04150
  largest force 16.7 meV/Å
point 3
DAV:  17    -0.127320589090E+03   -0.18703E-06   -0.21788E-06 28485   0.522E-02
   1 F= -.12732059E+03 E0= -.12732059E+03  d E =0.000000E+00  mag=     1.4952
  in kB     -39.99369    -4.21592    -3.99078     0.06454     0.01899    -0.08564
  largest force 17.6 meV/Å
point 4
DAV:  26    -0.127320591587E+03    0.38750E-06   -0.19706E-06 29070   0.499E-02
   1 F= -.12732059E+03 E0= -.12732059E+03  d E =0.000000E+00  mag=     1.4950
  in kB     -40.19501    -4.43208    -4.15886     0.06335     0.00634    -0.07763
  largest force 21.7 meV/Å
point 5
DAV:  16    -0.127320033948E+03    0.37867E-06   -0.53512E-06 39345   0.872E-02
   1 F= -.12732003E+03 E0= -.12732003E+03  d E =0.000000E+00  mag=     1.4924
  in kB     -39.70938    -3.65994    -3.98949     0.13651    -0.06007    -0.00089
  largest force 23.5 meV/Å
point 6
DAV:  17    -0.127320883118E+03   -0.32453E-06   -0.50647E-06 40800   0.408E-02
   1 F= -.12732088E+03 E0= -.12732088E+03  d E =0.000000E+00  mag=     1.4936
  in kB     -39.82813    -3.84063    -3.68029     0.10716    -0.08098    -0.08502
  largest force 8.3 meV/Å
```

The last point's cell, positions and forces are:

```
  volume of cell :      341.84
      direct lattice vectors                 reciprocal lattice vectors
     4.173698186 -0.044311454 -0.007242134     0.239803513  0.010803686  0.053680480
    -0.418585772  8.793058888  0.100239278     0.001218662  0.113708966  0.006589018
    -2.062269486 -0.517775621  9.316856887     0.000173291 -0.001214987  0.107303170

 POSITION                                       TOTAL-FORCE (eV/Angst)
 -----------------------------------------------------------------------------------
      2.04930      0.36219      7.93922        -0.002639     -0.003581      0.007059
     -0.38805      7.35409      1.27970         0.003168      0.002337      0.000578
     -0.41635      7.84039      9.13992         0.000989      0.000492     -0.000544
     -0.13460      2.16374      7.11925        -0.000471     -0.000465      0.000501
      1.85536      4.62244      8.75976         0.000507      0.000308     -0.001338
      2.35302     -0.06709      5.30837        -0.000503     -0.001482     -0.000763
      1.58642      3.10119      4.52800        -0.001106      0.000529      0.000069
     -0.22525      5.86890      5.84905        -0.001046      0.000473      0.000056
     -0.23205      0.98339      2.67919        -0.000736     -0.000691     -0.000586
      1.75268      6.17152      2.73191        -0.000472      0.001961     -0.000412
     -0.24512      4.44403      7.61625         0.002481      0.001167     -0.001471
      1.86904      6.38248      5.02347         0.001170      0.000645     -0.001138
     -0.18072      1.62140      4.90681        -0.000449     -0.000415     -0.000079
      1.82589      3.88201      2.35008         0.000541     -0.000329      0.000148
     -0.29089      3.03961      1.14451        -0.001434     -0.000949     -0.002078
 -----------------------------------------------------------------------------------
    total drift:                                0.024212      0.002245      0.012580
```

Step 5:

```
point 1
DAV:  26    -0.127065142951E+03    0.19117E-06   -0.45704E-06 33165   0.701E-02
   1 F= -.12706514E+03 E0= -.12706514E+03  d E =0.000000E+00  mag=     1.5532
  in kB     -47.12561    -3.53341    -2.28615     0.17906    -0.30323    -0.13496
  largest force 54.9 meV/Å
point 2
DAV:  19    -0.127066749765E+03   -0.14468E-06   -0.48733E-06 33840   0.739E-02
   1 F= -.12706675E+03 E0= -.12706675E+03  d E =0.000000E+00  mag=     1.5570
  in kB     -47.76424    -3.55694    -4.07431     0.07743     0.30518     0.11392
  largest force 37.7 meV/Å
point 3
DAV:  25    -0.127066755362E+03   -0.44909E-06   -0.48140E-06 38925   0.660E-02
   1 F= -.12706676E+03 E0= -.12706676E+03  d E =0.000000E+00  mag=     1.5570
  in kB     -48.03656    -3.92650    -4.21594     0.09652     0.28311     0.07790
  largest force 38.7 meV/Å
point 4
DAV:  20    -0.127066973089E+03   -0.50502E-06   -0.16638E-06 39960   0.132E-02
   1 F= -.12706697E+03 E0= -.12706697E+03  d E =0.000000E+00  mag=     1.5634
  in kB     -47.27726    -3.77722    -3.44211     0.05808    -0.25574    -0.25170
  largest force 33.0 meV/Å
point 5
DAV:  17    -0.127067756502E+03    0.79501E-07   -0.65905E-06 42075   0.685E-02
   1 F= -.12706776E+03 E0= -.12706776E+03  d E =0.000000E+00  mag=     1.5578
  in kB     -47.62126    -3.43300    -3.84205     0.07215     0.06083    -0.08061
  largest force 8.4 meV/Å
point 6
DAV:  18    -0.127068253141E+03    0.65994E-06   -0.29152E-06 28170   0.600E-02
   1 F= -.12706825E+03 E0= -.12706825E+03  d E =0.000000E+00  mag=     1.5605
  in kB     -47.59399    -4.09835    -3.72212     0.13591    -0.12493    -0.12557
  largest force 12.4 meV/Å
point 7
DAV:  15    -0.127068106532E+03   -0.55737E-06   -0.97358E-07 29640   0.283E-02
   1 F= -.12706811E+03 E0= -.12706811E+03  d E =0.000000E+00  mag=     1.5607
  in kB     -47.66095    -4.28905    -3.84395     0.11297    -0.11544    -0.07107
  largest force 37.7 meV/Å
point 8
DAV:  12    -0.127068335920E+03    0.14784E-06   -0.64836E-06 40005   0.766E-02
   1 F= -.12706834E+03 E0= -.12706834E+03  d E =0.000000E+00  mag=     1.5599
  in kB     -47.48863    -3.71119    -3.83700     0.12828    -0.05796    -0.03713
  largest force 17.2 meV/Å
point 9
DAV:   9    -0.127068384763E+03    0.19529E-06   -0.22047E-06 43890   0.461E-02
   1 F= -.12706838E+03 E0= -.12706838E+03  d E =0.000000E+00  mag=     1.5599
  in kB     -47.68149    -3.95898    -4.02797     0.13855    -0.06969     0.00331
  largest force 3.9 meV/Å
point 10
DAV:  10    -0.127067998998E+03    0.13407E-06   -0.72496E-06 47790   0.114E-01
   1 F= -.12706800E+03 E0= -.12706800E+03  d E =0.000000E+00  mag=     1.5602
  in kB     -47.82836    -4.05524    -3.58897    -0.03295     0.05453    -0.14025
  largest force 10.7 meV/Å
```

The last point's cell, positions and forces are:

```
  volume of cell :      345.48
      direct lattice vectors                 reciprocal lattice vectors
     4.299010031 -0.058204364 -0.003968697     0.232818837  0.011619795  0.053970075
    -0.460528986  8.707342190  0.111956279     0.001560866  0.114844890  0.006476367
    -2.115335652 -0.491814931  9.231129917     0.000081164 -0.001387857  0.108273757

 POSITION                                       TOTAL-FORCE (eV/Angst)
 -----------------------------------------------------------------------------------
      2.13172      0.37203      7.91498         0.001728      0.000986     -0.001089
     -0.39764      7.26876      1.27727         0.004625     -0.000094     -0.001854
     -0.42747      7.75989      9.05970        -0.001147     -0.000456      0.000839
     -0.14847      2.17042      7.08704        -0.001639      0.000867      0.000494
      1.89239      4.60293      8.64955         0.001600      0.001063      0.001487
      2.44998     -0.07769      5.30413        -0.003413     -0.000940      0.000064
      1.59732      3.06037      4.49457        -0.003888     -0.001305     -0.001859
     -0.25270      5.82151      5.74653         0.000806     -0.001552     -0.000617
     -0.25554      0.96353      2.67462        -0.002735      0.000165     -0.002416
      1.79707      6.11212      2.69295         0.002522     -0.001038     -0.000485
     -0.28074      4.46018      7.56224         0.010554      0.000966      0.001024
      1.90768      6.30645      4.98042        -0.002942      0.000876      0.002928
     -0.18547      1.60614      4.88974        -0.002665      0.000778      0.000492
      1.86907      3.81530      2.30963         0.000189      0.000692      0.000386
     -0.31913      3.02905      1.14265        -0.003594     -0.001008      0.000607
 -----------------------------------------------------------------------------------
    total drift:                                0.014305     -0.001582      0.004290
```

Step 6:

```
point 1
DAV:  30    -0.126741953346E+03    0.69075E-06   -0.88312E-07 28155   0.533E-02
   1 F= -.12674195E+03 E0= -.12674195E+03  d E =0.000000E+00  mag=     1.6627
  in kB     -60.42473    -9.76724   -10.07980    -1.90945    -0.40832     0.68480
  largest force 194.8 meV/Å
point 2
DAV:  51    -0.126761893401E+03    0.45469E-06   -0.95242E-07 31185   0.120E-02
   1 F= -.12676189E+03 E0= -.12676189E+03  d E =0.000000E+00  mag=     1.7937
  in kB     -49.61644    -3.57172    -3.12435     1.40262     0.12048    -0.56118
  largest force 135.9 meV/Å
point 3
DAV:  89    -0.126764450141E+03   -0.40311E-05   -0.16494E-06 28830   0.202E-02
   1 F= -.12676445E+03 E0= -.12676445E+03  d E =0.000000E+00  mag=     1.8011
  in kB     -50.33004    -1.96022    -1.79058     0.59429     0.44154     0.44597
  largest force 122.4 meV/Å
point 4
DAV:  42    -0.126764391359E+03    0.25858E-05   -0.44517E-06 32700   0.262E-02
   1 F= -.12676439E+03 E0= -.12676439E+03  d E =0.000000E+00  mag=     1.8015
  in kB     -49.43446    -1.36249    -0.46297     0.63179     0.41011     0.44332
  largest force 122.4 meV/Å
point 5
DAV:  95    -0.126760009441E+03    0.41747E-06   -0.91291E-07 35655   0.149E-02
   1 F= -.12676001E+03 E0= -.12676001E+03  d E =0.000000E+00  mag=     1.8491
  in kB     -49.31379    -2.79759    -3.02928    -0.46268     0.14510    -0.84941
  largest force 195.2 meV/Å
point 6
DAV:  79    -0.126768492572E+03   -0.42367E-06   -0.40146E-07 31005   0.865E-03
   1 F= -.12676849E+03 E0= -.12676849E+03  d E =0.000000E+00  mag=     1.8089
  in kB     -52.07475    -4.19573    -4.78637     0.10401     0.01038     0.02080
  largest force 46.1 meV/Å
point 7
DAV:  35    -0.126768917673E+03   -0.65090E-06   -0.95423E-07 36405   0.886E-03
   1 F= -.12676892E+03 E0= -.12676892E+03  d E =0.000000E+00  mag=     1.7171
  in kB     -51.33434    -3.39371    -2.98123     0.22413     0.05237     0.05289
  largest force 20.2 meV/Å
point 8
DAV:  56    -0.126767868568E+03   -0.36504E-06   -0.17128E-06 39420   0.109E-02
   1 F= -.12676787E+03 E0= -.12676787E+03  d E =0.000000E+00  mag=     1.8167
  in kB     -52.07344    -4.32354    -4.19701    -0.13254    -0.25204    -0.34309
  largest force 28.3 meV/Å
point 9
DAV:  59    -0.126768949847E+03    0.53980E-06   -0.12948E-07 29970   0.732E-03
   1 F= -.12676895E+03 E0= -.12676895E+03  d E =0.000000E+00  mag=     1.7258
  in kB     -52.40770    -4.60644    -4.23342     0.18265     0.01281     0.01220
  largest force 19.0 meV/Å
point 10
DAV:  33    -0.126769476497E+03    0.37414E-06   -0.21017E-07 29400   0.917E-03
   1 F= -.12676948E+03 E0= -.12676948E+03  d E =0.000000E+00  mag=     1.8159
  in kB     -51.20322    -2.80035    -3.02059    -0.13649    -0.21615    -0.27107
  largest force 19.1 meV/Å
point 11
DAV:  19    -0.126769555245E+03    0.57123E-06   -0.11955E-06 39090   0.134E-02
   1 F= -.12676956E+03 E0= -.12676956E+03  d E =0.000000E+00  mag=     1.7843
  in kB     -52.31258    -4.41808    -3.91292     0.13365    -0.18943    -0.05461
  largest force 11.9 meV/Å
```

The last point's cell, positions and forces are:

```
  volume of cell :      350.57
      direct lattice vectors                 reciprocal lattice vectors
     4.428203392 -0.083026769 -0.001783736     0.226088456  0.012877433  0.054097682
    -0.523932789  8.627840054  0.135878741     0.002176286  0.115938751  0.006176288
    -2.170926938 -0.448264066  9.179580247     0.000011719 -0.001713656  0.108856532

 POSITION                                       TOTAL-FORCE (eV/Angst)
 -----------------------------------------------------------------------------------
      2.21218      0.40340      7.91664        -0.009007     -0.005973      0.004874
     -0.42122      7.19518      1.29855        -0.001209     -0.005644      0.001256
     -0.45757      7.69381      9.01394         0.000599      0.000071     -0.003527
     -0.18341      2.21018      7.07343        -0.003332     -0.000369     -0.000199
      1.92520      4.59539      8.58856         0.008172      0.004941     -0.002087
      2.54760     -0.09808      5.33275        -0.001764     -0.008236     -0.000916
      1.59687      3.00695      4.47174         0.000705      0.006445      0.004971
     -0.29313      5.77315      5.66137        -0.001822      0.000847      0.000795
     -0.30009      0.94231      2.68763         0.003665     -0.002914      0.002276
      1.82982      6.04278      2.67391        -0.002165      0.004179     -0.006475
     -0.31216      4.51102      7.54518        -0.009583      0.002009      0.002897
      1.93597      6.24282      4.95176         0.004744     -0.005909      0.003220
     -0.21262      1.59964      4.89236         0.007717      0.005292     -0.002756
      1.91915      3.73673      2.28528         0.001105      0.001072     -0.003968
     -0.35295      3.02253      1.15970         0.002175      0.004191     -0.000360
 -----------------------------------------------------------------------------------
    total drift:                                0.005036      0.002051      0.011367
```

The table follows the longest of each kind of bond that the unstrained crystal has, which are the contacts within 1.2 times an atom's nearest distance and under 1 Å longer than the sum of the covalent radii, or else under 1.1 times that sum, counting only a cation's distances to anions. Together, the steps are:

| strain (%) | stress (GPa) | energy (meV/atom) | volume (Å³/atom) | space group | cell's moment (μB) | largest atom's moment (μB) | longest Cu–Cl (Å) | longest Cu–Te (Å) | longest Na–Cl (Å) |
| --- | --- | --- | --- | --- | --- | --- | --- | --- | --- |
| 0.00 | -0.021 | 0.00 | 21.690 | P1 | 1.29 | 0.67 | 2.776 | 2.523 | 2.882 |
| 3.00 | 1.122 | 2.32 | 21.990 | P1 | 1.31 | 0.67 | 2.842 | 2.531 | 2.872 |
| 6.09 | 1.894 | 8.80 | 22.273 | P1 | 1.37 | 0.67 | 2.911 | 2.544 | 2.872 |
| 9.27 | 2.636 | 17.84 | 22.532 | P1 | 1.44 | 0.66 | 2.986 | 2.555 | 2.894 |
| 12.55 | 3.554 | 30.92 | 22.790 | P1 | 1.49 | 0.65 | 3.071 | 2.578 | 2.947 |
| 15.93 | 4.358 | 47.78 | 23.032 | P1 | 1.56 | 0.65 | 3.155 | 2.602 | 3.020 |
| 19.42 | 4.813 | 67.68 | 23.372 | P1 | 1.79 | 0.64 | 3.270 | 2.634 | 3.117 |

In the relaxed steps the other five stresses stay within 0.046 GPa of the unstrained cell's. The first step's rise in stress over its strain is 38.1 GPa, where the elastic tensor, calculated separately, gives 40.6 for a very small one. The work of a step is the mean of stress times volume at its two ends, times its logarithmic strain, summed over the components. Up to step 6 that comes to 67.5 meV per atom, against a rise in energy of 67.7.

The stress was at its highest in the last relaxed step, and the steps ended there, so that stress, 4.81 GPa at a strain of 19.4%, is only a lower bound on this path's strength.

### The shear on (0 0 −1) along [1 0 0]

In Cartesian axes the plane's normal is (0.00, 0.00, -1.00), and the side that it faces slides along (1.00, 0.00, 0.00). Each step adds a strain of 4% to the last cell. Step 8, where the stress falls, started without a guess.

Step 1:

```
point 1
DAV:  28    -0.127768226101E+03   -0.23578E-06   -0.25861E-06 39210   0.165E-02
   1 F= -.12776823E+03 E0= -.12776823E+03  d E =0.000000E+00  mag=     1.2966
  in kB      -4.01754    -4.30291    -4.08192     0.26483    -0.13477     3.04023
  largest force 35.8 meV/Å
point 2
DAV:  14    -0.127768792469E+03   -0.27854E-06   -0.55792E-06 48030   0.539E-02
   1 F= -.12776879E+03 E0= -.12776879E+03  d E =0.000000E+00  mag=     1.2925
  in kB      -4.80270    -4.51932    -4.58467     0.23693     0.02641     3.41107
  largest force 34.1 meV/Å
point 3
DAV:  17    -0.127769493931E+03    0.26185E-06   -0.26291E-06 38910   0.312E-02
   1 F= -.12776949E+03 E0= -.12776949E+03  d E =0.000000E+00  mag=     1.2941
  in kB      -4.28134    -4.21349    -4.09862    -0.09240    -0.11084     3.54380
  largest force 11.0 meV/Å
point 4
DAV:  15    -0.127769647487E+03   -0.73526E-06   -0.19407E-06 32685   0.240E-02
   1 F= -.12776965E+03 E0= -.12776965E+03  d E =0.000000E+00  mag=     1.2950
  in kB      -4.05170    -4.12489    -4.06677     0.12031    -0.05580     3.36468
  largest force 8.2 meV/Å
```

The last point's cell, positions and forces are:

```
  volume of cell :      325.28
      direct lattice vectors                 reciprocal lattice vectors
     3.705809948 -0.039970233  0.002654588     0.269923502  0.011235713  0.061739801
    -0.374975641  9.006380390  0.000350367     0.001192721  0.111081762  0.007520963
    -2.203348739 -0.636396279  9.748751389    -0.000073543 -0.000007052  0.102560157

 POSITION                                       TOTAL-FORCE (eV/Angst)
 -----------------------------------------------------------------------------------
      1.48100      0.21215      8.10672         0.000652     -0.001442     -0.007980
     -0.38291      7.55657      1.26233         0.001705     -0.000402      0.002052
     -0.75130      7.96292      9.45971        -0.000312      0.000595      0.001294
     -0.36542      2.12697      7.30241         0.000813      0.001472      0.002778
      1.34627      4.53323      9.32863        -0.002550      0.000459      0.001888
      1.78652     -0.09178      5.40181        -0.004805     -0.001873      0.000026
      1.27895      3.23016      4.69371         0.003797      0.001837      0.000271
     -0.42333      5.97343      6.32157        -0.000170      0.001446      0.002493
     -0.35536      0.99998      2.73721         0.000501      0.001938      0.000543
      1.49348      6.30249      2.86970        -0.000159      0.001649     -0.001083
     -0.51356      4.35145      7.89269        -0.002767      0.000242     -0.000187
      1.43661      6.50843      5.15086         0.000388     -0.003321     -0.000293
     -0.36177      1.63018      5.02703        -0.003503      0.003260      0.001519
      1.53557      4.02863      2.53349         0.001861     -0.001170      0.001609
     -0.32819      3.02513      1.16315         0.004549     -0.004687     -0.004929
 -----------------------------------------------------------------------------------
    total drift:                                0.001754     -0.009806      0.003981
```

Step 2:

```
point 1
DAV:  25    -0.127726727151E+03   -0.50302E-06   -0.19610E-06 31410   0.393E-02
   1 F= -.12772673E+03 E0= -.12772673E+03  d E =0.000000E+00  mag=     1.2948
  in kB      -3.89027    -4.49054    -4.53237     0.05266    -0.11599     6.63901
  largest force 43.6 meV/Å
point 2
DAV:  18    -0.127727961724E+03   -0.28358E-06   -0.12453E-06 33105   0.229E-02
   1 F= -.12772796E+03 E0= -.12772796E+03  d E =0.000000E+00  mag=     1.2944
  in kB      -4.14935    -4.08140    -3.97676    -0.00934    -0.21895     6.68407
  largest force 11.7 meV/Å
point 3
DAV:  17    -0.127728042348E+03    0.14796E-06   -0.12462E-06 33180   0.250E-02
   1 F= -.12772804E+03 E0= -.12772804E+03  d E =0.000000E+00  mag=     1.2950
  in kB      -4.41938    -4.29840    -4.23523     0.11542    -0.04584     6.64926
  largest force 6.4 meV/Å
```

The last point's cell, positions and forces are:

```
  volume of cell :      324.63
      direct lattice vectors                 reciprocal lattice vectors
     3.701366642 -0.076876510  0.002711099     0.270407415  0.013964273  0.072493972
    -0.464796416  8.999462023  0.000185618     0.002304821  0.111236635  0.007560516
    -2.583526040 -0.609436122  9.754120390    -0.000075202 -0.000005998  0.102500484

 POSITION                                       TOTAL-FORCE (eV/Angst)
 -----------------------------------------------------------------------------------
      1.15240      0.18436      8.08382        -0.002012      0.002183     -0.003086
     -0.44546      7.57266      1.27287         0.003258     -0.002614      0.003498
     -1.18855      7.94550      9.44011        -0.000622     -0.000417     -0.000157
     -0.65646      2.13162      7.30052        -0.000051      0.002581      0.000841
     -2.72590      4.59611      9.34426         0.002278     -0.001090      0.001003
      1.51348     -0.11189      5.38550        -0.002694      0.004085      0.000133
      1.04303      3.22665      4.70134         0.002536      0.002966     -0.000687
     -0.71599      5.96788      6.33372         0.000141     -0.000262     -0.000896
     -0.58280      1.00587      2.73905         0.000196      0.000238     -0.001526
      1.41709      6.28737      2.88742        -0.002218     -0.000962      0.000071
     -0.88944      4.34923      7.90785         0.003694     -0.000870     -0.000144
      1.13789      6.48279      5.15632         0.000477     -0.002049      0.000936
     -0.61869      1.64215      5.02465         0.001876     -0.006039      0.000970
      1.42239      4.01360      2.54603        -0.001696      0.000333     -0.000263
     -0.44690      3.02973      1.16772        -0.005163      0.001916     -0.000693
 -----------------------------------------------------------------------------------
    total drift:                                0.008786     -0.004427     -0.012231
```

Step 3:

```
point 1
DAV:  28    -0.127660884962E+03   -0.53096E-06   -0.30288E-06 41850   0.174E-02
   1 F= -.12766088E+03 E0= -.12766088E+03  d E =0.000000E+00  mag=     1.2949
  in kB      -3.80120    -4.76297    -4.09404     0.08980    -0.37778     9.68125
  largest force 23.9 meV/Å
point 2
DAV:  14    -0.127662055086E+03    0.14707E-06   -0.55940E-07 28515   0.221E-02
   1 F= -.12766206E+03 E0= -.12766206E+03  d E =0.000000E+00  mag=     1.2952
  in kB      -4.45699    -4.32754    -4.33372    -0.07584    -0.14698     9.47304
  largest force 10.7 meV/Å
point 3
DAV:  15    -0.127662112795E+03    0.18845E-07   -0.52435E-07 29280   0.178E-02
   1 F= -.12766211E+03 E0= -.12766211E+03  d E =0.000000E+00  mag=     1.2954
  in kB      -4.23360    -4.17638    -4.20884     0.04854    -0.06075     9.37548
  largest force 9.8 meV/Å
```

The last point's cell, positions and forces are:

```
  volume of cell :      323.48
      direct lattice vectors                 reciprocal lattice vectors
     3.690336666 -0.117536781  0.002851000     0.271457856  0.017084881  0.083206451
    -0.563163413  8.989625575 -0.008551581     0.003544283  0.111468740  0.007743810
    -2.957416399 -0.584589236  9.768491993    -0.000076124  0.000092596  0.102352441

 POSITION                                       TOTAL-FORCE (eV/Angst)
 -----------------------------------------------------------------------------------
      0.82563      0.14235      8.06082         0.000583     -0.003784      0.000081
     -0.50870      7.59937      1.29336         0.000771      0.002114      0.001433
     -1.62384      7.90800      9.41332         0.000655     -0.000035     -0.001271
     -0.94298      2.12636      7.29419        -0.000483      0.002997      0.001400
     -3.07720      4.61255      9.37184         0.001703      0.001772      0.002170
      1.22995     -0.14163      5.36214        -0.001547      0.001951      0.001686
      0.79812      3.21808      4.70512        -0.000204      0.003673     -0.000524
     -0.99859      5.94818      6.35094         0.003120     -0.002164     -0.001344
     -0.83369      1.01881      2.73256        -0.000771      0.001700     -0.001175
      1.32690      6.27576      2.91951        -0.001559     -0.000160      0.000579
     -1.24807      4.33434      7.93004        -0.005587      0.000785     -0.002794
      0.85095      6.45196      5.16431        -0.005666     -0.004445     -0.001213
     -0.88600      1.65138      5.01673         0.006435     -0.006879      0.002651
      1.28417      4.00626      2.56206         0.004316      0.001853     -0.001183
      3.10350      2.92613      1.17289        -0.001766      0.000621     -0.000497
 -----------------------------------------------------------------------------------
    total drift:                                0.000510     -0.011852     -0.004159
```

Step 4:

```
point 1
DAV:  26    -0.127572999756E+03    0.14107E-06   -0.18963E-06 29625   0.505E-02
   1 F= -.12757300E+03 E0= -.12757300E+03  d E =0.000000E+00  mag=     1.2922
  in kB      -3.84756    -4.30641    -4.13325    -0.21804    -0.18681    11.49441
  largest force 41.3 meV/Å
point 2
DAV:  27    -0.127569779624E+03    0.72925E-06   -0.36081E-06 41655   0.359E-02
   1 F= -.12756978E+03 E0= -.12756978E+03  d E =0.000000E+00  mag=     1.2931
  in kB      -4.26012    -3.46516    -5.00727    -0.70179    -0.28367    11.89145
  largest force 133.6 meV/Å
point 3
DAV:  20    -0.127576183873E+03   -0.13201E-06   -0.32283E-06 35865   0.320E-02
   1 F= -.12757618E+03 E0= -.12757618E+03  d E =0.000000E+00  mag=     1.2937
  in kB      -4.61467    -4.61329    -4.72431     0.01042    -0.18723    11.68848
  largest force 19.9 meV/Å
point 4
DAV:  15    -0.127576657073E+03    0.55046E-07   -0.10767E-06 32355   0.331E-02
   1 F= -.12757666E+03 E0= -.12757666E+03  d E =0.000000E+00  mag=     1.2932
  in kB      -4.48526    -4.55389    -4.03839    -0.08252    -0.04562    11.31355
  largest force 17.0 meV/Å
point 5
DAV:  11    -0.127576994871E+03    0.63121E-06   -0.39322E-07 29865   0.315E-02
   1 F= -.12757699E+03 E0= -.12757699E+03  d E =0.000000E+00  mag=     1.2932
  in kB      -4.22761    -4.18169    -4.30044     0.07622    -0.11283    11.29449
  largest force 6.2 meV/Å
```

The last point's cell, positions and forces are:

```
  volume of cell :      321.53
      direct lattice vectors                 reciprocal lattice vectors
     3.672090219 -0.167428245  0.003129038     0.273202757  0.021019251  0.093973040
    -0.682111211  8.980538732 -0.025640660     0.005088857  0.111761491  0.008082078
    -3.322217940 -0.556183838  9.782908651    -0.000074045  0.000286200  0.102210214

 POSITION                                       TOTAL-FORCE (eV/Angst)
 -----------------------------------------------------------------------------------
      0.51065      0.06509      8.02157        -0.000372     -0.003892      0.004797
     -0.57862      7.66029      1.33426        -0.000249      0.004838     -0.002761
     -2.06020      7.86840      9.38673        -0.000446      0.000132     -0.000650
     -1.22437      2.10702      7.27928         0.000586     -0.000806     -0.001037
     -3.44657      4.63389      9.39651        -0.000774     -0.000859     -0.001456
      0.93810     -0.18472      5.31896        -0.003134      0.004089     -0.000598
      0.54550      3.20926      4.70211         0.002843     -0.001556      0.001519
     -1.27987      5.92532      6.38090         0.001178     -0.000084     -0.002824
      2.57460      0.87544      2.71690        -0.000362      0.000486      0.000973
      1.22009      6.26330      2.96214        -0.000648     -0.000426      0.000550
     -1.64054      4.29689      7.94313         0.000675     -0.000256     -0.002782
      0.56878      6.42028      5.17655         0.000642     -0.000011      0.001348
     -1.15815      1.66120      4.99707        -0.000838      0.000232     -0.001610
      1.13004      4.00205      2.57278        -0.000260     -0.001082      0.000906
      2.93008      2.90381      1.16220         0.001158     -0.000805      0.003623
 -----------------------------------------------------------------------------------
    total drift:                               -0.005322     -0.000496     -0.006827
```

Step 5:

```
point 1
DAV:  28    -0.127477535741E+03    0.25568E-07   -0.12524E-06 33300   0.207E-02
   1 F= -.12747754E+03 E0= -.12747754E+03  d E =0.000000E+00  mag=     1.2909
  in kB      -3.99695    -4.79086    -4.00388    -0.18366    -0.05023    13.51235
  largest force 40.4 meV/Å
point 2
DAV:  17    -0.127478909753E+03   -0.54395E-06   -0.13643E-06 33765   0.207E-02
   1 F= -.12747891E+03 E0= -.12747891E+03  d E =0.000000E+00  mag=     1.2916
  in kB      -4.53473    -4.33652    -4.93990    -0.23805    -0.22439    13.22116
  largest force 38.4 meV/Å
point 3
DAV:  12    -0.127479595297E+03   -0.57095E-06   -0.46356E-06 44970   0.916E-02
   1 F= -.12747960E+03 E0= -.12747960E+03  d E =0.000000E+00  mag=     1.2914
  in kB      -4.40908    -4.09665    -4.29507     0.22908    -0.16063    12.78126
  largest force 20.0 meV/Å
point 4
DAV:  16    -0.127479856592E+03    0.67910E-07   -0.14991E-06 30045   0.483E-02
   1 F= -.12747986E+03 E0= -.12747986E+03  d E =0.000000E+00  mag=     1.2914
  in kB      -4.47475    -4.55682    -4.06779    -0.00209    -0.01726    12.88988
  largest force 8.0 meV/Å
point 5
DAV:  15    -0.127479842813E+03   -0.61701E-06   -0.20834E-06 34845   0.220E-02
   1 F= -.12747984E+03 E0= -.12747984E+03  d E =0.000000E+00  mag=     1.2914
  in kB      -4.40622    -4.53267    -4.42370     0.02971    -0.08904    12.88328
  largest force 5.9 meV/Å
point 6
DAV:  11    -0.127479919348E+03    0.37138E-06   -0.78770E-07 31560   0.508E-02
   1 F= -.12747992E+03 E0= -.12747992E+03  d E =0.000000E+00  mag=     1.2913
  in kB      -4.67039    -4.54611    -4.69568     0.07039    -0.11752    12.83682
  largest force 9.2 meV/Å
point 7
DAV:  14    -0.127478681102E+03    0.36768E-06   -0.22046E-06 35310   0.418E-02
   1 F= -.12747868E+03 E0= -.12747868E+03  d E =0.000000E+00  mag=     1.2907
  in kB      -4.49714    -3.75761    -4.33064     0.14757    -0.12598    12.82394
  largest force 25.2 meV/Å
point 8
DAV:  15    -0.127479990628E+03   -0.61633E-06   -0.23700E-06 34065   0.303E-02
   1 F= -.12747999E+03 E0= -.12747999E+03  d E =0.000000E+00  mag=     1.2911
  in kB      -4.39301    -4.37464    -4.07063     0.02057    -0.09577    12.89092
  largest force 8.3 meV/Å
point 9
DAV:  28    -0.127479991244E+03   -0.83135E-07   -0.20285E-06 36600   0.220E-02
   1 F= -.12747999E+03 E0= -.12747999E+03  d E =0.000000E+00  mag=     1.2910
  in kB      -4.37549    -4.33044    -4.10518     0.05234    -0.10355    12.86931
  largest force 5.5 meV/Å
```

The last point's cell, positions and forces are:

```
  volume of cell :      319.27
      direct lattice vectors                 reciprocal lattice vectors
     3.651203300 -0.218050200  0.003317000     0.275281903  0.025028613  0.104703942
    -0.802289400  8.966813000 -0.034107000     0.006690172  0.112152760  0.008367009
    -3.682326300 -0.511732600  9.803697200    -0.000069864  0.000381711  0.101996017

 POSITION                                       TOTAL-FORCE (eV/Angst)
 -----------------------------------------------------------------------------------
      0.21887     -0.01582      7.99054        -0.000600     -0.004735      0.001563
     -0.62648      7.77043      1.41776         0.001329      0.000289      0.000085
     -2.46833      7.84191      9.39415         0.000004     -0.001171     -0.001026
     -1.49501      2.08886      7.26623         0.000377      0.000046      0.003072
     -3.82850      4.66224      9.41989         0.000721      0.003281      0.001046
      0.65090     -0.22878      5.27637         0.001312      0.001466      0.000679
      0.29048      3.20286      4.69938        -0.001094     -0.001212     -0.001309
     -1.56925      5.90637      6.42433         0.000306     -0.000559      0.001922
      2.28593      0.85802      2.69987         0.001152     -0.000190     -0.001297
      1.10807      6.25262      3.01973         0.000544     -0.002194     -0.001923
     -2.05375      4.25256      7.95311         0.000132      0.000231     -0.000017
      0.27781      6.38151      5.19044        -0.001419      0.005294     -0.000387
     -1.43199      1.67508      4.98021         0.000165      0.002583     -0.000323
      0.96847      4.00575      2.58270        -0.000639     -0.000635      0.000973
      2.74856      2.89242      1.14690        -0.002291     -0.002491     -0.003057
 -----------------------------------------------------------------------------------
    total drift:                                0.003970     -0.002299     -0.001696
```

Step 6:

```
point 1
DAV:  27    -0.127365409405E+03    0.24687E-06   -0.19023E-06 33555   0.213E-02
   1 F= -.12736541E+03 E0= -.12736541E+03  d E =0.000000E+00  mag=     1.2905
  in kB      -4.28160    -5.01771    -3.90980     0.07402     0.00224    15.95835
  largest force 23.1 meV/Å
point 2
DAV:  21    -0.127366416612E+03   -0.45026E-06   -0.17543E-06 33015   0.201E-02
   1 F= -.12736642E+03 E0= -.12736642E+03  d E =0.000000E+00  mag=     1.2896
  in kB      -4.48586    -4.18786    -4.73346    -0.11637    -0.06600    15.70711
  largest force 16.7 meV/Å
point 3
DAV:  12    -0.127366534037E+03    0.46001E-06   -0.22927E-06 35640   0.218E-02
   1 F= -.12736653E+03 E0= -.12736653E+03  d E =0.000000E+00  mag=     1.2894
  in kB      -4.52790    -4.34379    -4.10773     0.10190    -0.06586    15.55246
  largest force 8.5 meV/Å
point 4
DAV:  15    -0.127366679651E+03   -0.30304E-07   -0.56502E-07 29925   0.234E-02
   1 F= -.12736668E+03 E0= -.12736668E+03  d E =0.000000E+00  mag=     1.2895
  in kB      -4.56643    -4.67212    -4.53418     0.09077    -0.08588    15.62017
  largest force 9.8 meV/Å
```

The last point's cell, positions and forces are:

```
  volume of cell :      317.58
      direct lattice vectors                 reciprocal lattice vectors
     3.630899283 -0.255423096  0.003372743     0.277272815  0.027950419  0.115490142
    -0.888873034  8.965856527 -0.035839610     0.007895580  0.112351513  0.008632163
    -4.044107977 -0.470524306  9.823111567    -0.000066394  0.000400318  0.101792578

 POSITION                                       TOTAL-FORCE (eV/Angst)
 -----------------------------------------------------------------------------------
     -0.09860     -0.06809      7.95158         0.001062     -0.001270     -0.000735
     -0.70630      7.76324      1.41915         0.000761     -0.001233      0.000462
     -2.87815      7.86503      9.40943         0.000382      0.000739      0.000662
     -1.75822      2.09956      7.26738        -0.001674      0.001196      0.000292
     -4.18699      4.69377      9.45370         0.001384     -0.001391      0.000320
      0.41675     -0.24916      5.24702        -0.002817      0.001434      0.000644
      0.05676      3.22091      4.71029         0.001329     -0.001080      0.002218
     -1.83344      5.92276      6.47635         0.001952     -0.001867     -0.001008
      2.06112      0.85473      2.69413         0.000111      0.001265     -0.000420
      0.97085      6.24611      3.07178        -0.000964      0.000216      0.001203
     -2.42725      4.24410      7.97014        -0.000533      0.002444     -0.002818
      0.01289      6.37592      5.20852        -0.006639     -0.005301     -0.004988
     -1.67309      1.70897      4.97896         0.007787     -0.001889      0.002701
      0.81677      4.00960      2.59920        -0.002592      0.003328      0.000630
      2.57826      2.87263      1.14997         0.000451      0.003410      0.000837
 -----------------------------------------------------------------------------------
    total drift:                                0.000197     -0.010205     -0.001442
```

Step 7:

```
point 1
DAV:  27    -0.127234065921E+03   -0.67430E-06   -0.13211E-06 33270   0.272E-02
   1 F= -.12723407E+03 E0= -.12723407E+03  d E =0.000000E+00  mag=     1.2891
  in kB      -3.91929    -4.83126    -4.20054    -0.00975    -0.16811    17.70844
  largest force 60.0 meV/Å
point 2
DAV:  21    -0.127235391650E+03   -0.29943E-06   -0.16091E-06 37635   0.153E-02
   1 F= -.12723539E+03 E0= -.12723539E+03  d E =0.000000E+00  mag=     1.2885
  in kB      -4.85718    -4.51793    -4.87687     0.02735    -0.03830    17.25920
  largest force 16.3 meV/Å
point 3
DAV:  15    -0.127235988079E+03    0.10587E-07   -0.16852E-06 36915   0.472E-02
   1 F= -.12723599E+03 E0= -.12723599E+03  d E =0.000000E+00  mag=     1.2891
  in kB      -4.45731    -4.29830    -4.20757    -0.01729    -0.07662    17.13238
  largest force 7.2 meV/Å
point 4
DAV:  15    -0.127236217305E+03   -0.56025E-06   -0.34444E-07 27825   0.225E-02
   1 F= -.12723622E+03 E0= -.12723622E+03  d E =0.000000E+00  mag=     1.2892
  in kB      -4.55726    -4.57573    -4.51097     0.04745    -0.14371    16.97605
  largest force 9.8 meV/Å
```

The last point's cell, positions and forces are:

```
  volume of cell :      316.91
      direct lattice vectors                 reciprocal lattice vectors
     3.614372531 -0.296326050  0.003456788     0.279099259  0.031064797  0.126306009
    -0.983640216  8.986251264 -0.036600134     0.009200442  0.112324568  0.008930861
    -4.408143486 -0.421654799  9.844410520    -0.000063798  0.000406699  0.101569338

 POSITION                                       TOTAL-FORCE (eV/Angst)
 -----------------------------------------------------------------------------------
     -0.37593     -0.07825      7.92388        -0.000340      0.000584     -0.000276
     -0.76246      7.61497      1.30414        -0.001464     -0.007924      0.005506
     -3.25155      7.95104      9.42676         0.000518      0.001292     -0.000313
     -2.00547      2.13769      7.28143        -0.000206      0.000874     -0.000233
     -4.53144      4.74877      9.49323         0.000667      0.000284     -0.001623
      0.19137     -0.25632      5.23530        -0.005196      0.000138     -0.000055
     -0.18115      3.24577      4.73248         0.001121      0.003411     -0.000107
     -2.11278      5.96225      6.52420         0.001652     -0.000284      0.002646
      1.80414      0.86730      2.69218        -0.000296      0.001670     -0.000277
      0.81383      6.25523      3.12623        -0.002577      0.000915      0.001255
     -2.77862      4.26565      8.00104        -0.001024      0.001039     -0.003004
     -0.25957      6.40582      5.23735        -0.002581     -0.003825     -0.004969
     -1.91514      1.75657      4.99214         0.003919      0.001509      0.000647
      0.60391      4.03360      2.62264         0.006846      0.002754      0.000361
      2.34328      2.84788      1.18300        -0.001041     -0.002437      0.000442
 -----------------------------------------------------------------------------------
    total drift:                                0.012757     -0.007881     -0.005454
```

Step 8:

```
point 1
DAV:  28    -0.127064359121E+03    0.52419E-06   -0.16244E-06 34665   0.229E-02
   1 F= -.12706436E+03 E0= -.12706436E+03  d E =0.000000E+00  mag=     1.2909
  in kB      -6.37165    -5.50473    -4.40390    -1.48976     1.31208    26.43233
  largest force 236.9 meV/Å
point 2
DAV:  19    -0.127099272599E+03   -0.10036E-06   -0.29259E-06 38085   0.389E-02
   1 F= -.12709927E+03 E0= -.12709927E+03  d E =0.000000E+00  mag=     1.2880
  in kB      -3.70297    -3.77177    -3.86052     0.38392    -0.33546    17.48093
  largest force 109.6 meV/Å
point 3
DAV:  18    -0.127110569235E+03    0.58662E-06   -0.68426E-06 44820   0.723E-02
   1 F= -.12711057E+03 E0= -.12711057E+03  d E =0.000000E+00  mag=     1.2857
  in kB      -4.15552    -3.89636    -4.53076     0.61370    -0.80711    15.36950
  largest force 90.5 meV/Å
point 4
DAV:  21    -0.127134128526E+03    0.74802E-06   -0.42821E-06 46950   0.538E-02
   1 F= -.12713413E+03 E0= -.12713413E+03  d E =0.000000E+00  mag=     1.2837
  in kB      -3.94448    -3.36126    -3.88014     0.63575    -1.32805    11.79824
  largest force 140.1 meV/Å
point 5
DAV:  23    -0.127179414337E+03   -0.29431E-06   -0.14041E-06 30165   0.306E-02
   1 F= -.12717941E+03 E0= -.12717941E+03  d E =0.000000E+00  mag=     1.2830
  in kB      -4.85029    -5.05545    -4.44379     0.26452    -0.83820     8.27888
  largest force 195.1 meV/Å
point 6
DAV:  22    -0.127237443864E+03    0.47971E-06   -0.11528E-06 32340   0.265E-02
   1 F= -.12723744E+03 E0= -.12723744E+03  d E =0.000000E+00  mag=     1.2849
  in kB      -4.43143    -6.00585    -5.03228    -0.22430     0.17878     4.50154
  largest force 175.4 meV/Å
point 7
DAV:  20    -0.127312287014E+03    0.11099E-06   -0.73423E-06 50895   0.119E-01
   1 F= -.12731229E+03 E0= -.12731229E+03  d E =0.000000E+00  mag=     1.2897
  in kB      -3.08115    -5.18953    -4.83091    -0.00177     0.95425     0.82356
  largest force 227.9 meV/Å
point 8
DAV:  24    -0.127384494553E+03   -0.10801E-07   -0.51691E-07 29145   0.106E-02
   1 F= -.12738449E+03 E0= -.12738449E+03  d E =0.000000E+00  mag=     1.2912
  in kB      -2.43182    -4.87403    -5.50273     0.23481     1.04757    -2.70357
  largest force 241.0 meV/Å
point 9
DAV:  20    -0.127448014204E+03   -0.19750E-06   -0.38623E-06 43035   0.750E-02
   1 F= -.12744801E+03 E0= -.12744801E+03  d E =0.000000E+00  mag=     1.2854
  in kB      -1.65827    -4.16950    -5.20475    -0.01152     0.67100    -5.15147
  largest force 235.0 meV/Å
point 10
DAV:  23    -0.127476134914E+03   -0.30702E-06   -0.19266E-06 37815   0.159E-02
   1 F= -.12747613E+03 E0= -.12747613E+03  d E =0.000000E+00  mag=     1.2853
  in kB      -2.54720    -5.97774    -6.39468    -1.30131     1.52219    -7.13854
  largest force 304.1 meV/Å
point 11
DAV:  19    -0.127484085494E+03    0.12022E-06   -0.41687E-06 38565   0.205E-02
   1 F= -.12748409E+03 E0= -.12748409E+03  d E =0.000000E+00  mag=     1.2804
  in kB      -5.10036    -0.64529    -5.33666    -0.35469    -3.04326    -6.11683
  largest force 416.7 meV/Å
point 12
DAV:  19    -0.127515015683E+03    0.13734E-06   -0.31520E-06 36615   0.363E-02
   1 F= -.12751502E+03 E0= -.12751502E+03  d E =0.000000E+00  mag=     1.2909
  in kB      -6.46985    -9.51189    -6.89245     0.11577     1.49775    -6.60172
  largest force 152.5 meV/Å
point 13
DAV:  22    -0.127521430018E+03   -0.66529E-06   -0.66404E-07 31995   0.219E-02
   1 F= -.12752143E+03 E0= -.12752143E+03  d E =0.000000E+00  mag=     1.3049
  in kB      -4.00394    -5.28245    -4.85283    -0.38103     2.36030    -8.31735
  largest force 250.9 meV/Å
point 14
DAV:  20    -0.127534885335E+03   -0.54939E-06   -0.18494E-06 35700   0.198E-02
   1 F= -.12753489E+03 E0= -.12753489E+03  d E =0.000000E+00  mag=     1.2997
  in kB      -4.83680    -4.27364    -3.52787    -1.06969    -0.82085    -6.97957
  largest force 150.4 meV/Å
point 15
DAV:  18    -0.127545734190E+03   -0.59377E-06   -0.51535E-06 44250   0.522E-02
   1 F= -.12754573E+03 E0= -.12754573E+03  d E =0.000000E+00  mag=     1.2940
  in kB      -5.73498    -5.11026    -6.70429    -0.61458     0.22423    -5.20603
  largest force 121.9 meV/Å
point 16
DAV:  15    -0.127553171065E+03   -0.52768E-06   -0.19535E-06 30945   0.635E-02
   1 F= -.12755317E+03 E0= -.12755317E+03  d E =0.000000E+00  mag=     1.3000
  in kB      -3.40299    -4.50220    -3.17515     0.54726     0.05613    -5.54586
  largest force 154.1 meV/Å
point 17
DAV:  16    -0.127556568548E+03    0.62315E-06   -0.19779E-06 32445   0.728E-02
   1 F= -.12755657E+03 E0= -.12755657E+03  d E =0.000000E+00  mag=     1.3030
  in kB      -3.90916    -3.02354    -1.61212     0.29629    -0.41860    -5.49488
  largest force 112.7 meV/Å
point 18
DAV:  18    -0.127561548531E+03    0.56823E-06   -0.67160E-07 30225   0.191E-02
   1 F= -.12756155E+03 E0= -.12756155E+03  d E =0.000000E+00  mag=     1.2978
  in kB      -3.99732    -4.19355    -4.91620    -0.02114     0.09885    -5.05100
  largest force 32.5 meV/Å
```

The last point's cell, positions and forces are:

```
  volume of cell :      320.85
      direct lattice vectors                 reciprocal lattice vectors
     3.656269326 -0.392984287  0.006786956     0.277372022  0.038434637  0.141063734
    -1.212550513  9.249909036 -0.136032898     0.011782875  0.109811994  0.010759320
    -4.837443733 -0.424227325  9.627397017    -0.000029048  0.001524523  0.103922818

 POSITION                                       TOTAL-FORCE (eV/Angst)
 -----------------------------------------------------------------------------------
     -0.81786     -0.04535      7.84950         0.003548      0.003398     -0.010222
     -1.26635      7.85563      1.17440         0.001858     -0.002126      0.010174
     -4.05486      8.14057      9.07765        -0.013267      0.004721     -0.001780
     -2.26358      2.14025      7.16754         0.006861      0.000964     -0.021007
     -3.67797      4.73575      9.20319        -0.001059     -0.005535      0.031954
     -0.04756     -0.38862      5.20386        -0.000083     -0.005984     -0.001165
     -0.56055      3.21497      4.61566        -0.012785      0.012500     -0.012131
     -2.23663      6.01316      6.24107        -0.005986     -0.008478      0.007639
      1.28959      0.86228      2.59646        -0.001503     -0.011869      0.010285
      0.20060      6.35274      2.89028        -0.006821     -0.000961      0.008864
     -1.83150      4.33345      7.73659        -0.007257     -0.000916     -0.012517
     -0.36331      6.62869      5.12093         0.005194      0.000634     -0.023918
     -2.34899      1.81179      4.87351         0.010164      0.015004      0.011838
     -0.46148      4.17185      2.49892         0.005967      0.002958      0.009959
      1.26400      2.96578      1.08619         0.015169     -0.004312     -0.007972
 -----------------------------------------------------------------------------------
    total drift:                               -0.003578     -0.002153      0.009629
```

The table follows the longest of each kind of bond that the unstrained crystal has, which are the contacts within 1.2 times an atom's nearest distance and under 1 Å longer than the sum of the covalent radii, or else under 1.1 times that sum, counting only a cation's distances to anions. Together, the steps are:

| strain (%) | stress (GPa) | energy (meV/atom) | volume (Å³/atom) | space group | cell's moment (μB) | largest atom's moment (μB) | longest Cu–Cl (Å) | longest Cu–Te (Å) | longest Na–Cl (Å) |
| --- | --- | --- | --- | --- | --- | --- | --- | --- | --- |
| 0.00 | -0.004 | 0.00 | 21.690 | P1 | 1.29 | 0.67 | 2.776 | 2.523 | 2.882 |
| 4.00 | 0.336 | 1.01 | 21.685 | P1 | 1.29 | 0.67 | 2.779 | 2.522 | 2.898 |
| 7.99 | 0.665 | 3.78 | 21.642 | P1 | 1.29 | 0.67 | 2.784 | 2.525 | 2.920 |
| 11.96 | 0.938 | 8.18 | 21.565 | P1 | 1.29 | 0.66 | 2.795 | 2.531 | 2.963 |
| 15.88 | 1.129 | 13.85 | 21.435 | P1 | 1.29 | 0.66 | 2.812 | 2.537 | 3.045 |
| 19.77 | 1.287 | 20.32 | 21.285 | P1 | 1.29 | 0.65 | 2.837 | 2.544 | 3.197 |
| 23.65 | 1.562 | 27.87 | 21.172 | P1 | 1.29 | 0.64 | 2.876 | 2.549 | 3.205 |
| 27.55 | 1.698 | 36.57 | 21.127 | P1 | 1.29 | 0.63 | 2.924 | 2.550 | 3.517 |
| 31.91 | -0.505 | 14.88 | 21.390 | P1 | 1.30 | 0.64 | 3.201 | 2.535 | 3.963 |

In the relaxed steps the other five stresses stay within 0.062 GPa of the unstrained cell's. The first step's rise in stress over its strain is 8.5 GPa, where the elastic tensor, calculated separately, gives 8.9 for a very small one. The work of a step is the mean of stress times volume at its two ends, times its logarithmic strain, summed over the components. Up to step 7 that comes to 36.2 meV per atom, against a rise in energy of 36.6.

The highest stress is 1.70 GPa, at step 7, so the peak lies at a strain between 23.7 and 31.9%. The curve doesn't bend steadily downwards before it, so the steps set no upper limit, and the strength is at least that. At step 8 the bond that has stretched most in proportion, which need not be the longest, is Na–Cl, from 2.88 Å at rest to 3.96. By the last relaxed step a new bond has formed, Na–Cl, from 4.61 Å at rest to 2.92, so the structure is rearranging and not only stretching. A contact that was no bond at rest counts as a new one once it comes from beyond 1.25 to within 1.15 times its atom's nearest distance at rest, or from beyond 1.5 to within 1.2, if it is then under 1 Å longer than the sum of the covalent radii.

### All the loads

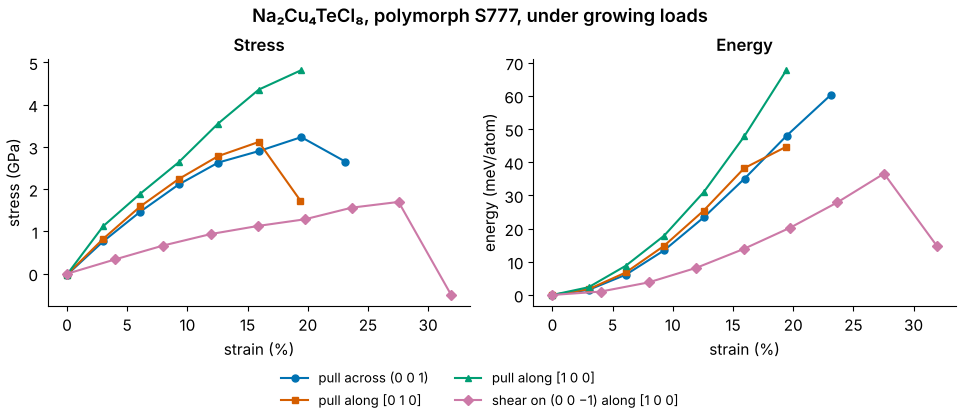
The stress (left) and the energy (right) of polymorph S777 along each load, with the other strains and the atoms relaxed at every step. A curve's peak, which lies near its highest point, is its ideal strength. A curve that ends without a peak gives only a lower bound on its strength.

In the shear on (0 0 −1) along [1 0 0], step 8 stopped short of the limits, with a force of 32 meV/Å. These strengths are for a perfect crystal at 0 K, with its symmetry kept, and along these loads alone. The weakest direction may be another, and vibrations and flaws would lower them all. Their ranges come from the steps' size alone, and leave out the k-mesh and the functional's error.

## Vibrations at the zone centre, in DFT: polymorph S777 of Na2Cu4TeCl8

### The relaxed cell

A calculation with spin can converge on a state that isn't the lowest. With a U, here 2.97 eV on Cu, several fillings of a partly filled shell can each be self-consistent too. So a single point in r²SCAN+rVV10+U came before the relaxation, on a coarse k-mesh and with scf.lower_state_search set to standard. At that setting our DFT code can try other magnetic orders of the same cell and keep a lower one. It doesn't always try any, and no setting proves that a state is the lowest.

That run ended at an energy of -45166.2893 eV, with a net moment of 0.81 μB in its cell. The relaxed cell has a net moment of 1.40 μB, with only one atom with 0.3 μB or more (0.53 μB on Cu). The table has each atom that was given a starting moment or ended either run with at least 0.3 μB. These moments needn't add up to the cell's.

| Atom | Start (μB) | After the single point (μB) | Relaxed (μB) |
|---|---:|---:|---:|
| Cu1 | 0.11 | 0.06 | 0.08 |
| Cu2 | 0.11 | 0.17 | 0.18 |
| Cu3 | 0.11 | 0.50 | 0.53 |
| Cu4 | 0.11 | -0.10 | 0.06 |

Frequencies are curvatures of the energy at its minimum, and a low one moves a lot with a small error in the structure. So the cell and the atoms were relaxed again with the settings that give the forces: r²SCAN+rVV10 with a Hubbard U of 2.97 eV on Cu in our DFT code, with projector-augmented waves up to 500 eV and a mesh of 10×4×4 k-points through Γ. All the runs here are without spin–orbit coupling. Our DFT code's steps follow, between which the energy can also shift slightly as the basis follows the cell. The aim was forces under 0.004 eV/Å and stresses under 0.01 GPa.

| Step | Energy above the lowest (meV/atom) | Largest force component (eV/Å) | Pressure (GPa) |
| --- | --- | --- | --- |
| 1 | 1.765 | 0.2561 | 0.152 |
| 2 | 0.652 | 0.1450 | 0.187 |
| 3 | 0.231 | 0.0515 | 0.016 |
| 4 | 0.145 | 0.0324 | -0.039 |
| 5 | 0.083 | 0.0268 | 0.004 |
| 6 | 0.045 | 0.0158 | 0.001 |
| 7 | 0.038 | 0.0187 | -0.003 |
| 8 | 0.013 | 0.0056 | 0.005 |
| 9 | 0.010 | 0.0033 | -0.003 |
| 10 | 0.000 | 0.0033 | -0.002 |

The volume went from 21.669 to 21.713 Å³ per atom. The total energy at rest is -3011.0903 eV per atom, which compares only with runs of the same build and settings and the same U. The space group is P1 and the point group 1. The primitive cell that it returned, averaged over that symmetry, has these vectors, as rows in Å. They fix the Cartesian axes x, y and z of every tensor below:

```
 3.7016  -0.0024   0.0009
-0.2836   9.0061  -0.0043
-1.8229  -0.6644   9.7699
```

| Atom | Fractional coordinates in the primitive cell | Moment (μB) |
| --- | --- | --- |
| Na1 | 0.89777 0.07976 0.82631 | 0.00 |
| Na2 | 0.04084 0.84701 0.12953 | 0.00 |
| Cl1 | 0.46718 0.96156 0.97558 | 0.01 |
| Cl2 | 0.36869 0.28902 0.74932 | 0.08 |
| Cl3 | 0.97541 0.57555 0.95549 | 0.02 |
| Cl4 | 0.83653 0.03085 0.55096 | 0.08 |
| Cl5 | 0.67143 0.39612 0.48128 | 0.07 |
| Cl6 | 0.34266 0.71306 0.65175 | 0.06 |
| Cl7 | 0.11280 0.13372 0.27921 | 0.06 |
| Cl8 | 0.62438 0.72325 0.29561 | 0.02 |
| Cu1 | 0.40015 0.53934 0.80794 | 0.08 |
| Cu2 | 0.78875 0.76415 0.52839 | 0.18 |
| Cu3 | 0.23814 0.21984 0.51554 | 0.53 |
| Cu4 | 0.61006 0.46899 0.26051 | 0.06 |
| Te1 | 0.02980 0.34358 0.11978 | 0.04 |

The spins are collinear and parallel, with 1.4 μB in the cell: only one atom with 0.3 μB or more (0.53 μB on Cu); the lowest order of the magnetic calculations needs a larger cell.

The U is the same as in the magnetic calculations, where it is matched to HSE06 but marked as unsettled. A U belongs to its program's projectors, so this one is our DFT code's alone.

On the 10×4×4 k-mesh, r²SCAN+rVV10+U gives this structure no gap. The levels are filled as a metal's, with a Gaussian smearing of 0.05 eV, and the frequencies can depend on both that width and the mesh. The response to an electric field wasn't calculated, as that is done here only for gaps above 0.3 eV.

### Displaced cells and force constants

Each atom that symmetry doesn't relate to an earlier one was moved by 0.015 Å, in as many directions as its site's symmetry needs, and in both senses unless symmetry turns one into the other. That takes 90 cells, where there would be 90 without symmetry. Our DFT code returned these energies in eV (at zero smearing) and forces along x, y and z in eV/Å, with the shifts in Å:

```
at rest; energy -45166.355023
Na1 -0.00002 0.00013 -0.00006
Na2 0.00015 -0.00045 -0.00019
Cl1 -0.00048 0.00008 -0.00059
Cl2 -0.00020 0.00021 0.00068
Cl3 -0.00051 -0.00068 0.00328
Cl4 0.00082 0.00016 0.00114
Cl5 0.00018 0.00211 -0.00118
Cl6 -0.00009 0.00057 0.00089
Cl7 0.00035 -0.00074 -0.00216
Cl8 0.00076 0.00036 0.00036
Cu1 0.00068 -0.00060 -0.00014
Cu2 -0.00054 0.00018 -0.00058
Cu3 -0.00143 -0.00175 -0.00123
Cu4 -0.00001 0.00045 -0.00290
Te1 0.00034 -0.00003 0.00266

Na1 moved by 0.01500 -0.00001 0.00000; energy -45166.354723
Na1 -0.04000 -0.00203 0.00377
Na2 -0.00003 -0.00048 -0.00016
Cl1 0.02749 0.00092 -0.00164
Cl2 0.01269 0.00194 0.00008
Cl3 -0.00061 -0.00069 0.00330
Cl4 0.00037 0.00006 -0.00087
Cl5 0.00012 0.00207 -0.00114
Cl6 -0.00026 0.00047 0.00085
Cl7 0.00037 -0.00077 -0.00211
Cl8 0.00076 0.00041 0.00036
Cu1 0.00053 -0.00060 -0.00019
Cu2 -0.00064 0.00003 -0.00056
Cu3 -0.00114 -0.00172 -0.00135
Cu4 -0.00003 0.00045 -0.00288
Te1 0.00039 -0.00004 0.00255

Na1 moved by -0.01500 0.00001 0.00000; energy -45166.354723
Na1 0.04001 0.00252 -0.00493
Na2 0.00034 -0.00040 -0.00023
Cl1 -0.02848 -0.00173 0.00171
Cl2 -0.01307 -0.00081 0.00102
Cl3 -0.00041 -0.00068 0.00325
Cl4 0.00125 0.00028 0.00325
Cl5 0.00024 0.00215 -0.00121
Cl6 0.00009 0.00069 0.00094
Cl7 0.00033 -0.00070 -0.00220
Cl8 0.00075 0.00031 0.00037
Cu1 0.00082 -0.00059 -0.00009
Cu2 -0.00044 0.00034 -0.00060
Cu3 -0.00173 -0.00178 -0.00114
Cu4 0.00000 0.00046 -0.00291
Te1 0.00030 -0.00004 0.00276

Na1 moved by -0.00047 0.01499 -0.00001; energy -45166.354792
Na1 -0.00108 -0.03034 0.01978
Na2 0.00013 0.00234 -0.00419
Cl1 0.00002 0.01176 -0.01402
Cl2 0.00084 0.01417 -0.00238
Cl3 -0.00040 -0.00158 0.00247
Cl4 0.00101 0.00185 0.00306
Cl5 0.00020 0.00155 -0.00021
Cl6 -0.00042 -0.00026 -0.00057
Cl7 0.00038 -0.00015 -0.00194
Cl8 0.00073 -0.00039 0.00118
Cu1 0.00057 0.00408 0.00098
Cu2 -0.00048 -0.00016 0.00130
Cu3 -0.00184 -0.00413 -0.00737
Cu4 -0.00002 0.00103 -0.00334
Te1 0.00037 0.00024 0.00524

Na1 moved by 0.00047 -0.01499 0.00001; energy -45166.354803
Na1 0.00100 0.02987 -0.02013
Na2 0.00018 -0.00323 0.00384
Cl1 -0.00094 -0.01161 0.01325
Cl2 -0.00122 -0.01312 0.00344
Cl3 -0.00062 0.00023 0.00407
Cl4 0.00062 -0.00148 -0.00069
Cl5 0.00016 0.00268 -0.00214
Cl6 0.00025 0.00142 0.00237
Cl7 0.00033 -0.00131 -0.00239
Cl8 0.00079 0.00111 -0.00045
Cu1 0.00078 -0.00528 -0.00127
Cu2 -0.00060 0.00055 -0.00249
Cu3 -0.00102 0.00060 0.00489
Cu4 -0.00001 -0.00012 -0.00245
Te1 0.00031 -0.00032 0.00014

Na1 moved by -0.00275 -0.00100 0.01471; energy -45166.354627
Na1 0.01189 0.02261 -0.04860
Na2 0.00023 -0.00370 0.00431
Cl1 -0.00764 -0.01601 0.01797
Cl2 -0.00318 -0.00526 0.00378
Cl3 -0.00049 0.00042 0.00335
Cl4 -0.00060 0.00332 0.01952
Cl5 0.00014 0.00267 -0.00224
Cl6 -0.00047 0.00022 0.00050
Cl7 0.00028 -0.00181 -0.00359
Cl8 0.00053 0.00060 -0.00112
Cu1 0.00062 -0.00231 -0.00153
Cu2 0.00019 0.00282 0.00119
Cu3 -0.00169 -0.00603 0.00328
Cu4 -0.00026 -0.00042 -0.00237
Te1 0.00047 0.00289 0.00557

Na1 moved by 0.00275 0.00100 -0.01471; energy -45166.354646
Na1 -0.01165 -0.02163 0.04937
Na2 0.00008 0.00277 -0.00466
Cl1 0.00615 0.01551 -0.01866
Cl2 0.00290 0.00576 -0.00238
Cl3 -0.00053 -0.00179 0.00319
Cl4 0.00238 -0.00318 -0.01868
Cl5 0.00022 0.00156 -0.00012
Cl6 0.00029 0.00095 0.00126
Cl7 0.00043 0.00032 -0.00070
Cl8 0.00099 0.00013 0.00186
Cu1 0.00073 0.00109 0.00125
Cu2 -0.00127 -0.00247 -0.00234
Cu3 -0.00116 0.00258 -0.00575
Cu4 0.00024 0.00132 -0.00341
Te1 0.00021 -0.00291 -0.00020

Na2 moved by 0.01500 -0.00001 0.00000; energy -45166.354721
Na1 -0.00020 0.00009 -0.00001
Na2 -0.04040 -0.00320 0.00460
Cl1 0.02545 0.00212 -0.00326
Cl2 -0.00016 0.00023 0.00069
Cl3 -0.00026 -0.00099 0.00295
Cl4 0.00083 0.00016 0.00112
Cl5 0.00028 0.00212 -0.00112
Cl6 -0.00013 0.00057 0.00088
Cl7 -0.00041 -0.00103 -0.00233
Cl8 0.01608 0.00174 -0.00137
Cu1 0.00043 -0.00058 -0.00013
Cu2 -0.00060 0.00019 -0.00060
Cu3 -0.00128 -0.00170 -0.00129
Cu4 -0.00003 0.00045 -0.00294
Te1 0.00038 -0.00016 0.00279

Na2 moved by -0.01500 0.00001 0.00000; energy -45166.354717
Na1 0.00017 0.00016 -0.00009
Na2 0.04070 0.00197 -0.00451
Cl1 -0.02638 -0.00105 0.00089
Cl2 -0.00024 0.00018 0.00067
Cl3 -0.00077 -0.00034 0.00364
Cl4 0.00081 0.00016 0.00115
Cl5 0.00008 0.00211 -0.00123
Cl6 -0.00004 0.00058 0.00090
Cl7 0.00112 -0.00050 -0.00201
Cl8 -0.01459 -0.00156 0.00280
Cu1 0.00092 -0.00062 -0.00015
Cu2 -0.00048 0.00017 -0.00056
Cu3 -0.00158 -0.00179 -0.00118
Cu4 0.00000 0.00045 -0.00285
Te1 0.00030 0.00009 0.00253

Na2 moved by -0.00047 0.01499 -0.00001; energy -45166.354763
Na1 -0.00005 0.00291 -0.00317
Na2 -0.00117 -0.03404 0.01741
Cl1 0.00017 0.00958 -0.01414
Cl2 -0.00014 -0.00074 0.00078
Cl3 -0.00084 0.00162 0.00765
Cl4 0.00093 0.00046 0.00154
Cl5 0.00028 0.00096 -0.00131
Cl6 -0.00010 0.00089 0.00173
Cl7 0.00045 0.00101 0.00268
Cl8 0.00204 0.00611 -0.00630
Cu1 0.00062 -0.00028 0.00215
Cu2 -0.00071 -0.00097 -0.00415
Cu3 -0.00171 -0.00127 0.00186
Cu4 -0.00007 0.00338 -0.00363
Te1 0.00030 0.01038 -0.00312

Na2 moved by 0.00047 -0.01499 0.00001; energy -45166.354780
Na1 0.00002 -0.00266 0.00306
Na2 0.00150 0.03312 -0.01767
Cl1 -0.00116 -0.00941 0.01261
Cl2 -0.00025 0.00116 0.00059
Cl3 -0.00016 -0.00333 -0.00140
Cl4 0.00072 -0.00014 0.00073
Cl5 0.00008 0.00326 -0.00105
Cl6 -0.00008 0.00026 0.00004
Cl7 0.00024 -0.00209 -0.00671
Cl8 -0.00053 -0.00543 0.00731
Cu1 0.00073 -0.00092 -0.00245
Cu2 -0.00037 0.00132 0.00297
Cu3 -0.00116 -0.00222 -0.00431
Cu4 0.00004 -0.00246 -0.00215
Te1 0.00038 -0.01044 0.00843

Na2 moved by -0.00275 -0.00100 0.01471; energy -45166.354687
Na1 0.00004 -0.00397 0.00436
Na2 0.01216 0.01955 -0.04203
Cl1 -0.00708 -0.01255 0.01838
Cl2 -0.00028 0.00079 -0.00082
Cl3 -0.00086 -0.00003 0.00792
Cl4 0.00073 -0.00041 0.00010
Cl5 0.00051 0.00294 -0.00172
Cl6 -0.00006 0.00023 -0.00012
Cl7 0.00053 0.00111 0.00316
Cl8 -0.00467 -0.00687 0.01217
Cu1 0.00079 0.00009 0.00150
Cu2 -0.00047 0.00073 0.00416
Cu3 -0.00159 -0.00180 0.00015
Cu4 0.00006 -0.00387 -0.00262
Te1 0.00018 0.00406 -0.00460

Na2 moved by 0.00275 0.00100 -0.01471; energy -45166.354689
Na1 -0.00008 0.00426 -0.00449
Na2 -0.01203 -0.02060 0.04181
Cl1 0.00665 0.01337 -0.02009
Cl2 -0.00011 -0.00038 0.00219
Cl3 -0.00016 -0.00148 -0.00146
Cl4 0.00091 0.00072 0.00216
Cl5 -0.00015 0.00129 -0.00063
Cl6 -0.00011 0.00092 0.00190
Cl7 0.00019 -0.00247 -0.00743
Cl8 0.00582 0.00712 -0.01099
Cu1 0.00057 -0.00129 -0.00178
Cu2 -0.00061 -0.00039 -0.00533
Cu3 -0.00128 -0.00168 -0.00262
Cu4 -0.00009 0.00477 -0.00317
Te1 0.00050 -0.00415 0.00992

Cl1 moved by 0.01500 -0.00001 0.00000; energy -45166.354594
Na1 0.02798 0.00198 -0.00238
Na2 0.02606 0.00057 -0.00163
Cl1 -0.05674 -0.00344 0.00288
Cl2 -0.00041 0.00014 0.00080
Cl3 0.00031 -0.00017 0.00318
Cl4 0.00095 0.00014 0.00123
Cl5 0.00029 0.00211 -0.00111
Cl6 -0.00065 0.00037 0.00062
Cl7 0.00145 -0.00067 -0.00194
Cl8 0.00063 0.00037 0.00041
Cu1 0.00072 -0.00054 -0.00014
Cu2 -0.00057 0.00014 -0.00060
Cu3 -0.00117 -0.00169 -0.00133
Cu4 -0.00003 0.00046 -0.00287
Te1 0.00120 0.00026 0.00287

Cl1 moved by -0.01500 0.00001 0.00000; energy -45166.354608
Na1 -0.02799 -0.00073 0.00102
Na2 -0.02578 -0.00237 0.00245
Cl1 0.05579 0.00349 -0.00409
Cl2 0.00002 0.00025 0.00058
Cl3 -0.00133 -0.00123 0.00337
Cl4 0.00069 0.00019 0.00105
Cl5 0.00007 0.00212 -0.00124
Cl6 0.00047 0.00079 0.00118
Cl7 -0.00074 -0.00078 -0.00231
Cl8 0.00089 0.00037 0.00030
Cu1 0.00064 -0.00065 -0.00014
Cu2 -0.00051 0.00023 -0.00056
Cu3 -0.00169 -0.00181 -0.00115
Cu4 0.00000 0.00044 -0.00292
Te1 -0.00052 -0.00029 0.00245

Cl1 moved by -0.00047 0.01499 -0.00001; energy -45166.354789
Na1 0.00042 0.01183 -0.01523
Na2 0.00095 0.00904 -0.01219
Cl1 -0.00220 -0.03235 0.02833
Cl2 -0.00039 0.00416 -0.00192
Cl3 -0.00019 0.00563 0.00370
Cl4 0.00080 -0.00016 0.00043
Cl5 0.00022 0.00278 -0.00126
Cl6 -0.00004 0.00133 0.00344
Cl7 0.00025 0.00130 -0.00202
Cl8 0.00067 0.00251 -0.00308
Cu1 0.00079 -0.00314 -0.00263
Cu2 -0.00065 0.00152 0.00018
Cu3 -0.00133 -0.00145 0.00008
Cu4 0.00013 -0.00092 -0.00301
Te1 0.00058 -0.00207 0.00517

Cl1 moved by 0.00047 -0.01499 0.00001; energy -45166.354772
Na1 -0.00049 -0.01154 0.01470
Na2 -0.00061 -0.00995 0.01219
Cl1 0.00125 0.03250 -0.02943
Cl2 -0.00001 -0.00369 0.00323
Cl3 -0.00085 -0.00711 0.00287
Cl4 0.00084 0.00047 0.00186
Cl5 0.00014 0.00145 -0.00110
Cl6 -0.00013 -0.00018 -0.00169
Cl7 0.00046 -0.00283 -0.00228
Cl8 0.00085 -0.00179 0.00383
Cu1 0.00057 0.00193 0.00236
Cu2 -0.00043 -0.00116 -0.00136
Cu3 -0.00154 -0.00203 -0.00252
Cu4 -0.00016 0.00182 -0.00279
Te1 0.00011 0.00211 0.00013

Cl1 moved by -0.00275 -0.00100 0.01471; energy -45166.354610
Na1 -0.00662 -0.01400 0.01812
Na2 -0.00701 -0.01487 0.01922
Cl1 0.01352 0.03131 -0.05177
Cl2 0.00000 -0.00412 0.00288
Cl3 -0.00066 -0.00102 0.00209
Cl4 0.00069 -0.00051 0.00302
Cl5 -0.00001 0.00212 -0.00013
Cl6 0.00001 0.00263 0.00497
Cl7 0.00019 0.00424 0.00296
Cl8 0.00106 -0.00295 0.00430
Cu1 0.00067 -0.00008 0.00136
Cu2 -0.00085 -0.00035 -0.00394
Cu3 -0.00133 -0.00135 -0.00512
Cu4 0.00003 0.00207 -0.00315
Te1 0.00032 -0.00314 0.00520

Cl1 moved by 0.00275 0.00100 -0.01471; energy -45166.354615
Na1 0.00712 0.01493 -0.01870
Na2 0.00679 0.01332 -0.01908
Cl1 -0.01447 -0.03118 0.05047
Cl2 -0.00040 0.00458 -0.00152
Cl3 -0.00036 -0.00031 0.00446
Cl4 0.00095 0.00083 -0.00076
Cl5 0.00037 0.00210 -0.00223
Cl6 -0.00019 -0.00155 -0.00328
Cl7 0.00051 -0.00565 -0.00714
Cl8 0.00046 0.00363 -0.00353
Cu1 0.00067 -0.00113 -0.00165
Cu2 -0.00023 0.00071 0.00279
Cu3 -0.00154 -0.00214 0.00265
Cu4 -0.00006 -0.00117 -0.00264
Te1 0.00036 0.00305 0.00015

Cl2 moved by 0.01500 -0.00001 0.00000; energy -45166.354786
Na1 0.01285 0.00119 -0.00050
Na2 0.00019 -0.00039 -0.00027
Cl1 -0.00070 -0.00011 -0.00044
Cl2 -0.03108 -0.00496 0.00124
Cl3 0.00482 -0.00056 0.00316
Cl4 0.00535 0.00347 0.00396
Cl5 0.00583 0.00295 -0.00542
Cl6 -0.00090 0.00010 0.00061
Cl7 -0.00054 -0.00061 -0.00210
Cl8 0.00065 0.00036 0.00045
Cu1 -0.00078 -0.00148 0.00010
Cu2 -0.00015 0.00007 -0.00042
Cu3 0.00325 -0.00036 -0.00032
Cu4 0.00035 0.00047 -0.00281
Te1 0.00085 -0.00014 0.00274

Cl2 moved by -0.01500 0.00001 0.00000; energy -45166.354797
Na1 -0.01291 -0.00166 0.00068
Na2 0.00011 -0.00050 -0.00012
Cl1 -0.00027 0.00028 -0.00074
Cl2 0.03068 0.00643 -0.00016
Cl3 -0.00585 -0.00079 0.00342
Cl4 -0.00365 -0.00323 -0.00179
Cl5 -0.00552 0.00132 0.00290
Cl6 0.00073 0.00101 0.00117
Cl7 0.00125 -0.00087 -0.00225
Cl8 0.00087 0.00037 0.00027
Cu1 0.00214 -0.00002 -0.00038
Cu2 -0.00093 0.00030 -0.00075
Cu3 -0.00611 -0.00312 -0.00185
Cu4 -0.00038 0.00043 -0.00298
Te1 -0.00017 0.00008 0.00258

Cl2 moved by -0.00047 0.01499 -0.00001; energy -45166.354287
Na1 0.00096 0.01347 -0.00433
Na2 0.00018 -0.00138 0.00037
Cl1 -0.00053 0.00397 -0.00474
Cl2 -0.00485 -0.09953 -0.01726
Cl3 -0.00038 0.00933 0.01482
Cl4 0.00283 0.01154 0.01344
Cl5 0.00090 0.00308 -0.00942
Cl6 -0.00024 0.00885 -0.00071
Cl7 0.00050 -0.00246 -0.00439
Cl8 0.00079 0.00097 0.00098
Cu1 -0.00083 0.04463 0.00733
Cu2 -0.00041 -0.00197 -0.00019
Cu3 0.00067 0.00925 0.00384
Cu4 -0.00004 -0.00045 -0.00184
Te1 0.00046 0.00070 0.00211

Cl2 moved by 0.00047 -0.01499 0.00001; energy -45166.354297
Na1 -0.00101 -0.01382 0.00449
Na2 0.00013 0.00052 -0.00073
Cl1 -0.00043 -0.00389 0.00362
Cl2 0.00470 0.09597 0.01718
Cl3 -0.00064 -0.01047 -0.00810
Cl4 -0.00129 -0.01137 -0.01137
Cl5 -0.00050 0.00112 0.00709
Cl6 0.00006 -0.00744 0.00237
Cl7 0.00020 0.00105 -0.00011
Cl8 0.00073 -0.00026 -0.00024
Cu1 0.00205 -0.04142 -0.00638
Cu2 -0.00066 0.00238 -0.00096
Cu3 -0.00357 -0.01271 -0.00625
Cu4 0.00001 0.00133 -0.00393
Te1 0.00023 -0.00099 0.00331

Cl2 moved by -0.00275 -0.00100 0.01471; energy -45166.354462
Na1 -0.00300 -0.00396 0.00312
Na2 0.00015 -0.00028 -0.00170
Cl1 -0.00033 -0.00269 0.00171
Cl2 0.00658 -0.00864 -0.07719
Cl3 -0.00115 0.00465 0.01184
Cl4 0.00378 0.01183 0.00414
Cl5 -0.00446 -0.00928 0.01861
Cl6 0.00017 -0.00098 0.00367
Cl7 0.00079 -0.00007 -0.00535
Cl8 0.00086 0.00010 0.00208
Cu1 0.00066 0.00524 0.00029
Cu2 -0.00085 -0.00023 -0.00169
Cu3 -0.00356 0.00263 0.04389
Cu4 0.00018 0.00158 -0.00490
Te1 0.00018 0.00009 0.00146

Cl2 moved by 0.00275 0.00100 -0.01471; energy -45166.354394
Na1 0.00284 0.00412 -0.00328
Na2 0.00015 -0.00058 0.00133
Cl1 -0.00063 0.00281 -0.00289
Cl2 -0.00689 0.01002 0.08350
Cl3 0.00009 -0.00596 -0.00533
Cl4 -0.00226 -0.01171 -0.00183
Cl5 0.00514 0.01382 -0.02143
Cl6 -0.00034 0.00208 -0.00188
Cl7 -0.00009 -0.00141 0.00091
Cl8 0.00065 0.00063 -0.00135
Cu1 0.00071 -0.00642 -0.00071
Cu2 -0.00022 0.00063 0.00052
Cu3 0.00055 -0.00705 -0.05064
Cu4 -0.00020 -0.00069 -0.00088
Te1 0.00050 -0.00027 0.00394

Cl3 moved by 0.01500 -0.00001 0.00000; energy -45166.354658
Na1 -0.00012 0.00022 -0.00004
Na2 0.00041 -0.00080 -0.00053
Cl1 0.00034 0.00045 -0.00057
Cl2 0.00514 0.00045 0.00101
Cl3 -0.04792 -0.00100 0.00431
Cl4 0.00095 0.00046 0.00114
Cl5 -0.00002 0.00189 -0.00135
Cl6 0.00646 0.00010 0.00079
Cl7 -0.00172 -0.00093 -0.00171
Cl8 0.00088 0.00054 0.00115
Cu1 0.02921 -0.00059 -0.00120
Cu2 -0.00085 0.00009 -0.00078
Cu3 -0.00078 -0.00147 -0.00141
Cu4 0.00188 0.00033 -0.00289
Te1 0.00614 0.00026 0.00205

Cl3 moved by -0.01500 0.00001 0.00000; energy -45166.354678
Na1 0.00008 0.00001 -0.00006
Na2 -0.00010 -0.00013 0.00013
Cl1 -0.00130 -0.00025 -0.00062
Cl2 -0.00553 -0.00014 0.00024
Cl3 0.04691 0.00015 0.00524
Cl4 0.00068 -0.00014 0.00114
Cl5 0.00040 0.00235 -0.00100
Cl6 -0.00661 0.00104 0.00098
Cl7 0.00243 -0.00051 -0.00266
Cl8 0.00064 0.00020 -0.00037
Cu1 -0.02788 -0.00101 -0.00183
Cu2 -0.00024 0.00030 -0.00046
Cu3 -0.00210 -0.00209 -0.00107
Cu4 -0.00190 0.00060 -0.00290
Te1 -0.00546 -0.00036 0.00323

Cl3 moved by -0.00047 0.01499 -0.00001; energy -45166.354583
Na1 -0.00002 -0.00080 0.00102
Na2 -0.00019 0.00220 0.00081
Cl1 0.00004 0.00652 -0.00042
Cl2 -0.00025 0.01009 0.00677
Cl3 0.00036 -0.05627 0.00773
Cl4 0.00114 0.00108 -0.00009
Cl5 0.00060 0.00171 -0.00162
Cl6 -0.00065 0.00520 -0.00723
Cl7 -0.00050 0.00946 -0.01771
Cl8 0.00071 0.00060 0.00318
Cu1 0.00021 -0.00162 0.01098
Cu2 -0.00024 -0.00143 0.00003
Cu3 -0.00158 0.00132 0.00131
Cu4 -0.00011 0.00049 -0.00490
Te1 0.00050 0.02145 0.00012

Cl3 moved by 0.00047 -0.01499 0.00001; energy -45166.354624
Na1 -0.00001 0.00101 -0.00110
Na2 0.00047 -0.00274 -0.00090
Cl1 -0.00098 -0.00623 -0.00077
Cl2 -0.00015 -0.00969 -0.00541
Cl3 -0.00140 0.05599 -0.00284
Cl4 0.00050 -0.00078 0.00238
Cl5 -0.00023 0.00254 -0.00074
Cl6 0.00046 -0.00407 0.00906
Cl7 0.00122 -0.01104 0.01366
Cl8 0.00081 0.00010 -0.00245
Cu1 0.00121 0.00054 -0.01116
Cu2 -0.00084 0.00181 -0.00121
Cu3 -0.00129 -0.00488 -0.00387
Cu4 0.00008 0.00046 -0.00087
Te1 0.00015 -0.02302 0.00619

Cl3 moved by -0.00275 -0.00100 0.01471; energy -45166.354645
Na1 0.00002 -0.00062 -0.00009
Na2 -0.00021 0.00400 0.00483
Cl1 -0.00076 -0.00004 -0.00178
Cl2 -0.00129 0.01067 0.00956
Cl3 0.00726 0.00888 -0.05591
Cl4 0.00058 0.00029 0.00237
Cl5 -0.00086 0.00092 0.00146
Cl6 -0.00112 -0.00500 0.01242
Cl7 0.00143 -0.01228 0.00549
Cl8 0.00103 -0.00091 0.00259
Cu1 -0.00320 -0.00103 0.01545
Cu2 -0.00073 0.00067 -0.00267
Cu3 -0.00087 -0.00151 -0.00583
Cu4 -0.00012 -0.00059 0.00029
Te1 -0.00117 -0.00344 0.01181

Cl3 moved by 0.00275 0.00100 -0.01471; energy -45166.354502
Na1 -0.00006 0.00087 -0.00002
Na2 0.00052 -0.00467 -0.00503
Cl1 -0.00020 0.00013 0.00060
Cl2 0.00092 -0.01039 -0.00814
Cl3 -0.00932 -0.00912 0.06271
Cl4 0.00108 0.00003 -0.00009
Cl5 0.00122 0.00328 -0.00376
Cl6 0.00101 0.00627 -0.01080
Cl7 -0.00070 0.01066 -0.00981
Cl8 0.00047 0.00167 -0.00182
Cu1 0.00552 -0.00036 -0.01686
Cu2 -0.00035 -0.00027 0.00145
Cu3 -0.00201 -0.00198 0.00328
Cu4 0.00007 0.00139 -0.00600
Te1 0.00183 0.00249 -0.00571

Cl4 moved by 0.01500 -0.00001 0.00000; energy -45166.354764
Na1 -0.00045 0.00030 -0.00170
Na2 0.00016 -0.00034 -0.00028
Cl1 -0.00035 0.00006 -0.00070
Cl2 0.00427 0.00251 0.00480
Cl3 -0.00037 -0.00034 0.00307
Cl4 -0.03550 -0.02789 0.01002
Cl5 -0.00146 0.00026 -0.00056
Cl6 0.00435 0.00153 0.00087
Cl7 0.00388 0.00105 -0.00818
Cl8 -0.00037 0.00183 0.00160
Cu1 0.00117 -0.00072 0.00029
Cu2 0.00031 -0.00245 -0.00204
Cu3 0.02357 0.02511 -0.00672
Cu4 -0.00002 0.00003 -0.00293
Te1 0.00083 -0.00093 0.00246

Cl4 moved by -0.01500 0.00001 0.00000; energy -45166.354745
Na1 0.00043 -0.00006 0.00147
Na2 0.00015 -0.00055 -0.00010
Cl1 -0.00061 0.00010 -0.00048
Cl2 -0.00473 -0.00189 -0.00333
Cl3 -0.00064 -0.00099 0.00347
Cl4 0.03622 0.02604 -0.00725
Cl5 0.00194 0.00407 -0.00183
Cl6 -0.00459 -0.00044 0.00090
Cl7 -0.00323 -0.00239 0.00367
Cl8 0.00192 -0.00105 -0.00083
Cu1 0.00016 -0.00051 -0.00057
Cu2 -0.00143 0.00286 0.00091
Cu3 -0.02543 -0.02683 0.00393
Cu4 -0.00001 0.00085 -0.00285
Te1 -0.00015 0.00078 0.00288

Cl4 moved by -0.00047 0.01499 -0.00001; energy -45166.354316
Na1 -0.00011 0.00178 0.00336
Na2 0.00015 -0.00014 -0.00073
Cl1 -0.00051 -0.00023 -0.00130
Cl2 0.00303 0.01171 0.01418
Cl3 -0.00023 0.00025 0.00355
Cl4 -0.02591 -0.09515 0.00094
Cl5 -0.00596 0.01288 -0.00433
Cl6 -0.00103 0.01728 -0.00747
Cl7 0.00223 0.00100 -0.01272
Cl8 0.00214 0.00840 0.00895
Cu1 0.00052 -0.00326 0.00160
Cu2 -0.00005 0.01659 -0.00028
Cu3 0.02543 0.03093 -0.00561
Cu4 -0.00019 -0.00131 -0.00209
Te1 0.00050 -0.00075 0.00196

Cl4 moved by 0.00047 -0.01499 0.00001; energy -45166.354312
Na1 0.00008 -0.00152 -0.00353
Na2 0.00015 -0.00073 0.00036
Cl1 -0.00045 0.00041 0.00011
Cl2 -0.00339 -0.01127 -0.01236
Cl3 -0.00082 -0.00161 0.00303
Cl4 0.02590 0.09586 0.00200
Cl5 0.00647 -0.00799 0.00175
Cl6 0.00072 -0.01649 0.00958
Cl7 -0.00155 -0.00255 0.00817
Cl8 -0.00068 -0.00775 -0.00842
Cu1 0.00086 0.00207 -0.00190
Cu2 -0.00101 -0.01894 -0.00123
Cu3 -0.02663 -0.03225 0.00268
Cu4 0.00016 0.00219 -0.00360
Te1 0.00019 0.00058 0.00335

Cl4 moved by -0.00275 -0.00100 0.01471; energy -45166.354609
Na1 -0.00202 0.00186 0.01958
Na2 0.00014 -0.00009 -0.00115
Cl1 -0.00041 -0.00060 0.00135
Cl2 0.00158 0.01134 0.00339
Cl3 -0.00056 -0.00200 0.00443
Cl4 0.01757 0.01079 -0.05297
Cl5 0.00146 -0.00095 -0.00263
Cl6 -0.00077 -0.00405 0.00147
Cl7 -0.00393 -0.01140 0.01587
Cl8 0.00157 0.00393 0.00377
Cu1 0.00089 -0.00202 -0.00149
Cu2 -0.00146 0.00278 0.00001
Cu3 -0.01377 -0.01380 0.01048
Cu4 0.00008 -0.00043 -0.00281
Te1 -0.00035 0.00465 0.00071

Cl4 moved by 0.00275 0.00100 -0.01471; energy -45166.354593
Na1 0.00185 -0.00143 -0.01825
Na2 0.00017 -0.00080 0.00076
Cl1 -0.00054 0.00075 -0.00250
Cl2 -0.00198 -0.01083 -0.00203
Cl3 -0.00047 0.00066 0.00209
Cl4 -0.01614 -0.01140 0.05397
Cl5 -0.00104 0.00516 0.00032
Cl6 0.00056 0.00518 0.00028
Cl7 0.00482 0.01022 -0.02059
Cl8 -0.00006 -0.00323 -0.00299
Cu1 0.00046 0.00081 0.00120
Cu2 0.00038 -0.00221 -0.00111
Cu3 0.01105 0.01057 -0.01278
Cu4 -0.00011 0.00132 -0.00298
Te1 0.00106 -0.00477 0.00462

Cl5 moved by 0.01500 -0.00001 0.00000; energy -45166.354708
Na1 -0.00008 0.00014 -0.00012
Na2 0.00026 -0.00033 0.00018
Cl1 -0.00037 0.00013 -0.00076
Cl2 0.00549 0.00104 -0.00298
Cl3 -0.00072 -0.00027 0.00221
Cl4 -0.00093 -0.00620 0.00168
Cl5 -0.04243 -0.02044 0.00519
Cl6 0.00237 -0.00057 0.00074
Cl7 0.00559 0.00074 0.00009
Cl8 -0.00072 0.00215 -0.00057
Cu1 0.00093 -0.00130 -0.00050
Cu2 -0.00129 0.00133 -0.00072
Cu3 0.02624 0.02347 -0.00449
Cu4 0.00102 0.00017 -0.00350
Te1 0.00464 -0.00007 0.00354

Cl5 moved by -0.01500 0.00001 0.00000; energy -45166.354690
Na1 0.00004 0.00010 -0.00001
Na2 0.00005 -0.00055 -0.00055
Cl1 -0.00059 0.00004 -0.00042
Cl2 -0.00585 -0.00071 0.00455
Cl3 -0.00031 -0.00109 0.00435
Cl4 0.00247 0.00637 0.00062
Cl5 0.04401 0.02742 -0.00838
Cl6 -0.00251 0.00179 0.00108
Cl7 -0.00484 -0.00236 -0.00458
Cl8 0.00222 -0.00153 0.00134
Cu1 0.00043 0.00007 0.00019
Cu2 0.00020 -0.00093 -0.00041
Cu3 -0.03033 -0.02920 0.00250
Cu4 -0.00110 0.00067 -0.00207
Te1 -0.00389 -0.00008 0.00179

Cl5 moved by -0.00047 0.01499 -0.00001; energy -45166.354512
Na1 -0.00006 -0.00044 0.00046
Na2 0.00015 -0.00159 0.00057
Cl1 -0.00049 0.00075 -0.00053
Cl2 0.00045 0.00123 -0.01071
Cl3 -0.00073 -0.00111 0.00204
Cl4 -0.00104 0.01044 -0.00159
Cl5 -0.02168 -0.07186 0.02131
Cl6 -0.00144 0.00697 0.00569
Cl7 0.00250 0.00718 0.01179
Cl8 0.00116 0.01200 -0.00542
Cu1 0.00112 -0.00001 -0.00055
Cu2 -0.00151 -0.00213 -0.00156
Cu3 0.01986 0.03286 -0.00546
Cu4 0.00174 0.00155 -0.01635
Te1 -0.00003 0.00418 0.00031

Cl5 moved by 0.00047 -0.01499 0.00001; energy -45166.354422
Na1 0.00002 0.00069 -0.00059
Na2 0.00016 0.00071 -0.00094
Cl1 -0.00047 -0.00057 -0.00065
Cl2 -0.00084 -0.00073 0.01217
Cl3 -0.00029 -0.00024 0.00452
Cl4 0.00265 -0.01072 0.00397
Cl5 0.02356 0.07795 -0.02383
Cl6 0.00120 -0.00565 -0.00371
Cl7 -0.00184 -0.00878 -0.01635
Cl8 0.00037 -0.01098 0.00596
Cu1 0.00024 -0.00120 0.00025
Cu2 0.00044 0.00252 0.00038
Cu3 -0.02416 -0.03799 0.00351
Cu4 -0.00173 -0.00070 0.01018
Te1 0.00072 -0.00431 0.00512

Cl5 moved by -0.00275 -0.00100 0.01471; energy -45166.354260
Na1 0.00003 0.00111 -0.00107
Na2 0.00019 -0.00051 -0.00085
Cl1 -0.00044 -0.00005 0.00049
Cl2 -0.00550 -0.00839 0.02108
Cl3 -0.00063 -0.00115 0.00608
Cl4 0.00183 -0.00237 -0.00036
Cl5 0.01652 0.03322 -0.09538
Cl6 -0.00193 0.00325 0.00137
Cl7 0.00174 0.00287 0.00278
Cl8 0.00051 -0.00642 0.00326
Cu1 0.00049 -0.00141 -0.00083
Cu2 0.00031 -0.00008 0.00089
Cu3 -0.01078 -0.00998 0.00849
Cu4 -0.00368 -0.01093 0.04189
Te1 0.00133 0.00085 0.01218

Cl5 moved by 0.00275 0.00100 -0.01471; energy -45166.354295
Na1 -0.00007 -0.00085 0.00096
Na2 0.00012 -0.00037 0.00047
Cl1 -0.00052 0.00020 -0.00167
Cl2 0.00487 0.00852 -0.01923
Cl3 -0.00039 -0.00019 0.00042
Cl4 -0.00029 0.00265 0.00259
Cl5 -0.01588 -0.03032 0.09696
Cl6 0.00172 -0.00206 0.00039
Cl7 -0.00101 -0.00436 -0.00712
Cl8 0.00100 0.00728 -0.00258
Cu1 0.00085 0.00021 0.00058
Cu2 -0.00138 0.00046 -0.00204
Cu3 0.00774 0.00632 -0.01087
Cu4 0.00389 0.01354 -0.05168
Te1 -0.00064 -0.00102 -0.00718

Cl6 moved by 0.01500 -0.00001 0.00000; energy -45166.354394
Na1 -0.00019 -0.00022 -0.00050
Na2 0.00011 -0.00045 -0.00019
Cl1 -0.00104 0.00010 -0.00060
Cl2 -0.00102 0.00003 0.00080
Cl3 0.00602 -0.00103 0.00344
Cl4 0.00528 -0.00064 0.00124
Cl5 0.00264 0.00085 -0.00270
Cl6 -0.08535 0.00231 0.00114
Cl7 0.00033 -0.00041 -0.00257
Cl8 0.00675 -0.00081 -0.00170
Cu1 0.00128 0.00010 -0.00020
Cu2 0.06656 0.00203 0.00271
Cu3 -0.00227 -0.00222 -0.00085
Cu4 0.00013 0.00080 -0.00267
Te1 0.00077 -0.00043 0.00264

Cl6 moved by -0.01500 0.00001 0.00000; energy -45166.354374
Na1 0.00016 0.00046 0.00039
Na2 0.00020 -0.00042 -0.00022
Cl1 0.00008 0.00006 -0.00059
Cl2 0.00061 0.00040 0.00061
Cl3 -0.00705 -0.00032 0.00320
Cl4 -0.00366 0.00086 0.00102
Cl5 -0.00225 0.00334 0.00028
Cl6 0.08537 -0.00314 0.00541
Cl7 0.00038 -0.00106 -0.00181
Cl8 -0.00523 0.00163 0.00233
Cu1 0.00008 -0.00118 -0.00027
Cu2 -0.06785 0.00017 -0.00825
Cu3 -0.00061 -0.00121 -0.00165
Cu4 -0.00016 0.00005 -0.00309
Te1 -0.00008 0.00036 0.00263

Cl6 moved by -0.00047 0.01499 -0.00001; energy -45166.354550
Na1 -0.00012 -0.00069 -0.00049
Na2 0.00015 -0.00012 -0.00052
Cl1 -0.00067 0.00082 0.00157
Cl2 -0.00061 0.00824 -0.00039
Cl3 -0.00117 0.00397 -0.00223
Cl4 0.00166 0.01724 -0.00229
Cl5 -0.00104 0.00837 0.00174
Cl6 0.00534 -0.06252 0.05251
Cl7 0.00025 -0.00008 -0.00253
Cl8 0.00080 -0.00008 -0.00043
Cu1 0.00178 0.02725 -0.02718
Cu2 -0.00403 0.00397 -0.01756
Cu3 -0.00269 -0.00541 -0.00123
Cu4 -0.00003 0.00043 -0.00373
Te1 0.00039 -0.00139 0.00277

Cl6 moved by 0.00047 -0.01499 0.00001; energy -45166.354532
Na1 0.00008 0.00097 0.00038
Na2 0.00015 -0.00075 0.00014
Cl1 -0.00029 -0.00067 -0.00271
Cl2 0.00022 -0.00805 0.00179
Cl3 0.00017 -0.00530 0.00882
Cl4 -0.00005 -0.01665 0.00445
Cl5 0.00147 -0.00424 -0.00419
Cl6 -0.00537 0.06579 -0.05305
Cl7 0.00045 -0.00139 -0.00180
Cl8 0.00072 0.00078 0.00123
Cu1 -0.00051 -0.03018 0.02926
Cu2 0.00284 -0.00389 0.01636
Cu3 -0.00020 0.00191 -0.00122
Cu4 0.00000 0.00044 -0.00206
Te1 0.00030 0.00125 0.00260

Cl6 moved by -0.00275 -0.00100 0.01471; energy -45166.354391
Na1 -0.00002 -0.00121 -0.00043
Na2 0.00015 0.00037 -0.00112
Cl1 -0.00064 0.00258 0.00355
Cl2 -0.00030 -0.00180 0.00340
Cl3 -0.00182 -0.00898 0.01480
Cl4 -0.00007 -0.00923 0.00138
Cl5 -0.00032 0.00654 -0.00033
Cl6 0.01250 0.05678 -0.08337
Cl7 0.00023 -0.00058 -0.00265
Cl8 0.00006 -0.00084 0.01286
Cu1 0.00068 -0.03065 0.02299
Cu2 -0.00962 -0.01316 0.03108
Cu3 -0.00111 -0.00147 -0.00054
Cu4 0.00002 -0.00004 -0.00275
Te1 0.00025 0.00169 0.00111

Cl6 moved by 0.00275 0.00100 -0.01471; energy -45166.354332
Na1 -0.00001 0.00144 0.00031
Na2 0.00015 -0.00126 0.00075
Cl1 -0.00032 -0.00232 -0.00464
Cl2 -0.00010 0.00226 -0.00194
Cl3 0.00071 0.00749 -0.00799
Cl4 0.00174 0.00950 0.00093
Cl5 0.00073 -0.00230 -0.00204
Cl6 -0.01431 -0.05420 0.08478
Cl7 0.00048 -0.00087 -0.00173
Cl8 0.00146 0.00156 -0.01247
Cu1 0.00080 0.02704 -0.02180
Cu2 0.01006 0.01451 -0.03342
Cu3 -0.00177 -0.00201 -0.00194
Cu4 -0.00004 0.00096 -0.00302
Te1 0.00042 -0.00179 0.00420

Cl7 moved by 0.01500 -0.00001 0.00000; energy -45166.354902
Na1 0.00000 0.00016 -0.00012
Na2 -0.00061 -0.00032 -0.00012
Cl1 0.00061 -0.00001 -0.00058
Cl2 -0.00110 0.00034 0.00099
Cl3 -0.00259 -0.00164 0.00394
Cl4 0.00440 0.00214 -0.00247
Cl5 0.00538 0.00450 0.00142
Cl6 -0.00012 0.00047 0.00076
Cl7 -0.01587 -0.00382 -0.00123
Cl8 0.00052 0.00023 0.00038
Cu1 0.00086 -0.00054 -0.00030
Cu2 -0.00035 0.00023 -0.00061
Cu3 0.00075 -0.00199 -0.00238
Cu4 0.00269 0.00042 -0.00287
Te1 0.00540 -0.00015 0.00320

Cl7 moved by -0.01500 0.00001 0.00000; energy -45166.354900
Na1 -0.00004 0.00010 0.00002
Na2 0.00091 -0.00048 -0.00019
Cl1 -0.00157 0.00014 -0.00065
Cl2 0.00070 0.00009 0.00041
Cl3 0.00157 0.00024 0.00265
Cl4 -0.00271 -0.00185 0.00483
Cl5 -0.00505 -0.00018 -0.00364
Cl6 -0.00006 0.00068 0.00103
Cl7 0.01657 0.00262 -0.00325
Cl8 0.00099 0.00048 0.00035
Cu1 0.00049 -0.00066 0.00000
Cu2 -0.00073 0.00013 -0.00056
Cu3 -0.00362 -0.00159 -0.00033
Cu4 -0.00273 0.00050 -0.00292
Te1 -0.00471 -0.00021 0.00224

Cl7 moved by -0.00047 0.01499 -0.00001; energy -45166.354300
Na1 -0.00005 0.00070 -0.00111
Na2 -0.00008 0.00091 0.00156
Cl1 -0.00046 0.00216 0.00457
Cl2 -0.00004 -0.00152 0.00134
Cl3 -0.00064 0.00966 -0.00789
Cl4 0.00243 0.00197 -0.00931
Cl5 0.00160 0.01012 0.00332
Cl6 0.00023 0.00125 0.00114
Cl7 -0.00240 -0.09759 0.01379
Cl8 0.00091 0.00534 0.00002
Cu1 0.00092 -0.00058 0.00190
Cu2 -0.00108 -0.00122 -0.00024
Cu3 -0.00050 0.01307 0.01590
Cu4 0.00042 0.00829 -0.00439
Te1 -0.00126 0.04744 -0.02060

Cl7 moved by 0.00047 -0.01499 0.00001; energy -45166.354316
Na1 0.00002 -0.00046 0.00099
Na2 0.00040 -0.00218 -0.00219
Cl1 -0.00050 -0.00198 -0.00580
Cl2 -0.00036 0.00198 0.00017
Cl3 -0.00037 -0.01090 0.01421
Cl4 -0.00079 -0.00156 0.01161
Cl5 -0.00119 -0.00580 -0.00556
Cl6 -0.00041 -0.00010 0.00064
Cl7 0.00315 0.09354 -0.01599
Cl8 0.00061 -0.00469 0.00075
Cu1 0.00044 -0.00062 -0.00217
Cu2 0.00000 0.00161 -0.00097
Cu3 -0.00237 -0.01669 -0.01806
Cu4 -0.00044 -0.00709 -0.00147
Te1 0.00181 -0.04506 0.02382

Cl7 moved by -0.00275 -0.00100 0.01471; energy -45166.354337
Na1 0.00002 0.00033 -0.00140
Na2 0.00015 0.00395 0.00520
Cl1 -0.00050 0.00005 0.00411
Cl2 0.00003 -0.00176 -0.00258
Cl3 0.00033 -0.01646 0.01052
Cl4 -0.00591 -0.01097 0.01918
Cl5 0.00147 0.01512 0.00431
Cl6 -0.00048 0.00017 0.00034
Cl7 0.00469 0.01966 -0.08726
Cl8 0.00050 -0.00015 -0.00032
Cu1 0.00010 0.00136 -0.00294
Cu2 0.00012 0.00034 0.00055
Cu3 -0.00037 0.00567 0.02026
Cu4 -0.00085 -0.00321 -0.00336
Te1 0.00068 -0.01408 0.03339

Cl7 moved by 0.00275 0.00100 -0.01471; energy -45166.354441
Na1 -0.00006 -0.00003 0.00127
Na2 0.00015 -0.00503 -0.00568
Cl1 -0.00045 0.00002 -0.00539
Cl2 -0.00042 0.00224 0.00411
Cl3 -0.00137 0.01532 -0.00409
Cl4 0.00728 0.01086 -0.01644
Cl5 -0.00100 -0.01071 -0.00680
Cl6 0.00030 0.00097 0.00144
Cl7 -0.00372 -0.02348 0.08105
Cl8 0.00101 0.00090 0.00103
Cu1 0.00126 -0.00258 0.00266
Cu2 -0.00119 0.00008 -0.00168
Cu3 -0.00250 -0.00838 -0.01984
Cu4 0.00082 0.00404 -0.00235
Te1 -0.00010 0.01577 -0.02930

Cl8 moved by 0.01500 -0.00001 0.00000; energy -45166.354881
Na1 -0.00001 0.00010 -0.00029
Na2 0.01550 0.00159 -0.00290
Cl1 -0.00061 -0.00001 -0.00032
Cl2 -0.00031 0.00023 0.00077
Cl3 -0.00040 -0.00073 0.00357
Cl4 -0.00034 0.00150 0.00183
Cl5 -0.00128 0.00250 -0.00169
Cl6 0.00592 0.00080 0.00129
Cl7 0.00012 -0.00058 -0.00245
Cl8 -0.02052 -0.00129 -0.00201
Cu1 0.00156 -0.00043 -0.00023
Cu2 -0.00356 -0.00018 0.00382
Cu3 -0.00122 -0.00200 -0.00100
Cu4 -0.00023 -0.00095 -0.00311
Te1 0.00537 -0.00052 0.00269

Cl8 moved by -0.01500 0.00001 0.00000; energy -45166.354846
Na1 -0.00002 0.00016 0.00019
Na2 -0.01517 -0.00194 0.00181
Cl1 -0.00035 0.00018 -0.00087
Cl2 -0.00008 0.00018 0.00059
Cl3 -0.00064 -0.00065 0.00296
Cl4 0.00196 -0.00123 0.00041
Cl5 0.00166 0.00181 -0.00070
Cl6 -0.00606 0.00034 0.00045
Cl7 0.00059 -0.00086 -0.00187
Cl8 0.02213 0.00114 0.00383
Cu1 -0.00019 -0.00077 -0.00005
Cu2 0.00234 0.00055 -0.00530
Cu3 -0.00165 -0.00150 -0.00147
Cu4 0.00015 0.00216 -0.00259
Te1 -0.00467 0.00045 0.00259

Cl8 moved by -0.00047 0.01499 -0.00001; energy -45166.354344
Na1 0.00003 -0.00062 0.00015
Na2 0.00133 0.00534 -0.00667
Cl1 -0.00048 0.00224 -0.00382
Cl2 -0.00020 0.00082 0.00046
Cl3 -0.00035 -0.00041 0.00201
Cl4 0.00231 0.00827 0.00563
Cl5 0.00206 0.01352 -0.00692
Cl6 -0.00150 0.00010 -0.00065
Cl7 0.00024 0.00429 -0.00238
Cl8 0.00008 -0.08828 -0.00342
Cu1 0.00051 -0.00048 0.00048
Cu2 0.00076 -0.00016 0.00071
Cu3 -0.00270 -0.00439 -0.00124
Cu4 -0.00272 0.05233 0.00996
Te1 0.00063 0.00745 0.00571

Cl8 moved by 0.00047 -0.01499 0.00001; energy -45166.354335
Na1 -0.00006 0.00088 -0.00026
Na2 -0.00102 -0.00619 0.00604
Cl1 -0.00049 -0.00207 0.00261
Cl2 -0.00020 -0.00041 0.00091
Cl3 -0.00068 -0.00093 0.00455
Cl4 -0.00065 -0.00789 -0.00326
Cl5 -0.00173 -0.00955 0.00476
Cl6 0.00132 0.00105 0.00235
Cl7 0.00047 -0.00572 -0.00196
Cl8 0.00128 0.09452 0.00555
Cu1 0.00084 -0.00073 -0.00075
Cu2 -0.00186 0.00046 -0.00219
Cu3 -0.00016 0.00089 -0.00120
Cu4 0.00288 -0.05650 -0.01668
Te1 0.00006 -0.00780 -0.00049

Cl8 moved by -0.00275 -0.00100 0.01471; energy -45166.354345
Na1 -0.00003 0.00098 -0.00145
Na2 -0.00463 -0.00767 0.01120
Cl1 -0.00041 -0.00340 0.00324
Cl2 -0.00009 0.00077 0.00246
Cl3 0.00022 0.00207 0.00580
Cl4 0.00214 0.00798 0.00490
Cl5 -0.00062 -0.00437 0.00167
Cl6 -0.00312 -0.00034 0.01330
Cl7 0.00042 -0.00146 -0.00278
Cl8 0.00143 0.00152 -0.09142
Cu1 -0.00031 -0.00010 -0.00254
Cu2 0.00691 0.00021 0.05100
Cu3 -0.00134 -0.00123 0.00012
Cu4 -0.00022 0.00141 0.00007
Te1 -0.00036 0.00363 0.00445

Cl8 moved by 0.00275 0.00100 -0.01471; energy -45166.354381
Na1 -0.00001 -0.00073 0.00136
Na2 0.00531 0.00723 -0.01200
Cl1 -0.00056 0.00362 -0.00448
Cl2 -0.00031 -0.00035 -0.00109
Cl3 -0.00121 -0.00349 0.00067
Cl4 -0.00048 -0.00756 -0.00261
Cl5 0.00098 0.00854 -0.00402
Cl6 0.00287 0.00143 -0.01121
Cl7 0.00029 -0.00001 -0.00153
Cl8 -0.00085 -0.00209 0.08764
Cu1 0.00161 -0.00109 0.00227
Cu2 -0.00734 0.00065 -0.04762
Cu3 -0.00152 -0.00226 -0.00256
Cu4 0.00016 -0.00023 -0.00568
Te1 0.00105 -0.00364 0.00083

Cu1 moved by 0.01500 -0.00001 0.00000; energy -45166.354841
Na1 -0.00017 0.00000 -0.00014
Na2 -0.00009 -0.00050 -0.00011
Cl1 -0.00044 0.00020 -0.00058
Cl2 -0.00167 -0.00113 0.00033
Cl3 0.02804 -0.00005 0.00547
Cl4 0.00131 0.00002 0.00144
Cl5 0.00043 0.00257 -0.00128
Cl6 0.00052 0.00150 0.00126
Cl7 0.00055 -0.00051 -0.00268
Cl8 0.00164 0.00022 -0.00046
Cu1 -0.02548 -0.00050 -0.00187
Cu2 -0.00253 0.00022 -0.00031
Cu3 -0.00223 -0.00234 -0.00122
Cu4 -0.00020 0.00061 -0.00278
Te1 0.00031 -0.00030 0.00292

Cu1 moved by -0.01500 0.00001 0.00000; energy -45166.354814
Na1 0.00013 0.00023 0.00004
Na2 0.00039 -0.00037 -0.00024
Cl1 -0.00052 -0.00003 -0.00061
Cl2 0.00125 0.00190 0.00115
Cl3 -0.02906 -0.00084 0.00362
Cl4 0.00031 0.00031 0.00084
Cl5 -0.00007 0.00167 -0.00107
Cl6 -0.00068 -0.00077 0.00095
Cl7 0.00017 -0.00101 -0.00159
Cl8 -0.00011 0.00050 0.00119
Cu1 0.02688 -0.00110 -0.00140
Cu2 0.00141 0.00016 -0.00094
Cu3 -0.00064 -0.00119 -0.00130
Cu4 0.00017 0.00031 -0.00303
Te1 0.00036 0.00023 0.00238

Cu1 moved by -0.00047 0.01499 -0.00001; energy -45166.354469
Na1 -0.00001 0.00482 -0.00147
Na2 0.00018 -0.00012 0.00054
Cl1 -0.00043 -0.00247 -0.00023
Cl2 -0.00079 0.04105 0.00876
Cl3 -0.00120 -0.00170 0.00271
Cl4 0.00069 -0.00250 -0.00051
Cl5 -0.00052 0.00267 -0.00209
Cl6 0.00057 0.03016 -0.02756
Cl7 0.00041 -0.00073 -0.00012
Cl8 0.00090 0.00051 0.00094
Cu1 0.00167 -0.07285 0.01847
Cu2 -0.00074 0.00329 -0.00498
Cu3 -0.00088 -0.00015 0.00611
Cu4 -0.00001 0.00002 -0.00311
Te1 0.00017 -0.00200 0.00251

Cu1 moved by 0.00047 -0.01499 0.00001; energy -45166.354474
Na1 -0.00002 -0.00454 0.00136
Na2 0.00013 -0.00076 -0.00091
Cl1 -0.00054 0.00260 -0.00097
Cl2 0.00053 -0.04505 -0.00876
Cl3 0.00017 0.00048 0.00354
Cl4 0.00093 0.00283 0.00280
Cl5 0.00086 0.00155 -0.00026
Cl6 -0.00072 -0.02725 0.02709
Cl7 0.00031 -0.00076 -0.00420
Cl8 0.00061 0.00024 -0.00021
Cu1 -0.00047 0.07429 -0.01502
Cu2 -0.00031 -0.00294 0.00384
Cu3 -0.00196 -0.00332 -0.00854
Cu4 -0.00002 0.00083 -0.00270
Te1 0.00051 0.00181 0.00292

Cu1 moved by -0.00275 -0.00100 0.01471; energy -45166.354605
Na1 -0.00004 0.00093 -0.00126
Na2 0.00021 0.00179 0.00154
Cl1 -0.00049 -0.00221 0.00072
Cl2 0.00036 0.00444 0.00127
Cl3 -0.00593 0.01030 0.02065
Cl4 0.00116 0.00211 0.00004
Cl5 -0.00016 0.00157 -0.00191
Cl6 -0.00024 -0.02812 0.02245
Cl7 0.00017 0.00119 -0.00485
Cl8 0.00050 0.00098 -0.00192
Cu1 0.00576 0.01935 -0.05239
Cu2 -0.00002 -0.00209 0.00480
Cu3 -0.00146 0.00055 0.00052
Cu4 -0.00013 -0.00086 -0.00188
Te1 0.00032 -0.00993 0.01221

Cu1 moved by 0.00275 0.00100 -0.01471; energy -45166.354640
Na1 0.00000 -0.00069 0.00117
Na2 0.00010 -0.00270 -0.00192
Cl1 -0.00047 0.00238 -0.00191
Cl2 -0.00074 -0.00381 0.00028
Cl3 0.00393 -0.01146 -0.01297
Cl4 0.00049 -0.00177 0.00223
Cl5 0.00052 0.00263 -0.00047
Cl6 0.00003 0.03150 -0.02217
Cl7 0.00054 -0.00269 0.00060
Cl8 0.00102 -0.00025 0.00262
Cu1 -0.00339 -0.02321 0.05238
Cu2 -0.00107 0.00243 -0.00595
Cu3 -0.00141 -0.00408 -0.00303
Cu4 0.00010 0.00176 -0.00393
Te1 0.00035 0.00994 -0.00695

Cu2 moved by 0.01500 -0.00001 0.00000; energy -45166.354535
Na1 -0.00012 0.00019 0.00066
Na2 0.00009 -0.00061 -0.00015
Cl1 -0.00051 -0.00003 -0.00092
Cl2 0.00019 0.00034 0.00049
Cl3 -0.00083 -0.00039 0.00305
Cl4 0.00165 0.00045 0.00038
Cl5 -0.00055 0.00114 -0.00054
Cl6 0.06724 -0.00159 0.00549
Cl7 0.00055 -0.00126 -0.00152
Cl8 -0.00210 0.00167 0.00743
Cu1 -0.00127 -0.00088 0.00000
Cu2 -0.06285 0.00074 -0.01233
Cu3 -0.00160 -0.00091 -0.00168
Cu4 -0.00014 0.00058 -0.00300
Te1 0.00024 0.00057 0.00262

Cu2 moved by -0.01500 0.00001 0.00000; energy -45166.354582
Na1 0.00008 0.00007 -0.00079
Na2 0.00021 -0.00026 -0.00024
Cl1 -0.00045 0.00020 -0.00026
Cl2 -0.00059 0.00006 0.00097
Cl3 -0.00023 -0.00097 0.00352
Cl4 -0.00010 -0.00055 0.00187
Cl5 0.00094 0.00313 -0.00184
Cl6 -0.06717 0.00108 0.00061
Cl7 0.00016 -0.00020 -0.00287
Cl8 0.00381 -0.00076 -0.00616
Cu1 0.00268 -0.00031 -0.00031
Cu2 0.06135 0.00145 0.00633
Cu3 -0.00126 -0.00255 -0.00081
Cu4 0.00010 0.00031 -0.00273
Te1 0.00045 -0.00068 0.00270

Cu2 moved by -0.00047 0.01499 -0.00001; energy -45166.354798
Na1 -0.00017 -0.00025 0.00256
Na2 0.00016 -0.00160 0.00032
Cl1 -0.00052 0.00144 -0.00103
Cl2 -0.00034 -0.00199 0.00011
Cl3 -0.00060 -0.00234 0.00366
Cl4 -0.00181 0.01916 0.00453
Cl5 0.00138 -0.00010 -0.00143
Cl6 -0.00122 0.00466 -0.01280
Cl7 0.00039 -0.00212 -0.00216
Cl8 0.00048 -0.00004 -0.00008
Cu1 0.00077 0.00256 -0.00227
Cu2 0.00094 -0.03185 0.01033
Cu3 0.00034 0.00861 -0.00407
Cu4 -0.00008 0.00215 0.00024
Te1 0.00028 0.00170 0.00207

Cu2 moved by 0.00047 -0.01499 0.00001; energy -45166.354790
Na1 0.00013 0.00048 -0.00268
Na2 0.00014 0.00068 -0.00066
Cl1 -0.00044 -0.00124 -0.00014
Cl2 -0.00007 0.00238 0.00131
Cl3 -0.00042 0.00093 0.00294
Cl4 0.00353 -0.01617 -0.00202
Cl5 -0.00094 0.00441 -0.00095
Cl6 0.00114 -0.00335 0.01467
Cl7 0.00030 0.00067 -0.00220
Cl8 0.00104 0.00069 0.00104
Cu1 0.00058 -0.00369 0.00192
Cu2 -0.00222 0.02937 -0.01206
Cu3 -0.00325 -0.01218 0.00164
Cu4 0.00006 -0.00116 -0.00605
Te1 0.00041 -0.00180 0.00322

Cu2 moved by -0.00275 -0.00100 0.01471; energy -45166.354362
Na1 0.00003 0.00198 0.00150
Na2 0.00014 -0.00385 0.00429
Cl1 -0.00049 0.00080 -0.00381
Cl2 -0.00010 0.00072 -0.00024
Cl3 -0.00061 -0.00006 0.00128
Cl4 -0.00060 -0.00080 0.00135
Cl5 0.00007 0.00148 0.00008
Cl6 -0.00786 -0.01636 0.03407
Cl7 0.00028 -0.00016 -0.00120
Cl8 0.00553 0.00143 0.04713
Cu1 0.00134 -0.00504 0.00505
Cu2 0.00276 0.01377 -0.08742
Cu3 -0.00079 -0.00122 -0.00254
Cu4 -0.00011 0.00821 -0.00399
Te1 0.00039 -0.00088 0.00445

Cu2 moved by 0.00275 0.00100 -0.01471; energy -45166.354364
Na1 -0.00007 -0.00177 -0.00167
Na2 0.00017 0.00292 -0.00463
Cl1 -0.00047 -0.00058 0.00265
Cl2 -0.00030 -0.00029 0.00168
Cl3 -0.00043 -0.00138 0.00533
Cl4 0.00226 0.00092 0.00088
Cl5 0.00027 0.00272 -0.00246
Cl6 0.00616 0.01662 -0.03111
Cl7 0.00041 -0.00125 -0.00323
Cl8 -0.00454 -0.00135 -0.05092
Cu1 0.00000 0.00391 -0.00544
Cu2 -0.00176 -0.01177 0.08966
Cu3 -0.00207 -0.00232 0.00014
Cu4 0.00008 -0.00713 -0.00175
Te1 0.00029 0.00076 0.00086

Cu3 moved by 0.01500 -0.00001 0.00000; energy -45166.354548
Na1 0.00028 -0.00027 -0.00028
Na2 0.00031 -0.00069 -0.00034
Cl1 -0.00022 0.00019 -0.00044
Cl2 0.00449 0.00248 -0.00043
Cl3 0.00014 -0.00077 0.00396
Cl4 0.02481 0.02597 -0.00492
Cl5 0.02912 0.02621 -0.00402
Cl6 -0.00093 -0.00068 0.00099
Cl7 0.00255 0.00031 -0.00064
Cl8 0.00097 -0.00091 0.00043
Cu1 -0.00012 -0.00013 -0.00028
Cu2 -0.00072 0.00196 0.00015
Cu3 -0.06161 -0.05579 0.00840
Cu4 -0.00054 0.00133 -0.00468
Te1 0.00147 0.00079 0.00211

Cu3 moved by -0.01500 0.00001 0.00000; energy -45166.354599
Na1 -0.00032 0.00054 0.00019
Na2 0.00000 -0.00016 -0.00004
Cl1 -0.00074 -0.00004 -0.00076
Cl2 -0.00487 -0.00204 0.00170
Cl3 -0.00117 -0.00052 0.00257
Cl4 -0.02419 -0.02759 0.00758
Cl5 -0.02744 -0.01956 0.00119
Cl6 0.00073 0.00186 0.00080
Cl7 -0.00181 -0.00168 -0.00377
Cl8 0.00055 0.00162 0.00033
Cu1 0.00148 -0.00115 0.00000
Cu2 -0.00038 -0.00160 -0.00134
Cu3 0.05840 0.05182 -0.01060
Cu4 0.00053 -0.00041 -0.00112
Te1 -0.00077 -0.00107 0.00326

Cu3 moved by -0.00047 0.01499 -0.00001; energy -45166.354267
Na1 0.00000 -0.00221 -0.00459
Na2 0.00019 0.00007 -0.00020
Cl1 -0.00043 0.00037 -0.00017
Cl2 0.00106 0.01116 0.00666
Cl3 -0.00022 0.00246 0.00375
Cl4 0.02507 0.03064 -0.00383
Cl5 0.02651 0.03846 -0.00231
Cl6 -0.00058 -0.00306 0.00083
Cl7 0.00007 0.01413 0.00575
Cl8 0.00050 -0.00224 0.00066
Cu1 0.00013 0.00090 0.00222
Cu2 0.00029 0.01062 0.00082
Cu3 -0.05329 -0.09968 -0.00109
Cu4 0.00034 0.00619 -0.01125
Te1 0.00037 -0.00780 0.00274

Cu3 moved by 0.00047 -0.01499 0.00001; energy -45166.354332
Na1 -0.00004 0.00249 0.00447
Na2 0.00011 -0.00091 -0.00016
Cl1 -0.00053 -0.00021 -0.00104
Cl2 -0.00142 -0.01074 -0.00522
Cl3 -0.00081 -0.00377 0.00277
Cl4 -0.02536 -0.03248 0.00654
Cl5 -0.02440 -0.03260 -0.00060
Cl6 0.00038 0.00421 0.00098
Cl7 0.00060 -0.01554 -0.01038
Cl8 0.00102 0.00298 0.00007
Cu1 0.00123 -0.00219 -0.00251
Cu2 -0.00138 -0.01011 -0.00199
Cu3 0.05065 0.09664 -0.00116
Cu4 -0.00036 -0.00531 0.00554
Te1 0.00031 0.00755 0.00268

Cu3 moved by -0.00275 -0.00100 0.01471; energy -45166.354203
Na1 -0.00019 -0.00567 0.00439
Na2 0.00007 0.00260 0.00143
Cl1 -0.00062 0.00131 -0.00447
Cl2 -0.00034 0.00459 0.05037
Cl3 -0.00082 0.00170 -0.00133
Cl4 -0.01072 -0.01135 0.01296
Cl5 -0.01000 -0.00886 0.00810
Cl6 0.00049 0.00104 0.00168
Cl7 -0.00105 0.01436 0.01649
Cl8 0.00096 0.00078 0.00172
Cu1 0.00091 0.00636 0.00198
Cu2 -0.00100 -0.00359 -0.00243
Cu3 0.02235 0.01497 -0.10733
Cu4 -0.00048 -0.00042 -0.00058
Te1 0.00044 -0.01782 0.01703

Cu3 moved by 0.00275 0.00100 -0.01471; energy -45166.354211
Na1 0.00015 0.00590 -0.00448
Na2 0.00024 -0.00349 -0.00180
Cl1 -0.00034 -0.00115 0.00328
Cl2 0.00006 -0.00314 -0.04470
Cl3 -0.00021 -0.00301 0.00783
Cl4 0.01217 0.01123 -0.01078
Cl5 0.01072 0.01335 -0.01045
Cl6 -0.00068 0.00007 0.00016
Cl7 0.00172 -0.01659 -0.02384
Cl8 0.00055 -0.00002 -0.00099
Cu1 0.00046 -0.00762 -0.00230
Cu2 -0.00009 0.00408 0.00125
Cu3 -0.02547 -0.01855 0.10372
Cu4 0.00047 0.00132 -0.00513
Te1 0.00026 0.01762 -0.01177

Cu4 moved by 0.01500 -0.00001 0.00000; energy -45166.354628
Na1 -0.00003 0.00012 -0.00032
Na2 0.00014 -0.00051 -0.00010
Cl1 -0.00049 0.00023 -0.00055
Cl2 0.00017 0.00019 0.00095
Cl3 0.00137 -0.00069 0.00346
Cl4 0.00082 0.00000 0.00123
Cl5 0.00130 0.00396 -0.00485
Cl6 0.00006 0.00057 0.00094
Cl7 0.00307 -0.00033 -0.00244
Cl8 0.00060 -0.00271 -0.00007
Cu1 0.00049 -0.00060 -0.00029
Cu2 -0.00066 0.00010 -0.00072
Cu3 -0.00198 -0.00142 -0.00182
Cu4 -0.05295 0.00214 0.00258
Te1 0.04810 -0.00104 0.00198

Cu4 moved by -0.01500 0.00001 0.00000; energy -45166.354626
Na1 0.00000 0.00013 0.00020
Na2 0.00017 -0.00039 -0.00026
Cl1 -0.00047 -0.00006 -0.00064
Cl2 -0.00057 0.00022 0.00042
Cl3 -0.00241 -0.00061 0.00295
Cl4 0.00083 0.00034 0.00106
Cl5 -0.00082 0.00043 0.00218
Cl6 -0.00024 0.00059 0.00083
Cl7 -0.00235 -0.00135 -0.00181
Cl8 0.00097 0.00296 0.00077
Cu1 0.00086 -0.00060 0.00001
Cu2 -0.00042 0.00024 -0.00046
Cu3 -0.00090 -0.00207 -0.00069
Cu4 0.05264 0.00132 -0.00507
Te1 -0.04729 -0.00113 0.00051

Cu4 moved by -0.00047 0.01499 -0.00001; energy -45166.354354
Na1 -0.00003 0.00072 -0.00088
Na2 0.00016 0.00249 -0.00439
Cl1 -0.00047 -0.00131 0.00096
Cl2 -0.00019 -0.00069 0.00178
Cl3 -0.00071 -0.00069 0.00226
Cl4 0.00041 -0.00160 0.00005
Cl5 -0.00013 0.00313 -0.01338
Cl6 0.00027 0.00060 0.00043
Cl7 0.00024 0.00686 -0.00532
Cl8 -0.00084 0.05734 0.00511
Cu1 0.00082 -0.00100 -0.00146
Cu2 -0.00040 0.00182 0.00733
Cu3 -0.00052 0.00404 -0.00149
Cu4 0.00202 -0.09270 -0.02322
Te1 -0.00064 0.02099 0.03222

Cu4 moved by 0.00047 -0.01499 0.00001; energy -45166.354331
Na1 -0.00001 -0.00043 0.00080
Na2 0.00015 -0.00336 0.00402
Cl1 -0.00049 0.00144 -0.00215
Cl2 -0.00020 0.00110 -0.00041
Cl3 -0.00032 -0.00071 0.00433
Cl4 0.00122 0.00192 0.00223
Cl5 0.00042 0.00100 0.01126
Cl6 -0.00046 0.00057 0.00131
Cl7 0.00048 -0.00849 0.00102
Cl8 0.00219 -0.05155 -0.00343
Cu1 0.00052 -0.00021 0.00120
Cu2 -0.00067 -0.00150 -0.00860
Cu3 -0.00230 -0.00750 -0.00087
Cu4 -0.00201 0.08905 0.01724
Te1 0.00149 -0.02131 -0.02795

Cu4 moved by -0.00275 -0.00100 0.01471; energy -45166.354297
Na1 0.00000 -0.00032 0.00057
Na2 0.00011 -0.00133 0.00030
Cl1 -0.00045 0.00001 -0.00098
Cl2 -0.00018 0.00129 -0.00135
Cl3 -0.00084 -0.00261 0.00627
Cl4 0.00079 0.00102 0.00133
Cl5 -0.00086 -0.01223 0.04802
Cl6 0.00005 -0.00023 0.00099
Cl7 -0.00011 -0.00271 -0.00250
Cl8 0.00065 0.01018 0.00372
Cu1 0.00081 -0.00078 0.00101
Cu2 -0.00063 0.00315 -0.00203
Cu3 -0.00311 -0.01044 0.00030
Cu4 0.01296 -0.01161 -0.09553
Te1 -0.00920 0.02662 0.03987

Cu4 moved by 0.00275 0.00100 -0.01471; energy -45166.354380
Na1 -0.00004 0.00062 -0.00062
Na2 0.00020 0.00048 -0.00068
Cl1 -0.00051 0.00010 -0.00023
Cl2 -0.00021 -0.00089 0.00273
Cl3 -0.00016 0.00133 0.00019
Cl4 0.00081 -0.00075 0.00095
Cl5 0.00093 0.01463 -0.04645
Cl6 -0.00025 0.00139 0.00071
Cl7 0.00083 0.00136 -0.00184
Cl8 0.00088 -0.00969 -0.00330
Cu1 0.00053 -0.00043 -0.00129
Cu2 -0.00040 -0.00282 0.00086
Cu3 0.00031 0.00703 -0.00272
Cu4 -0.01386 0.01590 0.08751
Te1 0.01094 -0.02825 -0.03583

Te1 moved by 0.01500 -0.00001 0.00000; energy -45166.354497
Na1 0.00003 0.00016 0.00008
Na2 0.00020 -0.00049 -0.00035
Cl1 0.00038 0.00034 -0.00043
Cl2 0.00031 0.00033 0.00060
Cl3 0.00529 -0.00036 0.00285
Cl4 0.00131 0.00033 0.00052
Cl5 0.00446 0.00191 0.00065
Cl6 0.00034 0.00063 0.00089
Cl7 0.00540 -0.00203 -0.00095
Cl8 0.00578 0.00079 0.00063
Cu1 0.00065 -0.00075 -0.00014
Cu2 -0.00065 0.00012 -0.00054
Cu3 -0.00032 -0.00171 -0.00096
Cu4 0.04765 0.00197 -0.00276
Te1 -0.07083 -0.00123 -0.00010

Te1 moved by -0.01500 0.00001 0.00000; energy -45166.354481
Na1 -0.00006 0.00010 -0.00020
Na2 0.00011 -0.00040 -0.00003
Cl1 -0.00134 -0.00019 -0.00076
Cl2 -0.00071 0.00006 0.00071
Cl3 -0.00631 -0.00104 0.00369
Cl4 0.00033 -0.00001 0.00177
Cl5 -0.00407 0.00240 -0.00292
Cl6 -0.00052 0.00051 0.00089
Cl7 -0.00470 0.00079 -0.00347
Cl8 -0.00426 -0.00008 0.00014
Cu1 0.00070 -0.00041 -0.00010
Cu2 -0.00043 0.00026 -0.00060
Cu3 -0.00256 -0.00185 -0.00160
Cu4 -0.04774 0.00112 -0.00007
Te1 0.07156 -0.00125 0.00253

Te1 moved by -0.00047 0.01499 -0.00001; energy -45166.354261
Na1 -0.00002 0.00040 0.00289
Na2 0.00003 0.00999 0.00472
Cl1 -0.00024 -0.00209 -0.00384
Cl2 -0.00032 0.00110 0.00101
Cl3 -0.00037 0.02240 0.00129
Cl4 -0.00006 -0.00057 0.00576
Cl5 0.00007 0.00640 -0.00015
Cl6 -0.00050 -0.00078 0.00254
Cl7 0.00031 0.04440 -0.01319
Cl8 0.00012 0.00810 0.00453
Cu1 0.00042 -0.00253 -0.01046
Cu2 0.00009 0.00199 -0.00121
Cu3 -0.00055 -0.00946 -0.01970
Cu4 -0.00154 0.02171 0.02702
Te1 0.00256 -0.10105 -0.00121

Te1 moved by 0.00047 -0.01499 0.00001; energy -45166.354267
Na1 -0.00001 -0.00016 -0.00306
Na2 0.00027 -0.01084 -0.00504
Cl1 -0.00073 0.00210 0.00266
Cl2 -0.00007 -0.00057 0.00058
Cl3 -0.00065 -0.02206 0.00420
Cl4 0.00168 0.00083 -0.00347
Cl5 0.00032 -0.00211 -0.00252
Cl6 0.00031 0.00189 -0.00069
Cl7 0.00050 -0.04821 0.01104
Cl8 0.00139 -0.00710 -0.00371
Cu1 0.00095 0.00129 0.01016
Cu2 -0.00116 -0.00156 0.00000
Cu3 -0.00234 0.00585 0.01715
Cu4 0.00136 -0.02058 -0.03183
Te1 -0.00181 0.10123 0.00453

Te1 moved by -0.00275 -0.00100 0.01471; energy -45166.354228
Na1 -0.00013 0.00258 0.00273
Na2 0.00028 -0.00679 -0.00810
Cl1 -0.00045 0.00264 0.00234
Cl2 -0.00020 -0.00044 -0.00061
Cl3 -0.00217 -0.00483 0.01148
Cl4 0.00056 -0.00054 -0.00107
Cl5 0.00024 -0.00050 0.00824
Cl6 -0.00014 0.00072 -0.00076
Cl7 -0.00005 -0.02616 0.02903
Cl8 -0.00009 0.00277 0.00200
Cu1 0.00097 -0.00057 0.01019
Cu2 -0.00059 -0.00047 0.00121
Cu3 -0.00225 -0.00129 0.01424
Cu4 -0.00853 0.02914 0.03597
Te1 0.01256 0.00375 -0.10689

Te1 moved by 0.00275 0.00100 -0.01471; energy -45166.354184
Na1 0.00009 -0.00237 -0.00290
Na2 0.00002 0.00593 0.00774
Cl1 -0.00050 -0.00251 -0.00350
Cl2 -0.00018 0.00090 0.00193
Cl3 0.00116 0.00425 -0.00577
Cl4 0.00104 0.00082 0.00339
Cl5 0.00009 0.00463 -0.01030
Cl6 -0.00005 0.00040 0.00253
Cl7 0.00090 0.02302 -0.03202
Cl8 0.00158 -0.00214 -0.00140
Cu1 0.00040 -0.00052 -0.01042
Cu2 -0.00046 0.00086 -0.00236
Cu3 -0.00058 -0.00232 -0.01669
Cu4 0.00748 -0.02703 -0.04060
Te1 -0.01099 -0.00392 0.11037
```

The force constants are Φ(iα, jβ) = −ΔF(jβ)/Δu(iα), with the forces at rest taken off. In the first cell the force on Na1 changes by -0.03998 eV/Å along its shift, so its spring that way is 0.03998/0.015 = 2.666 eV/Å² from this one sense. The two senses are averaged, and symmetry supplies the other atoms.

An exact Φ is symmetric, and each row sums to zero over the atoms, since moving the whole crystal costs nothing. The raw one is asymmetric by 0.00023 eV/Å² in root mean square and 0.0028 at most, and its sums miss zero by up to 0.00043. Both faults were taken out. That repair, weighted by the masses and applied to a mode's eigenvector, measures the mode's noise, which is taken as no less than the root-mean-square asymmetry divided by the mode's mean mass, weighted by the squared displacements. For the lowest mode its size is 9.48e-06 eV/Å²/amu, which is worth 521.47 × √9.48e-06 = 1.6 cm⁻¹. A mode whose frequency is under its own noise can't be told from zero.

Each site's own block of Φ gives the springs that hold it when all other atoms stand still, and the frequencies at which it would rattle alone:

| Site | Atoms | Principal springs (eV/Å²) | Lone frequencies (cm⁻¹) |
| --- | --- | --- | --- |
| Na1 | 1 | 1.14 2.59 4.13 | 116 175 221 |
| Na2 | 1 | 1.27 2.60 3.79 | 123 175 212 |
| Cl1 | 1 | 0.72 3.65 4.85 | 74 167 193 |
| Cl2 | 1 | 2.02 4.80 7.30 | 124 192 237 |
| Cl3 | 1 | 3.15 3.51 4.25 | 156 164 181 |
| Cl4 | 1 | 1.55 3.67 7.12 | 109 168 234 |
| Cl5 | 1 | 2.01 4.57 7.70 | 124 187 243 |
| Cl6 | 1 | 1.32 5.67 8.47 | 101 209 255 |
| Cl7 | 1 | 1.07 4.95 7.08 | 91 195 233 |
| Cl8 | 1 | 1.41 5.81 6.44 | 104 211 222 |
| Cu1 | 1 | 1.75 2.87 5.52 | 86 111 154 |
| Cu2 | 1 | 1.91 3.98 6.38 | 90 131 165 |
| Cu3 | 1 | 1.46 7.03 9.23 | 79 173 199 |
| Cu4 | 1 | 3.49 4.83 7.52 | 122 144 179 |
| Te1 | 1 | 4.74 6.69 7.47 | 101 119 126 |

### The modes

Dividing Φ by the square roots of the two masses gives the dynamical matrix, whose eigenvalues are the squared frequencies. Three are the crystal's rigid translations, which leaves 42 optical modes. The matrix was first split by the point group's representations, so that each mode has a label however close two frequencies lie. By symmetry the optical modes are 42A, allowed in both Raman and infrared spectra.

For the highest mode the eigenvalue is 0.3095 eV/Å²/amu, and 521.47 × √0.3095 = 290.1 cm⁻¹. The number of atoms that take part is the inverse of the sum of the squares of their shares of the kinetic energy.

| Mode | cm⁻¹ | THz | Symmetry | Allowed in | Atoms taking part | Kinetic energy and motion |
| --- | --- | --- | --- | --- | --- | --- |
| 1 | 40.2 | 1.20 | A | Raman and infrared | 3.1 | Cu 59%, Cl 31% |
| 2 | 44.1 | 1.32 | A | Raman and infrared | 4.2 | Cu 60%, Cl 37% |
| 3 | 47.0 | 1.41 | A | Raman and infrared | 10.4 | Cl 44%, Cu 30%, Na 15% |
| 4 | 49.8 | 1.49 | A | Raman and infrared | 9.0 | Cl 39%, Cu 26%, Na 21% |
| 5 | 55.1 | 1.65 | A | Raman and infrared | 8.6 | Cu 43%, Cl 35%, Te 20% |
| 6 | 61.2 | 1.83 | A | Raman and infrared | 7.0 | Cl 45%, Cu 31%, Te 23% |
| 7 | 66.3 | 1.99 | A | Raman and infrared | 3.9 | Cu 64%, Cl 28% |
| 8 | 70.7 | 2.12 | A | Raman and infrared | 8.8 | Cu 48%, Cl 28%, Te 18% |
| 9 | 78.6 | 2.36 | A | Raman and infrared | 7.1 | Cl 47%, Cu 38% |
| 10 | 80.5 | 2.41 | A | Raman and infrared | 7.4 | Cl 55%, Cu 26%, Na 18% |
| 11 | 83.7 | 2.51 | A | Raman and infrared | 10.7 | Cl 41%, Cu 25%, Na 17% |
| 12 | 89.4 | 2.68 | A | Raman and infrared | 11.2 | Cl 54%, Cu 35% |
| 13 | 98.3 | 2.95 | A | Raman and infrared | 4.6 | Cl 51%, Cu 24%, Na 21% |
| 14 | 101.5 | 3.04 | A | Raman and infrared | 5.8 | Cl 72% |
| 15 | 109.7 | 3.29 | A | Raman and infrared | 7.0 | Cl 46%, Cu 43% |
| 16 | 121.0 | 3.63 | A | Raman and infrared | 7.1 | Cl 49%, Na 31%, Cu 17% |
| 17 | 126.0 | 3.78 | A | Raman and infrared | 7.1 | Cl 51%, Na 27%, Cu 19% |
| 18 | 127.8 | 3.83 | A | Raman and infrared | 3.6 | Cl 60%, Na 20%, Cu 17% |
| 19 | 131.6 | 3.94 | A | Raman and infrared | 8.0 | Cl 66%, Cu 22% |
| 20 | 134.9 | 4.04 | A | Raman and infrared | 7.6 | Cl 69%, Cu 20% |
| 21 | 145.8 | 4.37 | A | Raman and infrared | 7.1 | Cl 50%, Cu 43% |
| 22 | 150.0 | 4.50 | A | Raman and infrared | 2.0 | Cu 61%, Te 37% |
| 23 | 162.6 | 4.87 | A | Raman and infrared | 6.1 | Cl 62%, Te 16%, Cu 15% |
| 24 | 168.0 | 5.04 | A | Raman and infrared | 8.6 | Cl 50%, Cu 21% |
| 25 | 170.2 | 5.10 | A | Raman and infrared | 8.9 | Cl 53%, Cu 27% |
| 26 | 173.0 | 5.19 | A | Raman and infrared | 1.7 | Cl 76%, Cu 19%; stretches Cu–Cl |
| 27 | 184.7 | 5.54 | A | Raman and infrared | 2.7 | Cl 78% |
| 28 | 185.8 | 5.57 | A | Raman and infrared | 3.0 | Na 80%, Cl 19% |
| 29 | 197.2 | 5.91 | A | Raman and infrared | 6.5 | Cl 79%; stretches Cu–Cl |
| 30 | 212.2 | 6.36 | A | Raman and infrared | 7.3 | Cl 54%, Cu 32%; stretches Cu–Cl |
| 31 | 226.9 | 6.80 | A | Raman and infrared | 8.2 | Cl 42%, Na 37%, Cu 21% |
| 32 | 228.5 | 6.85 | A | Raman and infrared | 5.2 | Cl 54%, Na 40% |
| 33 | 235.4 | 7.06 | A | Raman and infrared | 7.0 | Cl 70%, Cu 15%; stretches Cu–Cl |
| 34 | 241.6 | 7.24 | A | Raman and infrared | 3.0 | Cl 68%, Cu 22%; stretches Cu–Cl |
| 35 | 247.0 | 7.40 | A | Raman and infrared | 3.2 | Cl 59%, Cu 28%; stretches Cu–Cl |
| 36 | 252.0 | 7.55 | A | Raman and infrared | 8.0 | Cl 75%, Cu 15%; stretches Cu–Cl |
| 37 | 252.2 | 7.56 | A | Raman and infrared | 7.5 | Cl 72%, Cu 17%; stretches Cu–Cl |
| 38 | 256.8 | 7.70 | A | Raman and infrared | 6.0 | Cl 68%, Na 25% |
| 39 | 263.7 | 7.91 | A | Raman and infrared | 9.0 | Cl 69%; stretches Cu–Cl |
| 40 | 272.1 | 8.16 | A | Raman and infrared | 5.1 | Cl 73%, Na 16%; stretches Cu–Cl |
| 41 | 280.9 | 8.42 | A | Raman and infrared | 3.3 | Cl 75%, Cu 24%; stretches Cu–Cl |
| 42 | 290.1 | 8.70 | A | Raman and infrared | 3.6 | Cl 82%, Cu 18%; stretches Cu–Cl |

The eigenvectors of the lowest and highest modes follow, weighted by mass and of unit length, with one partner of any degenerate set:

| Atom | 40 cm⁻¹ (A) | 44 cm⁻¹ (A) | 47 cm⁻¹ (A) | 281 cm⁻¹ (A) | 290 cm⁻¹ (A) |
| --- | --- | --- | --- | --- | --- |
| Na1 | -0.154 -0.029 -0.025 | -0.029 0.089 0.025 | 0.127 0.268 0.160 | 0.023 0.015 -0.051 | 0.011 0.021 -0.040 |
| Na2 | -0.156 0.001 0.012 | -0.101 0.021 -0.041 | 0.174 -0.029 -0.090 | 0.026 0.059 -0.065 | 0.000 -0.024 0.021 |
| Cl1 | -0.204 0.028 0.030 | -0.076 -0.082 -0.124 | 0.191 -0.203 -0.233 | -0.024 -0.024 0.043 | -0.004 -0.011 -0.004 |
| Cl2 | -0.103 0.000 0.001 | 0.057 0.064 0.014 | 0.041 0.194 0.039 | -0.032 0.054 0.255 | -0.023 -0.154 -0.178 |
| Cl3 | 0.083 0.015 0.004 | -0.313 0.005 0.023 | 0.049 -0.042 0.064 | 0.009 -0.044 0.021 | 0.000 0.114 -0.036 |
| Cl4 | 0.063 -0.044 0.000 | 0.219 -0.018 0.042 | -0.090 0.051 0.192 | 0.114 0.081 -0.008 | 0.189 0.497 -0.022 |
| Cl5 | -0.058 -0.021 -0.010 | 0.226 -0.042 0.017 | -0.062 -0.080 -0.050 | 0.256 0.475 -0.466 | 0.100 0.052 0.022 |
| Cl6 | 0.442 0.045 0.054 | 0.073 -0.111 -0.140 | 0.063 -0.124 -0.269 | -0.078 0.117 -0.197 | 0.033 -0.436 0.480 |
| Cl7 | -0.116 0.014 -0.011 | 0.249 -0.030 0.010 | -0.169 -0.136 0.036 | -0.010 0.069 -0.015 | -0.015 -0.050 0.095 |
| Cl8 | -0.142 -0.005 0.044 | -0.174 0.020 -0.049 | 0.207 -0.036 -0.116 | -0.006 -0.285 0.018 | -0.004 -0.099 -0.102 |
| Cu1 | 0.116 -0.004 0.000 | -0.659 0.104 0.074 | 0.070 0.359 0.166 | -0.004 -0.089 0.045 | -0.001 0.218 -0.135 |
| Cu2 | 0.723 -0.068 -0.012 | 0.165 0.023 -0.104 | 0.082 0.223 -0.158 | 0.049 -0.007 0.079 | -0.024 0.010 -0.113 |
| Cu3 | -0.116 0.035 -0.010 | 0.326 -0.043 0.037 | -0.147 0.031 0.091 | -0.227 -0.317 -0.022 | -0.184 -0.225 0.086 |
| Cu4 | -0.175 0.007 -0.016 | 0.022 0.008 0.045 | -0.133 -0.089 -0.027 | -0.027 0.094 0.239 | -0.001 0.066 0.003 |
| Te1 | -0.237 0.016 -0.027 | 0.020 -0.009 0.078 | -0.158 -0.273 0.096 | 0.006 -0.041 -0.007 | -0.002 -0.001 -0.014 |

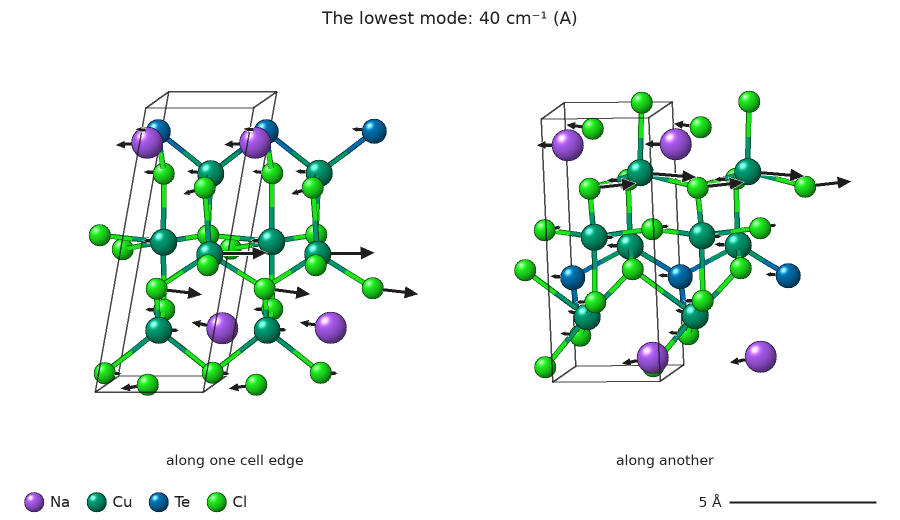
The lowest mode of polymorph S777 of Na2Cu4TeCl8, at 40 cm⁻¹ (A). Its kinetic energy and motion: Cu 59%, Cl 31%. The arrows give the atoms' displacements, much enlarged and seen along two edges of the cell. Those under 15% of the largest are left out.

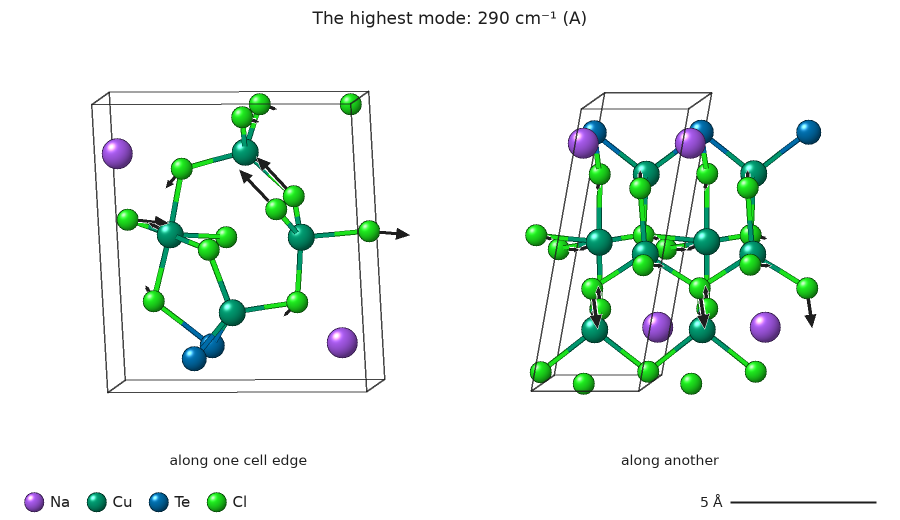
The highest mode of polymorph S777 of Na2Cu4TeCl8, at 290 cm⁻¹ (A). Its kinetic energy and motion: Cl 82%, Cu 18%; stretches Cu–Cl. The arrows give the atoms' displacements, much enlarged and seen along two edges of the cell. Those under 15% of the largest are left out.

### Convergence and error bars

To test the settings, a mode was frozen in, by 0.03 Å for the atom that moves most, in both senses. The table has its normal coordinate Q in Å √amu, and the returned forces projected on it, in eV/(Å √amu). The frequency is 521.47 times the root of (F₋ − F₊)/2Q.

| Mode | k-mesh | Cutoff (eV) | Q | F₊ | F₋ | cm⁻¹ |
| --- | --- | --- | --- | --- | --- | --- |
| 40 cm⁻¹ (A) | 10×4×4 | 500 | 0.32931 | -0.001924 | 0.001988 | 40.19 |
| 40 cm⁻¹ (A) | 14×6×6 | 500 | 0.32931 | -0.002049 | 0.001871 | 40.23 |
| 40 cm⁻¹ (A) | 10×4×4 | 650 | 0.32931 | -0.001926 | 0.001988 | 40.20 |
| 290 cm⁻¹ (A) | 10×4×4 | 500 | 0.27498 | -0.088337 | 0.082339 | 290.50 |
| 290 cm⁻¹ (A) | 14×6×6 | 500 | 0.27498 | -0.089592 | 0.081462 | 290.82 |
| 290 cm⁻¹ (A) | 10×4×4 | 650 | 0.27498 | -0.088259 | 0.082359 | 290.45 |

So the mode at 40 cm⁻¹ (A) moves by 0.04 for the finer mesh, 0.01 for the higher cutoff, 0.02 for freezing the mode in place of single atoms and 0.03 for the noise in the force constants, which add in quadrature to ±0.1 cm⁻¹.

So the mode at 290 cm⁻¹ (A) moves by 0.32 for the finer mesh, 0.05 for the higher cutoff, 0.41 for freezing the mode in place of single atoms and 0.01 for the noise in the force constants, which add in quadrature to ±0.6 cm⁻¹.

The error bars are numerical, and rounded up. They leave out the functional's own error, which is usually the larger, and all effects of temperature.

### Against the learned potential

The search for structures calculated the same modes in its learned interatomic potential, which is neither PET-MAD nor PET-OMat, and returned the frequencies in the last column.

| Place | DFT (cm⁻¹) | Potential (cm⁻¹) |
| --- | --- | --- |
| 1 | 40 | 37 |
| 2 | 44 | 42 |
| 3 | 47 | 47 |
| 4 | 50 | 48 |
| 5 | 55 | 54 |
| 6 | 61 | 60 |
| 7 | 66 | 63 |
| 8 | 71 | 70 |
| 9 | 79 | 75 |
| 10 | 80 | 80 |
| 11 | 84 | 82 |
| 12 | 89 | 87 |
| 13 | 98 | 100 |
| 14 | 101 | 102 |
| 15 | 110 | 110 |
| 16 | 121 | 115 |
| 17 | 126 | 121 |
| 18 | 128 | 125 |
| 19 | 132 | 132 |
| 20 | 135 | 134 |
| 21 | 146 | 146 |
| 22 | 150 | 151 |
| 23 | 163 | 156 |
| 24 | 168 | 164 |
| 25 | 170 | 168 |
| 26 | 173 | 171 |
| 27 | 185 | 182 |
| 28 | 186 | 184 |
| 29 | 197 | 197 |
| 30 | 212 | 215 |
| 31 | 227 | 226 |
| 32 | 228 | 229 |
| 33 | 235 | 239 |
| 34 | 242 | 246 |
| 35 | 247 | 250 |
| 36 | 252 | 254 |
| 37 | 252 | 258 |
| 38 | 257 | 261 |
| 39 | 264 | 269 |
| 40 | 272 | 273 |
| 41 | 281 | 287 |
| 42 | 290 | 296 |

Paired in order of frequency, the learned potential's 42 optical modes differ from DFT's by 3 cm⁻¹ in root mean square, and by 7 at most. Above 100 cm⁻¹ the potential is 0.3% higher at the median. Its lowest is 37 cm⁻¹ and its highest 296. Each method is on its own relaxed cell.

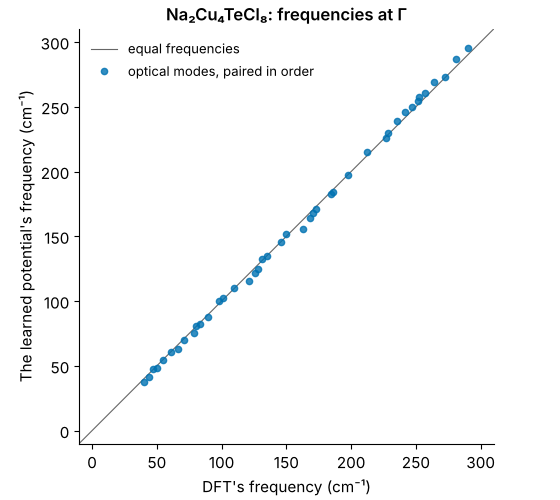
The optical frequencies at Γ of polymorph S777 of Na2Cu4TeCl8, in the learned potential against DFT, paired in order of frequency and not by symmetry. An imaginary frequency is drawn as negative.

```
Our DFT code, r²SCAN+rVV10+U with spin, the search for a lower electronic state: 15 atoms (P1 at rest), 5×2×2 k-points, 500 eV, 10 s on one NVIDIA GB200 GPU
Our DFT code, r²SCAN+rVV10+U with spin, a relaxation of the cell and the atoms: 15 atoms (P1 at rest), 10×4×4 k-points, 500 eV, 95 s on one NVIDIA GB200 GPU
Our DFT code, r²SCAN+rVV10+U with spin, the forces and stress at rest: 15 atoms (P1 at rest), 10×4×4 k-points, 500 eV, 15 s on one NVIDIA GB200 GPU
Our DFT code, r²SCAN+rVV10+U with spin, the forces of a displaced cell: 15 atoms (P1 at rest), 10×4×4 k-points, 500 eV, 14 s (median of 90 runs) on one NVIDIA GB200 GPU
Our DFT code, r²SCAN+rVV10+U with spin, the forces of a frozen mode: 15 atoms (P1 at rest), 10×4×4 k-points, 500 eV, 14 s (median of 4 runs) on one NVIDIA GB200 GPU
Our DFT code, r²SCAN+rVV10+U with spin, the forces of a frozen mode: 15 atoms (P1 at rest), 14×6×6 k-points, 500 eV, 30 s (median of 4 runs) on one NVIDIA GB200 GPU
Our DFT code, r²SCAN+rVV10+U with spin, the forces of a frozen mode: 15 atoms (P1 at rest), 10×4×4 k-points, 650 eV, 17 s (median of 4 runs) on one NVIDIA GB200 GPU
```

### Limits

Only Γ was calculated, so these modes say nothing of distortions that enlarge the cell. They are harmonic, at 0 K.

## The vibrations under pressure: polymorph S777 of Na2Cu4TeCl8

The modes are from r²SCAN+rVV10 with a Hubbard U of 2.97 eV on Cu, in our DFT code. The log of the vibrations tells of the spins and the U.

Pressure shortens bonds and usually raises their frequencies, and a mode that falls instead may point to a coming distortion. The elastic constants and the atoms' shifts under strain, from strained cells, gave the cell and the atoms for a small pressure of each sign. Each of those cells then had its force constants calculated as the relaxed one had, by displacements of 0.015 Å in r²SCAN+rVV10 with a Hubbard U of 2.97 eV on Cu, in our DFT code.

The relaxed cell was strained in each of the six ways, in both senses, with the atoms held at their fractional places. The stress in GPa, positive in tension, and the forces in eV/Å are from r²SCAN+rVV10 with a Hubbard U of 2.97 eV on Cu on a mesh of 11×5×4 k-points. Shears are engineering strains, and tensors are listed as xx, yy, zz, yz, xz and xy. Our DFT code returned:

```
strain xx +1%
stress 0.7263 0.2674 0.3031 -0.0327 -0.0114 0.0409
Na1 -0.00013 -0.00873 0.01315
Na2 0.00028 0.00177 -0.00942
Cl1 -0.00072 0.00750 0.00565
Cl2 -0.00343 -0.00815 -0.01184
Cl3 -0.00110 -0.02652 -0.03512
Cl4 0.02580 0.02129 -0.00602
Cl5 -0.02372 -0.04363 0.00134
Cl6 -0.00424 0.02660 -0.05711
Cl7 -0.00022 0.01027 0.01703
Cl8 0.00242 0.00254 -0.01692
Cu1 0.00249 0.00535 0.02698
Cu2 0.00343 -0.01453 0.06398
Cu3 -0.00087 0.00711 0.00760
Cu4 0.00267 -0.04583 -0.05835
Te1 -0.00268 0.06495 0.05904

strain xx -1%
stress -0.7816 -0.2187 -0.3313 -0.0061 0.0094 -0.0403
Na1 0.00004 0.00511 -0.02272
Na2 -0.00009 -0.00668 0.01113
Cl1 -0.00043 -0.00094 -0.00171
Cl2 0.00170 0.01108 0.01771
Cl3 -0.00074 0.00788 0.06680
Cl4 -0.02150 -0.02365 0.00352
Cl5 0.02717 0.05463 -0.00796
Cl6 0.00886 -0.02621 0.06659
Cl7 -0.00020 -0.00336 -0.03644
Cl8 0.00224 -0.01191 0.00642
Cu1 0.00171 -0.00868 -0.04184
Cu2 -0.01164 0.02142 -0.06000
Cu3 -0.00551 -0.01657 0.00104
Cu4 -0.00308 0.06148 0.06501
Te1 0.00149 -0.06360 -0.06755

strain yy +1%
stress 0.2364 0.8932 0.3939 -0.1107 -0.0063 0.0455
Na1 0.00111 0.00762 0.00010
Na2 0.00006 0.00230 -0.00454
Cl1 -0.00049 0.00529 -0.00166
Cl2 -0.00721 0.05737 -0.00622
Cl3 -0.00119 -0.07009 0.02211
Cl4 0.03188 0.01264 -0.00668
Cl5 -0.02407 -0.04244 -0.00945
Cl6 0.00073 -0.02746 0.00810
Cl7 -0.00139 0.12146 -0.03963
Cl8 0.00784 -0.10529 -0.01056
Cu1 0.00382 -0.03200 -0.03765
Cu2 -0.00266 0.02918 0.01381
Cu3 -0.00522 -0.01049 0.00009
Cu4 -0.00607 0.04509 0.02084
Te1 0.00286 0.00684 0.05134

strain yy -1%
stress -0.2504 -0.9003 -0.4266 0.0742 0.0047 -0.0464
Na1 -0.00133 -0.01294 -0.00880
Na2 0.00011 -0.00701 0.00570
Cl1 -0.00067 0.00151 0.00637
Cl2 0.00596 -0.06639 0.00877
Cl3 -0.00068 0.05378 0.00069
Cl4 -0.02920 -0.00893 0.00463
Cl5 0.02945 0.05296 0.00320
Cl6 0.00418 0.03479 -0.00735
Cl7 0.00106 -0.11880 0.02585
Cl8 -0.00355 0.11051 0.00042
Cu1 0.00014 0.03690 0.03459
Cu2 -0.00631 -0.03223 -0.00340
Cu3 -0.00111 0.00218 0.00933
Cu4 0.00633 -0.04494 -0.02268
Te1 -0.00440 -0.00137 -0.05734

strain zz +1%
stress 0.3095 0.4310 0.8167 -0.1556 -0.0160 0.0321
Na1 0.00213 -0.01365 -0.01655
Na2 -0.00017 0.00663 -0.00557
Cl1 -0.00005 0.00599 0.00394
Cl2 0.00162 0.00353 -0.07004
Cl3 -0.00343 -0.04111 0.00846
Cl4 0.01586 0.02694 0.00291
Cl5 -0.00851 -0.00329 -0.07211
Cl6 0.00271 -0.01702 -0.00306
Cl7 -0.00653 0.05317 -0.01413
Cl8 0.01160 0.00172 0.08596
Cu1 0.00491 0.01450 -0.00682
Cu2 -0.01157 -0.01223 -0.04404
Cu3 -0.00481 0.00309 0.02356
Cu4 -0.00639 -0.02047 0.01851
Te1 0.00264 -0.00780 0.08897

strain zz -1%
stress -0.3246 -0.3886 -0.8980 0.1184 0.0150 -0.0337
Na1 -0.00274 0.01085 0.01246
Na2 0.00038 -0.01117 0.00683
Cl1 -0.00117 0.00100 -0.00023
Cl2 -0.00365 0.00020 0.08751
Cl3 0.00183 0.02283 0.01754
Cl4 -0.01214 -0.02781 -0.00944
Cl5 0.01239 0.00701 0.07605
Cl6 0.00200 0.02233 0.00475
Cl7 0.00660 -0.04827 -0.01282
Cl8 -0.00806 -0.01276 -0.11046
Cu1 -0.00102 -0.01954 -0.00145
Cu2 0.00443 0.01788 0.06675
Cu3 -0.00176 -0.01178 -0.01742
Cu4 0.00684 0.03630 -0.02546
Te1 -0.00393 0.01293 -0.09462

strain yz +2%
stress -0.0344 -0.1786 -0.2988 0.6508 0.0479 -0.0056
Na1 0.00208 0.02182 -0.03624
Na2 0.00069 -0.01760 0.01749
Cl1 0.00203 -0.00499 0.00843
Cl2 -0.01572 0.02724 0.02069
Cl3 -0.00150 0.06784 -0.06105
Cl4 -0.00872 -0.00710 0.04231
Cl5 -0.00644 -0.02402 0.00883
Cl6 0.01337 0.06029 -0.04181
Cl7 0.01792 -0.09506 0.08979
Cl8 0.00631 -0.02220 0.01272
Cu1 0.00317 -0.12095 0.04926
Cu2 -0.01395 0.02058 -0.04650
Cu3 0.00113 -0.00902 0.02660
Cu4 0.00414 0.00682 -0.08786
Te1 -0.00452 0.09637 -0.00267

strain yz -2%
stress 0.0194 0.1927 0.2505 -0.6764 -0.0500 0.0058
Na1 -0.00211 -0.02587 0.02519
Na2 -0.00050 0.01318 -0.01499
Cl1 -0.00330 0.01161 -0.00423
Cl2 0.01453 -0.02578 -0.01149
Cl3 0.00024 -0.07682 0.08029
Cl4 0.01181 0.00640 -0.04471
Cl5 0.01066 0.03050 -0.00993
Cl6 -0.00829 -0.04472 0.03375
Cl7 -0.01770 0.08613 -0.10066
Cl8 -0.00192 0.01399 -0.02419
Cu1 0.00078 0.11160 -0.05018
Cu2 0.00524 -0.01734 0.05799
Cu3 -0.00767 0.00005 -0.01742
Cu4 -0.00387 0.00623 0.08754
Te1 0.00210 -0.08916 -0.00698

strain xz +2%
stress -0.0440 0.0107 -0.0539 0.0309 0.5382 -0.0607
Na1 0.04236 0.00150 0.00027
Na2 -0.01939 -0.00198 0.00072
Cl1 0.00741 0.00492 0.00212
Cl2 -0.01425 -0.01484 0.00862
Cl3 -0.08126 -0.01012 0.01539
Cl4 -0.00062 -0.01196 0.01738
Cl5 0.00340 0.00117 -0.02402
Cl6 -0.11791 0.00364 -0.00162
Cl7 0.02152 0.02153 -0.02202
Cl8 -0.03149 -0.00595 0.01109
Cu1 0.05633 -0.00075 -0.00705
Cu2 0.10528 0.00445 -0.00226
Cu3 0.00077 -0.00084 0.00727
Cu4 -0.09139 0.01146 -0.00039
Te1 0.11924 -0.00224 -0.00554

strain xz -2%
stress -0.0023 0.0325 0.0082 -0.0670 -0.5407 0.0628
Na1 -0.04216 -0.00277 -0.01214
Na2 0.01960 -0.00341 0.00135
Cl1 -0.00848 0.00065 0.00027
Cl2 0.01264 0.01579 -0.00167
Cl3 0.07941 -0.00684 0.02027
Cl4 0.00515 0.00935 -0.01828
Cl5 -0.00068 0.00848 0.01816
Cl6 0.12375 -0.00440 0.01324
Cl7 -0.02222 -0.01226 0.00142
Cl8 0.03589 -0.00509 -0.02051
Cu1 -0.05218 -0.00336 -0.01184
Cu2 -0.11462 0.00574 0.00506
Cu3 -0.00691 -0.00765 0.00059
Cu4 0.09076 0.00810 0.01010
Te1 -0.11995 -0.00232 -0.00601

strain xy +2%
stress 0.0657 0.1065 0.0544 -0.0256 -0.0607 0.3698
Na1 -0.00891 -0.00186 -0.00428
Na2 0.01249 -0.00235 0.00129
Cl1 0.00702 0.00269 0.00454
Cl2 -0.02962 -0.00976 -0.01361
Cl3 -0.02244 -0.00623 0.00989
Cl4 0.05149 0.03813 -0.01422
Cl5 -0.06942 -0.03838 -0.01423
Cl6 0.04607 -0.00076 0.01138
Cl7 0.02211 0.00500 0.00683
Cl8 0.00344 0.00699 -0.00089
Cu1 0.01577 0.00129 -0.00641
Cu2 -0.04564 0.01146 -0.00038
Cu3 0.00850 -0.00364 0.00798
Cu4 -0.07622 -0.00015 0.01312
Te1 0.08536 -0.00244 -0.00102

strain xy -2%
stress -0.0969 -0.0772 -0.0777 -0.0143 0.0628 -0.3811
Na1 0.00872 -0.00563 -0.00521
Na2 -0.01235 -0.00210 0.00070
Cl1 -0.00823 0.00381 -0.00080
Cl2 0.02783 0.01827 0.01847
Cl3 0.02052 -0.01323 0.01747
Cl4 -0.05604 -0.05005 0.01179
Cl5 0.08168 0.05895 0.00582
Cl6 -0.04207 0.00333 -0.00495
Cl7 -0.02262 0.00043 -0.02875
Cl8 0.00127 -0.01557 -0.00732
Cu1 -0.01132 -0.00413 -0.00300
Cu2 0.03788 -0.00710 0.00907
Cu3 -0.01446 -0.00559 0.00100
Cu4 0.07539 0.01439 -0.00622
Te1 -0.08621 0.00422 -0.00808
```

### The squeezed cell

Its vectors, as rows in Å, are:

```
 3.6846  -0.0001   0.0009
-0.2767   8.9616  -0.0236
-1.8152  -0.6833   9.7470
```

It returned this stress in GPa, positive in tension:

```
-0.3661   0.0010   0.0005
 0.0010  -0.3648  -0.0055
 0.0005  -0.0055  -0.3647
```

So its pressure is +0.3674 GPa from the relaxed cell's -0.0022, at a volume -1.20% from it. The largest force left on an atom is 3.2 meV/Å. Its displaced cells returned these forces in eV/Å, with the shifts in Å:

```
at rest
Na1 0.00001 -0.00041 0.00014
Na2 -0.00007 -0.00062 -0.00051
Cl1 -0.00038 0.00038 -0.00047
Cl2 -0.00051 0.00015 0.00031
Cl3 -0.00055 -0.00130 0.00192
Cl4 0.00164 -0.00033 0.00133
Cl5 0.00004 0.00194 -0.00097
Cl6 -0.00063 0.00130 -0.00059
Cl7 0.00014 0.00081 -0.00086
Cl8 0.00072 0.00030 0.00076
Cu1 0.00074 -0.00014 -0.00002
Cu2 -0.00009 -0.00082 0.00038
Cu3 -0.00159 -0.00127 -0.00163
Cu4 0.00015 0.00020 -0.00298
Te1 0.00037 -0.00020 0.00320

Na1 moved by 0.01500 0.00000 0.00000
Na1 -0.04107 -0.00225 0.00385
Na2 -0.00026 -0.00065 -0.00049
Cl1 0.02847 0.00112 -0.00142
Cl2 0.01273 0.00167 -0.00020
Cl3 -0.00065 -0.00131 0.00193
Cl4 0.00110 -0.00043 -0.00075
Cl5 -0.00002 0.00190 -0.00093
Cl6 -0.00083 0.00119 -0.00064
Cl7 0.00016 0.00077 -0.00082
Cl8 0.00072 0.00035 0.00076
Cu1 0.00060 -0.00014 -0.00007
Cu2 -0.00020 -0.00097 0.00040
Cu3 -0.00129 -0.00124 -0.00175
Cu4 0.00013 0.00019 -0.00297
Te1 0.00040 -0.00020 0.00309

Na1 moved by -0.01500 0.00000 0.00000
Na1 0.04115 0.00168 -0.00467
Na2 0.00012 -0.00057 -0.00054
Cl1 -0.02926 -0.00136 0.00177
Cl2 -0.01373 -0.00064 0.00055
Cl3 -0.00046 -0.00129 0.00189
Cl4 0.00216 -0.00024 0.00353
Cl5 0.00010 0.00198 -0.00100
Cl6 -0.00042 0.00143 -0.00055
Cl7 0.00012 0.00084 -0.00091
Cl8 0.00071 0.00026 0.00078
Cu1 0.00089 -0.00014 0.00004
Cu2 0.00002 -0.00067 0.00036
Cu3 -0.00190 -0.00130 -0.00154
Cu4 0.00016 0.00020 -0.00300
Te1 0.00034 -0.00021 0.00329

Na1 moved by -0.00046 0.01499 -0.00004
Na1 -0.00072 -0.03118 0.02065
Na2 -0.00010 0.00211 -0.00445
Cl1 0.00002 0.01196 -0.01453
Cl2 0.00030 0.01465 -0.00281
Cl3 -0.00044 -0.00217 0.00113
Cl4 0.00182 0.00113 0.00320
Cl5 0.00009 0.00135 -0.00001
Cl6 -0.00097 0.00044 -0.00214
Cl7 0.00017 0.00135 -0.00069
Cl8 0.00070 -0.00041 0.00155
Cu1 0.00063 0.00460 0.00106
Cu2 -0.00004 -0.00120 0.00241
Cu3 -0.00199 -0.00350 -0.00782
Cu4 0.00014 0.00075 -0.00342
Te1 0.00039 0.00012 0.00586

Na1 moved by 0.00046 -0.01499 0.00004
Na1 0.00070 0.02962 -0.02062
Na2 -0.00004 -0.00333 0.00345
Cl1 -0.00075 -0.01120 0.01399
Cl2 -0.00130 -0.01368 0.00314
Cl3 -0.00066 -0.00040 0.00269
Cl4 0.00145 -0.00176 -0.00044
Cl5 0.00000 0.00254 -0.00193
Cl6 -0.00028 0.00219 0.00098
Cl7 0.00011 0.00028 -0.00107
Cl8 0.00074 0.00101 -0.00002
Cu1 0.00086 -0.00489 -0.00111
Cu2 -0.00014 -0.00042 -0.00166
Cu3 -0.00119 0.00092 0.00455
Cu4 0.00015 -0.00036 -0.00255
Te1 0.00035 -0.00054 0.00061

Na1 moved by -0.00274 -0.00103 0.01471
Na1 0.01199 0.02267 -0.05059
Na2 0.00001 -0.00385 0.00401
Cl1 -0.00760 -0.01628 0.01907
Cl2 -0.00344 -0.00544 0.00335
Cl3 -0.00054 -0.00022 0.00200
Cl4 0.00015 0.00286 0.02079
Cl5 0.00001 0.00248 -0.00205
Cl6 -0.00101 0.00090 -0.00095
Cl7 0.00006 -0.00023 -0.00239
Cl8 0.00050 0.00049 -0.00075
Cu1 0.00070 -0.00181 -0.00145
Cu2 0.00063 0.00179 0.00222
Cu3 -0.00185 -0.00563 0.00290
Cu4 -0.00010 -0.00062 -0.00244
Te1 0.00050 0.00289 0.00628

Na1 moved by 0.00274 0.00103 -0.01471
Na1 -0.01168 -0.02273 0.05175
Na2 -0.00014 0.00258 -0.00501
Cl1 0.00630 0.01634 -0.01950
Cl2 0.00254 0.00582 -0.00269
Cl3 -0.00057 -0.00237 0.00181
Cl4 0.00327 -0.00370 -0.01963
Cl5 0.00007 0.00141 0.00011
Cl6 -0.00025 0.00172 -0.00025
Cl7 0.00022 0.00183 0.00067
Cl8 0.00094 0.00012 0.00228
Cu1 0.00079 0.00151 0.00141
Cu2 -0.00080 -0.00345 -0.00145
Cu3 -0.00132 0.00314 -0.00617
Cu4 0.00040 0.00101 -0.00352
Te1 0.00024 -0.00323 0.00018

Na2 moved by 0.01500 0.00000 0.00000
Na1 -0.00017 -0.00044 0.00019
Na2 -0.04211 -0.00321 0.00415
Cl1 0.02631 0.00236 -0.00307
Cl2 -0.00047 0.00018 0.00032
Cl3 -0.00040 -0.00166 0.00154
Cl4 0.00165 -0.00034 0.00131
Cl5 0.00015 0.00195 -0.00091
Cl6 -0.00067 0.00131 -0.00060
Cl7 -0.00075 0.00053 -0.00103
Cl8 0.01698 0.00162 -0.00087
Cu1 0.00050 -0.00012 -0.00001
Cu2 -0.00014 -0.00081 0.00037
Cu3 -0.00143 -0.00123 -0.00168
Cu4 0.00014 0.00019 -0.00303
Te1 0.00041 -0.00032 0.00332

Na2 moved by -0.01500 0.00000 0.00000
Na1 0.00020 -0.00036 0.00010
Na2 0.04198 0.00165 -0.00471
Cl1 -0.02704 -0.00069 0.00090
Cl2 -0.00055 0.00012 0.00030
Cl3 -0.00072 -0.00088 0.00232
Cl4 0.00163 -0.00033 0.00135
Cl5 -0.00006 0.00194 -0.00103
Cl6 -0.00058 0.00131 -0.00058
Cl7 0.00103 0.00103 -0.00073
Cl8 -0.01557 -0.00158 0.00316
Cu1 0.00098 -0.00016 -0.00003
Cu2 -0.00004 -0.00083 0.00040
Cu3 -0.00175 -0.00131 -0.00159
Cu4 0.00015 0.00019 -0.00294
Te1 0.00033 -0.00007 0.00308

Na2 moved by -0.00046 0.01499 -0.00004
Na1 -0.00002 0.00232 -0.00297
Na2 -0.00121 -0.03689 0.01686
Cl1 0.00021 0.01009 -0.01463
Cl2 -0.00046 -0.00081 0.00045
Cl3 -0.00096 0.00182 0.00699
Cl4 0.00175 -0.00005 0.00171
Cl5 0.00017 0.00080 -0.00110
Cl6 -0.00064 0.00163 0.00025
Cl7 0.00025 0.00368 0.00472
Cl8 0.00195 0.00626 -0.00653
Cu1 0.00070 0.00016 0.00231
Cu2 -0.00026 -0.00189 -0.00320
Cu3 -0.00189 -0.00077 0.00149
Cu4 0.00009 0.00316 -0.00373
Te1 0.00032 0.01049 -0.00262

Na2 moved by 0.00046 -0.01499 0.00004
Na1 0.00005 -0.00313 0.00324
Na2 0.00108 0.03560 -0.01776
Cl1 -0.00100 -0.00933 0.01332
Cl2 -0.00056 0.00111 0.00019
Cl3 -0.00012 -0.00480 -0.00350
Cl4 0.00153 -0.00063 0.00094
Cl5 -0.00008 0.00309 -0.00083
Cl6 -0.00061 0.00099 -0.00144
Cl7 0.00001 -0.00160 -0.00613
Cl8 -0.00051 -0.00569 0.00835
Cu1 0.00079 -0.00046 -0.00237
Cu2 0.00008 0.00024 0.00394
Cu3 -0.00130 -0.00176 -0.00473
Cu4 0.00021 -0.00275 -0.00222
Te1 0.00042 -0.01089 0.00900

Na2 moved by -0.00274 -0.00103 0.01471
Na1 0.00008 -0.00442 0.00456
Na2 0.01206 0.01927 -0.04426
Cl1 -0.00699 -0.01276 0.01902
Cl2 -0.00059 0.00073 -0.00120
Cl3 -0.00093 -0.00005 0.00698
Cl4 0.00154 -0.00091 0.00035
Cl5 0.00037 0.00278 -0.00151
Cl6 -0.00060 0.00097 -0.00157
Cl7 0.00036 0.00327 0.00482
Cl8 -0.00482 -0.00755 0.01323
Cu1 0.00086 0.00055 0.00161
Cu2 -0.00002 -0.00034 0.00511
Cu3 -0.00174 -0.00130 -0.00028
Cu4 0.00023 -0.00415 -0.00266
Te1 0.00019 0.00391 -0.00422

Na2 moved by 0.00274 0.00103 -0.01471
Na1 -0.00005 0.00367 -0.00432
Na2 -0.01236 -0.02065 0.04341
Cl1 0.00677 0.01419 -0.02052
Cl2 -0.00043 -0.00044 0.00183
Cl3 -0.00017 -0.00270 -0.00324
Cl4 0.00174 0.00022 0.00231
Cl5 -0.00029 0.00111 -0.00042
Cl6 -0.00065 0.00165 0.00040
Cl7 -0.00007 -0.00153 -0.00652
Cl8 0.00588 0.00766 -0.01124
Cu1 0.00063 -0.00085 -0.00166
Cu2 -0.00016 -0.00132 -0.00437
Cu3 -0.00144 -0.00122 -0.00300
Cu4 0.00006 0.00453 -0.00330
Te1 0.00054 -0.00433 0.01062

Cl1 moved by 0.01500 0.00000 0.00000
Na1 0.02889 0.00137 -0.00212
Na2 0.02659 0.00034 -0.00184
Cl1 -0.05848 -0.00300 0.00290
Cl2 -0.00072 0.00008 0.00043
Cl3 0.00030 -0.00076 0.00182
Cl4 0.00177 -0.00035 0.00141
Cl5 0.00016 0.00193 -0.00090
Cl6 -0.00127 0.00108 -0.00089
Cl7 0.00135 0.00086 -0.00069
Cl8 0.00059 0.00031 0.00081
Cu1 0.00079 -0.00008 -0.00002
Cu2 -0.00011 -0.00086 0.00036
Cu3 -0.00131 -0.00121 -0.00172
Cu4 0.00014 0.00021 -0.00296
Te1 0.00131 0.00009 0.00341

Cl1 moved by -0.01500 0.00000 0.00000
Na1 -0.02884 -0.00116 0.00111
Na2 -0.02676 -0.00250 0.00205
Cl1 0.05773 0.00364 -0.00388
Cl2 -0.00029 0.00018 0.00022
Cl3 -0.00140 -0.00186 0.00202
Cl4 0.00151 -0.00032 0.00124
Cl5 -0.00007 0.00196 -0.00102
Cl6 0.00001 0.00155 -0.00027
Cl7 -0.00108 0.00078 -0.00097
Cl8 0.00084 0.00032 0.00070
Cu1 0.00070 -0.00020 -0.00002
Cu2 -0.00006 -0.00078 0.00041
Cu3 -0.00187 -0.00133 -0.00156
Cu4 0.00015 0.00018 -0.00301
Te1 -0.00058 -0.00045 0.00299

Cl1 moved by -0.00046 0.01499 -0.00004
Na1 0.00035 0.01118 -0.01565
Na2 0.00066 0.00909 -0.01307
Cl1 -0.00192 -0.03286 0.02923
Cl2 -0.00069 0.00420 -0.00233
Cl3 -0.00021 0.00529 0.00230
Cl4 0.00162 -0.00066 0.00064
Cl5 0.00008 0.00261 -0.00103
Cl6 -0.00059 0.00216 0.00228
Cl7 0.00001 0.00287 -0.00063
Cl8 0.00062 0.00249 -0.00267
Cu1 0.00085 -0.00266 -0.00250
Cu2 -0.00021 0.00051 0.00108
Cu3 -0.00148 -0.00097 -0.00032
Cu4 0.00030 -0.00119 -0.00313
Te1 0.00061 -0.00207 0.00579

Cl1 moved by 0.00046 -0.01499 0.00004
Na1 -0.00036 -0.01197 0.01550
Na2 -0.00077 -0.01034 0.01244
Cl1 0.00117 0.03360 -0.03011
Cl2 -0.00033 -0.00385 0.00290
Cl3 -0.00091 -0.00800 0.00154
Cl4 0.00166 -0.00002 0.00203
Cl5 0.00001 0.00128 -0.00091
Cl6 -0.00066 0.00045 -0.00349
Cl7 0.00027 -0.00130 -0.00110
Cl8 0.00082 -0.00189 0.00422
Cu1 0.00064 0.00237 0.00247
Cu2 0.00003 -0.00215 -0.00033
Cu3 -0.00170 -0.00156 -0.00292
Cu4 -0.00001 0.00158 -0.00284
Te1 0.00013 0.00179 0.00060

Cl1 moved by -0.00274 -0.00103 0.01471
Na1 -0.00664 -0.01508 0.01926
Na2 -0.00727 -0.01561 0.01944
Cl1 0.01381 0.03234 -0.05403
Cl2 -0.00031 -0.00429 0.00253
Cl3 -0.00071 -0.00166 0.00072
Cl4 0.00151 -0.00101 0.00316
Cl5 -0.00016 0.00199 0.00011
Cl6 -0.00055 0.00367 0.00391
Cl7 -0.00008 0.00600 0.00468
Cl8 0.00101 -0.00299 0.00474
Cu1 0.00074 0.00039 0.00154
Cu2 -0.00039 -0.00128 -0.00301
Cu3 -0.00149 -0.00092 -0.00558
Cu4 0.00018 0.00177 -0.00327
Te1 0.00034 -0.00331 0.00582

Cl1 moved by 0.00274 0.00103 -0.01471
Na1 0.00722 0.01498 -0.01950
Na2 0.00659 0.01370 -0.01992
Cl1 -0.01456 -0.03163 0.05299
Cl2 -0.00071 0.00463 -0.00191
Cl3 -0.00040 -0.00091 0.00310
Cl4 0.00177 0.00034 -0.00050
Cl5 0.00024 0.00190 -0.00205
Cl6 -0.00071 -0.00113 -0.00519
Cl7 0.00034 -0.00430 -0.00628
Cl8 0.00043 0.00355 -0.00317
Cu1 0.00075 -0.00068 -0.00161
Cu2 0.00021 -0.00037 0.00378
Cu3 -0.00169 -0.00162 0.00231
Cu4 0.00011 -0.00138 -0.00269
Te1 0.00040 0.00288 0.00062

Cl2 moved by 0.01500 0.00000 0.00000
Na1 0.01324 0.00043 -0.00022
Na2 -0.00003 -0.00056 -0.00058
Cl1 -0.00060 0.00019 -0.00033
Cl2 -0.03174 -0.00473 0.00074
Cl3 0.00491 -0.00117 0.00181
Cl4 0.00637 0.00289 0.00416
Cl5 0.00567 0.00271 -0.00506
Cl6 -0.00145 0.00083 -0.00089
Cl7 -0.00075 0.00093 -0.00078
Cl8 0.00060 0.00029 0.00084
Cu1 -0.00089 -0.00101 0.00022
Cu2 0.00032 -0.00093 0.00056
Cu3 0.00291 0.00018 -0.00084
Cu4 0.00052 0.00023 -0.00290
Te1 0.00092 -0.00030 0.00327

Cl2 moved by -0.01500 0.00000 0.00000
Na1 -0.01323 -0.00197 0.00077
Na2 -0.00011 -0.00067 -0.00044
Cl1 -0.00016 0.00057 -0.00062
Cl2 0.03072 0.00612 -0.00039
Cl3 -0.00602 -0.00140 0.00205
Cl4 -0.00303 -0.00366 -0.00160
Cl5 -0.00563 0.00122 0.00296
Cl6 0.00021 0.00175 -0.00029
Cl7 0.00103 0.00068 -0.00100
Cl8 0.00084 0.00032 0.00068
Cu1 0.00239 0.00041 -0.00026
Cu2 -0.00050 -0.00070 0.00018
Cu3 -0.00609 -0.00270 -0.00212
Cu4 -0.00023 0.00015 -0.00306
Te1 -0.00019 -0.00010 0.00314

Cl2 moved by -0.00046 0.01499 -0.00004
Na1 0.00075 0.01344 -0.00426
Na2 -0.00004 -0.00156 0.00004
Cl1 -0.00043 0.00436 -0.00473
Cl2 -0.00485 -0.10248 -0.01810
Cl3 -0.00044 0.00895 0.01374
Cl4 0.00348 0.01112 0.01388
Cl5 0.00073 0.00305 -0.00942
Cl6 -0.00081 0.00959 -0.00197
Cl7 0.00028 -0.00092 -0.00302
Cl8 0.00074 0.00092 0.00139
Cu1 -0.00074 0.04716 0.00756
Cu2 0.00007 -0.00300 0.00074
Cu3 0.00064 0.00951 0.00342
Cu4 0.00012 -0.00071 -0.00191
Te1 0.00049 0.00058 0.00264

Cl2 moved by 0.00046 -0.01499 0.00004
Na1 -0.00074 -0.01487 0.00480
Na2 -0.00010 0.00036 -0.00104
Cl1 -0.00034 -0.00369 0.00385
Cl2 0.00406 0.09868 0.01724
Cl3 -0.00067 -0.01132 -0.00973
Cl4 -0.00030 -0.01192 -0.01143
Cl5 -0.00061 0.00080 0.00749
Cl6 -0.00045 -0.00671 0.00068
Cl7 -0.00001 0.00260 0.00110
Cl8 0.00070 -0.00033 0.00014
Cu1 0.00210 -0.04289 -0.00636
Cu2 -0.00023 0.00140 0.00004
Cu3 -0.00384 -0.01200 -0.00661
Cu4 0.00017 0.00108 -0.00404
Te1 0.00025 -0.00120 0.00387

Cl2 moved by -0.00274 -0.00103 0.01471
Na1 -0.00291 -0.00457 0.00326
Na2 -0.00007 -0.00043 -0.00204
Cl1 -0.00023 -0.00245 0.00185
Cl2 0.00618 -0.00898 -0.07831
Cl3 -0.00126 0.00417 0.01055
Cl4 0.00447 0.01152 0.00457
Cl5 -0.00435 -0.00966 0.01882
Cl6 -0.00040 -0.00028 0.00221
Cl7 0.00056 0.00144 -0.00415
Cl8 0.00082 0.00013 0.00260
Cu1 0.00080 0.00606 0.00026
Cu2 -0.00039 -0.00123 -0.00083
Cu3 -0.00377 0.00326 0.04409
Cu4 0.00035 0.00126 -0.00505
Te1 0.00021 -0.00026 0.00215

Cl2 moved by 0.00274 0.00103 -0.01471
Na1 0.00282 0.00367 -0.00303
Na2 -0.00007 -0.00077 0.00101
Cl1 -0.00053 0.00315 -0.00281
Cl2 -0.00711 0.01025 0.08394
Cl3 0.00011 -0.00669 -0.00677
Cl4 -0.00132 -0.01240 -0.00187
Cl5 0.00476 0.01387 -0.02122
Cl6 -0.00085 0.00285 -0.00340
Cl7 -0.00029 0.00016 0.00230
Cl8 0.00062 0.00048 -0.00106
Cu1 0.00071 -0.00634 -0.00044
Cu2 0.00023 -0.00039 0.00159
Cu3 0.00046 -0.00670 -0.05170
Cu4 -0.00005 -0.00089 -0.00091
Te1 0.00053 -0.00026 0.00435

Cl3 moved by 0.01500 0.00000 0.00000
Na1 -0.00009 -0.00031 0.00015
Na2 0.00009 -0.00105 -0.00091
Cl1 0.00047 0.00077 -0.00046
Cl2 0.00496 0.00038 0.00059
Cl3 -0.04906 -0.00165 0.00295
Cl4 0.00178 -0.00005 0.00134
Cl5 -0.00016 0.00172 -0.00114
Cl6 0.00594 0.00088 -0.00074
Cl7 -0.00195 0.00059 -0.00038
Cl8 0.00095 0.00047 0.00153
Cu1 0.03024 -0.00011 -0.00097
Cu2 -0.00040 -0.00090 0.00026
Cu3 -0.00095 -0.00099 -0.00179
Cu4 0.00211 0.00008 -0.00298
Te1 0.00605 0.00015 0.00254

Cl3 moved by -0.01500 0.00000 0.00000
Na1 0.00011 -0.00051 0.00014
Na2 -0.00023 -0.00023 -0.00013
Cl1 -0.00123 0.00003 -0.00051
Cl2 -0.00597 -0.00019 -0.00009
Cl3 0.04797 -0.00043 0.00394
Cl4 0.00148 -0.00063 0.00133
Cl5 0.00027 0.00218 -0.00079
Cl6 -0.00717 0.00173 -0.00045
Cl7 0.00222 0.00105 -0.00139
Cl8 0.00049 0.00015 0.00006
Cu1 -0.02879 -0.00057 -0.00187
Cu2 0.00020 -0.00071 0.00043
Cu3 -0.00224 -0.00160 -0.00150
Cu4 -0.00182 0.00033 -0.00299
Te1 -0.00532 -0.00058 0.00381

Cl3 moved by -0.00046 0.01499 -0.00004
Na1 0.00001 -0.00132 0.00118
Na2 -0.00048 0.00288 0.00116
Cl1 0.00015 0.00710 -0.00029
Cl2 -0.00056 0.01025 0.00654
Cl3 0.00033 -0.05877 0.00607
Cl4 0.00192 0.00061 0.00009
Cl5 0.00050 0.00158 -0.00151
Cl6 -0.00121 0.00600 -0.00885
Cl7 -0.00074 0.01128 -0.01659
Cl8 0.00068 0.00053 0.00366
Cu1 0.00034 -0.00166 0.01118
Cu2 0.00022 -0.00237 0.00107
Cu3 -0.00175 0.00176 0.00096
Cu4 0.00005 0.00033 -0.00503
Te1 0.00054 0.02179 0.00036

Cl3 moved by 0.00046 -0.01499 0.00004
Na1 0.00002 0.00046 -0.00088
Na2 0.00031 -0.00371 -0.00186
Cl1 -0.00090 -0.00621 -0.00067
Cl2 -0.00045 -0.00998 -0.00593
Cl3 -0.00145 0.05731 -0.00397
Cl4 0.00135 -0.00129 0.00259
Cl5 -0.00041 0.00232 -0.00044
Cl6 -0.00005 -0.00341 0.00773
Cl7 0.00102 -0.00976 0.01515
Cl8 0.00075 0.00005 -0.00214
Cu1 0.00121 0.00149 -0.01111
Cu2 -0.00039 0.00074 -0.00032
Cu3 -0.00142 -0.00436 -0.00432
Cu4 0.00024 0.00010 -0.00091
Te1 0.00016 -0.02375 0.00707

Cl3 moved by -0.00274 -0.00103 0.01471
Na1 0.00005 -0.00113 0.00012
Na2 -0.00045 0.00450 0.00494
Cl1 -0.00067 0.00018 -0.00168
Cl2 -0.00161 0.01086 0.00929
Cl3 0.00737 0.00811 -0.05952
Cl4 0.00141 -0.00022 0.00258
Cl5 -0.00100 0.00072 0.00175
Cl6 -0.00167 -0.00437 0.01110
Cl7 0.00122 -0.01083 0.00673
Cl8 0.00098 -0.00087 0.00325
Cu1 -0.00326 -0.00046 0.01636
Cu2 -0.00025 -0.00041 -0.00181
Cu3 -0.00099 -0.00092 -0.00625
Cu4 0.00001 -0.00109 0.00028
Te1 -0.00111 -0.00409 0.01285

Cl3 moved by 0.00274 0.00103 -0.01471
Na1 -0.00003 0.00033 0.00017
Na2 0.00032 -0.00549 -0.00579
Cl1 -0.00009 0.00049 0.00073
Cl2 0.00063 -0.01071 -0.00861
Cl3 -0.00952 -0.00957 0.06360
Cl4 0.00188 -0.00044 0.00009
Cl5 0.00109 0.00314 -0.00363
Cl6 0.00048 0.00710 -0.01244
Cl7 -0.00092 0.01229 -0.00846
Cl8 0.00045 0.00152 -0.00167
Cu1 0.00573 -0.00002 -0.01753
Cu2 0.00008 -0.00120 0.00251
Cu3 -0.00219 -0.00161 0.00289
Cu4 0.00027 0.00137 -0.00617
Te1 0.00184 0.00280 -0.00567

Cl4 moved by 0.01500 0.00000 0.00000
Na1 -0.00051 -0.00024 -0.00160
Na2 -0.00006 -0.00051 -0.00060
Cl1 -0.00025 0.00036 -0.00058
Cl2 0.00416 0.00230 0.00434
Cl3 -0.00040 -0.00099 0.00172
Cl4 -0.03598 -0.02865 0.01006
Cl5 -0.00160 -0.00005 -0.00036
Cl6 0.00394 0.00221 -0.00058
Cl7 0.00393 0.00252 -0.00677
Cl8 -0.00047 0.00181 0.00208
Cu1 0.00125 -0.00023 0.00039
Cu2 0.00064 -0.00335 -0.00104
Cu3 0.02433 0.02607 -0.00703
Cu4 0.00014 -0.00021 -0.00303
Te1 0.00088 -0.00104 0.00299

Cl4 moved by -0.01500 0.00000 0.00000
Na1 0.00055 -0.00058 0.00174
Na2 -0.00008 -0.00073 -0.00041
Cl1 -0.00051 0.00040 -0.00037
Cl2 -0.00523 -0.00179 -0.00361
Cl3 -0.00070 -0.00157 0.00210
Cl4 0.03832 0.02575 -0.00689
Cl5 0.00180 0.00403 -0.00162
Cl6 -0.00526 0.00032 -0.00059
Cl7 -0.00371 -0.00074 0.00483
Cl8 0.00194 -0.00115 -0.00052
Cu1 0.00022 -0.00008 -0.00045
Cu2 -0.00085 0.00176 0.00182
Cu3 -0.02650 -0.02677 0.00343
Cu4 0.00015 0.00059 -0.00291
Te1 -0.00014 0.00057 0.00343

Cl4 moved by -0.00046 0.01499 -0.00004
Na1 -0.00006 0.00105 0.00353
Na2 -0.00007 -0.00032 -0.00105
Cl1 -0.00041 0.00006 -0.00120
Cl2 0.00263 0.01171 0.01403
Cl3 -0.00028 -0.00034 0.00217
Cl4 -0.02527 -0.09722 0.00146
Cl5 -0.00612 0.01273 -0.00404
Cl6 -0.00159 0.01826 -0.00951
Cl7 0.00201 0.00253 -0.01166
Cl8 0.00215 0.00855 0.00977
Cu1 0.00057 -0.00278 0.00172
Cu2 0.00040 0.01595 0.00070
Cu3 0.02554 0.03220 -0.00617
Cu4 -0.00002 -0.00152 -0.00225
Te1 0.00051 -0.00086 0.00250

Cl4 moved by 0.00046 -0.01499 0.00004
Na1 0.00010 -0.00184 -0.00333
Na2 -0.00007 -0.00089 0.00005
Cl1 -0.00036 0.00071 0.00024
Cl2 -0.00362 -0.01140 -0.01293
Cl3 -0.00086 -0.00225 0.00170
Cl4 0.02688 0.09690 0.00185
Cl5 0.00638 -0.00815 0.00187
Cl6 0.00020 -0.01600 0.00871
Cl7 -0.00176 -0.00098 0.00966
Cl8 -0.00078 -0.00802 -0.00846
Cu1 0.00095 0.00252 -0.00179
Cu2 -0.00056 -0.02029 -0.00030
Cu3 -0.02705 -0.03254 0.00245
Cu4 0.00031 0.00188 -0.00360
Te1 0.00023 0.00035 0.00389

Cl4 moved by -0.00274 -0.00103 0.01471
Na1 -0.00206 0.00133 0.02090
Na2 -0.00009 -0.00028 -0.00141
Cl1 -0.00032 -0.00028 0.00141
Cl2 0.00123 0.01153 0.00327
Cl3 -0.00060 -0.00263 0.00308
Cl4 0.01852 0.01082 -0.05448
Cl5 0.00131 -0.00111 -0.00248
Cl6 -0.00127 -0.00365 0.00015
Cl7 -0.00418 -0.01007 0.01770
Cl8 0.00154 0.00407 0.00421
Cu1 0.00096 -0.00158 -0.00141
Cu2 -0.00096 0.00152 0.00083
Cu3 -0.01400 -0.01356 0.00985
Cu4 0.00024 -0.00067 -0.00285
Te1 -0.00033 0.00454 0.00123

Cl4 moved by 0.00274 0.00103 -0.01471
Na1 0.00195 -0.00196 -0.01913
Na2 -0.00005 -0.00095 0.00039
Cl1 -0.00044 0.00102 -0.00233
Cl2 -0.00226 -0.01114 -0.00264
Cl3 -0.00051 0.00007 0.00072
Cl4 -0.01544 -0.01242 0.05581
Cl5 -0.00117 0.00498 0.00059
Cl6 -0.00002 0.00624 -0.00136
Cl7 0.00464 0.01200 -0.01987
Cl8 -0.00011 -0.00349 -0.00264
Cu1 0.00053 0.00127 0.00136
Cu2 0.00077 -0.00295 -0.00002
Cu3 0.01096 0.01127 -0.01296
Cu4 0.00005 0.00105 -0.00311
Te1 0.00109 -0.00500 0.00518

Cl5 moved by 0.01500 0.00000 0.00000
Na1 -0.00005 -0.00037 0.00009
Na2 0.00004 -0.00048 -0.00015
Cl1 -0.00027 0.00042 -0.00065
Cl2 0.00516 0.00094 -0.00311
Cl3 -0.00077 -0.00085 0.00085
Cl4 -0.00011 -0.00671 0.00185
Cl5 -0.04242 -0.02035 0.00532
Cl6 0.00195 0.00019 -0.00066
Cl7 0.00523 0.00226 0.00123
Cl8 -0.00082 0.00212 -0.00020
Cu1 0.00100 -0.00086 -0.00038
Cu2 -0.00090 0.00033 0.00020
Cu3 0.02616 0.02377 -0.00476
Cu4 0.00112 -0.00010 -0.00371
Te1 0.00465 -0.00031 0.00408

Cl5 moved by -0.01500 0.00000 0.00000
Na1 0.00007 -0.00046 0.00017
Na2 -0.00017 -0.00073 -0.00087
Cl1 -0.00050 0.00033 -0.00029
Cl2 -0.00614 -0.00072 0.00394
Cl3 -0.00034 -0.00174 0.00299
Cl4 0.00329 0.00591 0.00084
Cl5 0.04369 0.02698 -0.00811
Cl6 -0.00316 0.00250 -0.00047
Cl7 -0.00491 -0.00079 -0.00314
Cl8 0.00223 -0.00162 0.00176
Cu1 0.00049 0.00055 0.00031
Cu2 0.00071 -0.00193 0.00059
Cu3 -0.03053 -0.02855 0.00196
Cu4 -0.00089 0.00042 -0.00202
Te1 -0.00385 -0.00016 0.00234

Cl5 moved by -0.00046 0.01499 -0.00004
Na1 -0.00003 -0.00101 0.00063
Na2 -0.00007 -0.00175 0.00025
Cl1 -0.00039 0.00105 -0.00038
Cl2 0.00008 0.00130 -0.01134
Cl3 -0.00078 -0.00168 0.00064
Cl4 -0.00037 0.00993 -0.00138
Cl5 -0.02154 -0.07287 0.02180
Cl6 -0.00207 0.00800 0.00457
Cl7 0.00222 0.00878 0.01307
Cl8 0.00106 0.01225 -0.00533
Cu1 0.00119 0.00043 -0.00042
Cu2 -0.00102 -0.00314 -0.00061
Cu3 0.01979 0.03366 -0.00578
Cu4 0.00191 0.00109 -0.01674
Te1 0.00002 0.00397 0.00102

Cl5 moved by 0.00046 -0.01499 0.00004
Na1 0.00005 0.00020 -0.00037
Na2 -0.00007 0.00053 -0.00126
Cl1 -0.00037 -0.00029 -0.00057
Cl2 -0.00109 -0.00093 0.01207
Cl3 -0.00033 -0.00089 0.00320
Cl4 0.00361 -0.01122 0.00415
Cl5 0.02315 0.07868 -0.02392
Cl6 0.00075 -0.00520 -0.00555
Cl7 -0.00198 -0.00728 -0.01506
Cl8 0.00038 -0.01133 0.00666
Cu1 0.00030 -0.00071 0.00036
Cu2 0.00086 0.00152 0.00136
Cu3 -0.02441 -0.03788 0.00302
Cu4 -0.00158 -0.00077 0.01041
Te1 0.00073 -0.00443 0.00549

Cl5 moved by -0.00274 -0.00103 0.01471
Na1 0.00006 0.00058 -0.00090
Na2 -0.00003 -0.00069 -0.00117
Cl1 -0.00034 0.00026 0.00064
Cl2 -0.00565 -0.00860 0.02071
Cl3 -0.00067 -0.00186 0.00479
Cl4 0.00266 -0.00281 -0.00022
Cl5 0.01628 0.03327 -0.09608
Cl6 -0.00250 0.00411 -0.00007
Cl7 0.00151 0.00437 0.00396
Cl8 0.00048 -0.00675 0.00379
Cu1 0.00056 -0.00090 -0.00068
Cu2 0.00079 -0.00115 0.00186
Cu3 -0.01094 -0.00957 0.00794
Cu4 -0.00352 -0.01098 0.04284
Te1 0.00131 0.00070 0.01258

Cl5 moved by 0.00274 0.00103 -0.01471
Na1 -0.00004 -0.00137 0.00118
Na2 -0.00010 -0.00053 0.00015
Cl1 -0.00042 0.00047 -0.00159
Cl2 0.00441 0.00861 -0.01960
Cl3 -0.00043 -0.00070 -0.00102
Cl4 0.00052 0.00209 0.00283
Cl5 -0.01592 -0.03071 0.09818
Cl6 0.00122 -0.00146 -0.00115
Cl7 -0.00122 -0.00277 -0.00572
Cl8 0.00094 0.00750 -0.00231
Cu1 0.00092 0.00062 0.00067
Cu2 -0.00096 -0.00047 -0.00108
Cu3 0.00760 0.00686 -0.01113
Cu4 0.00406 0.01306 -0.05289
Te1 -0.00057 -0.00121 -0.00651

Cl6 moved by 0.01500 0.00000 0.00000
Na1 -0.00019 -0.00075 -0.00031
Na2 -0.00011 -0.00063 -0.00051
Cl1 -0.00102 0.00039 -0.00051
Cl2 -0.00134 -0.00005 0.00040
Cl3 0.00600 -0.00166 0.00206
Cl4 0.00623 -0.00115 0.00148
Cl5 0.00262 0.00059 -0.00252
Cl6 -0.08624 0.00310 -0.00034
Cl7 0.00012 0.00113 -0.00124
Cl8 0.00689 -0.00084 -0.00135
Cu1 0.00120 0.00057 -0.00004
Cu2 0.06724 0.00110 0.00371
Cu3 -0.00246 -0.00173 -0.00126
Cu4 0.00029 0.00051 -0.00279
Te1 0.00079 -0.00056 0.00321

Cl6 moved by -0.01500 0.00000 0.00000
Na1 0.00022 -0.00005 0.00059
Na2 -0.00002 -0.00059 -0.00054
Cl1 0.00026 0.00036 -0.00044
Cl2 0.00032 0.00035 0.00028
Cl3 -0.00711 -0.00091 0.00185
Cl4 -0.00297 0.00036 0.00116
Cl5 -0.00250 0.00327 0.00052
Cl6 0.08518 -0.00236 0.00406
Cl7 0.00016 0.00050 -0.00056
Cl8 -0.00545 0.00155 0.00280
Cu1 0.00031 -0.00073 -0.00021
Cu2 -0.06762 -0.00100 -0.00745
Cu3 -0.00072 -0.00073 -0.00204
Cu4 0.00001 -0.00018 -0.00314
Te1 -0.00005 0.00016 0.00315

Cl6 moved by -0.00046 0.01499 -0.00004
Na1 -0.00010 -0.00126 -0.00035
Na2 -0.00007 -0.00028 -0.00083
Cl1 -0.00059 0.00122 0.00200
Cl2 -0.00093 0.00818 -0.00079
Cl3 -0.00117 0.00343 -0.00369
Cl4 0.00242 0.01701 -0.00239
Cl5 -0.00115 0.00849 0.00211
Cl6 0.00481 -0.06364 0.05164
Cl7 0.00003 0.00152 -0.00129
Cl8 0.00078 -0.00024 0.00005
Cu1 0.00178 0.02965 -0.02816
Cu2 -0.00351 0.00232 -0.01616
Cu3 -0.00284 -0.00501 -0.00164
Cu4 0.00014 0.00024 -0.00382
Te1 0.00042 -0.00163 0.00331

Cl6 moved by 0.00046 -0.01499 0.00004
Na1 0.00012 0.00047 0.00062
Na2 -0.00007 -0.00093 -0.00018
Cl1 -0.00017 -0.00048 -0.00290
Cl2 -0.00008 -0.00811 0.00144
Cl3 0.00009 -0.00599 0.00756
Cl4 0.00082 -0.01739 0.00494
Cl5 0.00131 -0.00471 -0.00414
Cl6 -0.00592 0.06848 -0.05528
Cl7 0.00025 0.00010 -0.00047
Cl8 0.00065 0.00082 0.00154
Cu1 -0.00036 -0.03178 0.03057
Cu2 0.00323 -0.00424 0.01694
Cu3 -0.00035 0.00247 -0.00162
Cu4 0.00016 0.00012 -0.00214
Te1 0.00032 0.00116 0.00313

Cl6 moved by -0.00274 -0.00103 0.01471
Na1 0.00001 -0.00182 -0.00021
Na2 -0.00007 0.00019 -0.00141
Cl1 -0.00055 0.00320 0.00410
Cl2 -0.00062 -0.00165 0.00308
Cl3 -0.00191 -0.00972 0.01357
Cl4 0.00076 -0.01034 0.00170
Cl5 -0.00041 0.00670 -0.00004
Cl6 0.01187 0.05826 -0.08736
Cl7 0.00002 0.00103 -0.00138
Cl8 -0.00007 -0.00091 0.01309
Cu1 0.00091 -0.03164 0.02356
Cu2 -0.00914 -0.01355 0.03339
Cu3 -0.00126 -0.00095 -0.00095
Cu4 0.00019 -0.00027 -0.00284
Te1 0.00028 0.00146 0.00170

Cl6 moved by 0.00274 0.00103 -0.01471
Na1 0.00001 0.00100 0.00050
Na2 -0.00007 -0.00143 0.00041
Cl1 -0.00021 -0.00235 -0.00496
Cl2 -0.00040 0.00199 -0.00236
Cl3 0.00072 0.00701 -0.00951
Cl4 0.00256 0.00961 0.00100
Cl5 0.00056 -0.00280 -0.00190
Cl6 -0.01481 -0.05416 0.08587
Cl7 0.00026 0.00061 -0.00040
Cl8 0.00151 0.00153 -0.01189
Cu1 0.00072 0.02891 -0.02213
Cu2 0.01054 0.01287 -0.03389
Cu3 -0.00194 -0.00157 -0.00233
Cu4 0.00011 0.00067 -0.00310
Te1 0.00045 -0.00189 0.00469

Cl7 moved by 0.01500 0.00000 0.00000
Na1 0.00003 -0.00037 0.00007
Na2 -0.00096 -0.00048 -0.00042
Cl1 0.00083 0.00027 -0.00050
Cl2 -0.00140 0.00027 0.00060
Cl3 -0.00264 -0.00226 0.00257
Cl4 0.00548 0.00163 -0.00226
Cl5 0.00510 0.00425 0.00159
Cl6 -0.00065 0.00120 -0.00073
Cl7 -0.01594 -0.00211 0.00013
Cl8 0.00049 0.00016 0.00077
Cu1 0.00094 -0.00008 -0.00018
Cu2 0.00011 -0.00078 0.00036
Cu3 0.00038 -0.00150 -0.00283
Cu4 0.00294 0.00018 -0.00295
Te1 0.00527 -0.00041 0.00378

Cl7 moved by -0.01500 0.00000 0.00000
Na1 -0.00001 -0.00043 0.00022
Na2 0.00082 -0.00066 -0.00053
Cl1 -0.00160 0.00045 -0.00051
Cl2 0.00038 0.00003 0.00005
Cl3 0.00154 -0.00037 0.00129
Cl4 -0.00216 -0.00235 0.00502
Cl5 -0.00504 -0.00028 -0.00340
Cl6 -0.00061 0.00142 -0.00045
Cl7 0.01621 0.00400 -0.00203
Cl8 0.00094 0.00044 0.00076
Cu1 0.00055 -0.00021 0.00013
Cu2 -0.00028 -0.00086 0.00040
Cu3 -0.00356 -0.00112 -0.00068
Cu4 -0.00266 0.00022 -0.00300
Te1 -0.00453 -0.00029 0.00273

Cl7 moved by -0.00046 0.01499 -0.00004
Na1 -0.00002 0.00012 -0.00087
Na2 -0.00028 0.00180 0.00191
Cl1 -0.00038 0.00249 0.00489
Cl2 -0.00036 -0.00159 0.00093
Cl3 -0.00071 0.00932 -0.00932
Cl4 0.00317 0.00146 -0.00941
Cl5 0.00142 0.00997 0.00348
Cl6 -0.00031 0.00203 -0.00027
Cl7 -0.00240 -0.09812 0.01536
Cl8 0.00082 0.00552 0.00046
Cu1 0.00098 -0.00017 0.00204
Cu2 -0.00061 -0.00221 0.00062
Cu3 -0.00061 0.01343 0.01555
Cu4 0.00063 0.00817 -0.00457
Te1 -0.00134 0.04779 -0.02080

Cl7 moved by 0.00046 -0.01499 0.00004
Na1 0.00005 -0.00094 0.00115
Na2 0.00016 -0.00346 -0.00322
Cl1 -0.00038 -0.00172 -0.00589
Cl2 -0.00066 0.00193 -0.00017
Cl3 -0.00039 -0.01179 0.01292
Cl4 0.00011 -0.00203 0.01209
Cl5 -0.00129 -0.00599 -0.00530
Cl6 -0.00094 0.00058 -0.00091
Cl7 0.00273 0.09721 -0.01490
Cl8 0.00061 -0.00499 0.00111
Cu1 0.00051 -0.00011 -0.00207
Cu2 0.00044 0.00061 0.00009
Cu3 -0.00258 -0.01610 -0.01851
Cu4 -0.00031 -0.00748 -0.00146
Te1 0.00195 -0.04574 0.02507

Cl7 moved by -0.00274 -0.00103 0.01471
Na1 0.00005 -0.00023 -0.00130
Na2 -0.00004 0.00441 0.00528
Cl1 -0.00046 0.00045 0.00462
Cl2 -0.00024 -0.00175 -0.00305
Cl3 0.00033 -0.01727 0.00909
Cl4 -0.00501 -0.01163 0.01996
Cl5 0.00121 0.01495 0.00442
Cl6 -0.00098 0.00086 -0.00117
Cl7 0.00450 0.02155 -0.08809
Cl8 0.00050 -0.00039 -0.00007
Cu1 0.00017 0.00190 -0.00288
Cu2 0.00055 -0.00071 0.00169
Cu3 -0.00063 0.00612 0.02032
Cu4 -0.00072 -0.00345 -0.00338
Te1 0.00077 -0.01480 0.03455

Cl7 moved by 0.00274 0.00103 -0.01471
Na1 -0.00003 -0.00052 0.00155
Na2 -0.00010 -0.00585 -0.00638
Cl1 -0.00028 0.00021 -0.00568
Cl2 -0.00077 0.00211 0.00382
Cl3 -0.00145 0.01491 -0.00539
Cl4 0.00801 0.01053 -0.01682
Cl5 -0.00102 -0.01089 -0.00648
Cl6 -0.00028 0.00174 -0.00001
Cl7 -0.00395 -0.02229 0.08450
Cl8 0.00093 0.00104 0.00157
Cu1 0.00133 -0.00219 0.00284
Cu2 -0.00071 -0.00087 -0.00090
Cu3 -0.00256 -0.00786 -0.02070
Cu4 0.00101 0.00376 -0.00250
Te1 -0.00014 0.01619 -0.02942

Cl8 moved by 0.01500 0.00000 0.00000
Na1 0.00002 -0.00043 -0.00008
Na2 0.01622 0.00139 -0.00318
Cl1 -0.00050 0.00027 -0.00021
Cl2 -0.00062 0.00016 0.00039
Cl3 -0.00033 -0.00133 0.00221
Cl4 0.00042 0.00107 0.00203
Cl5 -0.00148 0.00227 -0.00149
Cl6 0.00557 0.00156 -0.00024
Cl7 -0.00009 0.00092 -0.00112
Cl8 -0.02128 -0.00113 -0.00177
Cu1 0.00158 0.00003 -0.00009
Cu2 -0.00341 -0.00125 0.00496
Cu3 -0.00137 -0.00151 -0.00141
Cu4 -0.00015 -0.00139 -0.00326
Te1 0.00542 -0.00065 0.00326

Cl8 moved by -0.01500 0.00000 0.00000
Na1 0.00001 -0.00038 0.00036
Na2 -0.01633 -0.00206 0.00142
Cl1 -0.00026 0.00048 -0.00074
Cl2 -0.00039 0.00013 0.00024
Cl3 -0.00079 -0.00128 0.00159
Cl4 0.00284 -0.00180 0.00060
Cl5 0.00158 0.00170 -0.00049
Cl6 -0.00678 0.00105 -0.00097
Cl7 0.00037 0.00073 -0.00062
Cl8 0.02281 0.00082 0.00445
Cu1 -0.00008 -0.00032 0.00005
Cu2 0.00309 -0.00037 -0.00453
Cu3 -0.00182 -0.00103 -0.00186
Cu4 0.00040 0.00208 -0.00260
Te1 -0.00466 0.00025 0.00310

Cl8 moved by -0.00046 0.01499 -0.00004
Na1 0.00006 -0.00112 0.00030
Na2 0.00104 0.00537 -0.00762
Cl1 -0.00038 0.00257 -0.00369
Cl2 -0.00052 0.00077 0.00017
Cl3 -0.00040 -0.00105 0.00073
Cl4 0.00316 0.00797 0.00607
Cl5 0.00195 0.01364 -0.00694
Cl6 -0.00201 0.00074 -0.00218
Cl7 0.00001 0.00607 -0.00125
Cl8 0.00035 -0.09089 -0.00238
Cu1 0.00060 -0.00001 0.00056
Cu2 0.00112 -0.00131 0.00143
Cu3 -0.00288 -0.00396 -0.00162
Cu4 -0.00280 0.05395 0.01020
Te1 0.00072 0.00725 0.00624

Cl8 moved by 0.00046 -0.01499 0.00004
Na1 -0.00003 0.00031 -0.00001
Na2 -0.00117 -0.00657 0.00635
Cl1 -0.00038 -0.00182 0.00271
Cl2 -0.00049 -0.00047 0.00046
Cl3 -0.00070 -0.00152 0.00311
Cl4 0.00013 -0.00858 -0.00330
Cl5 -0.00189 -0.01003 0.00521
Cl6 0.00075 0.00188 0.00091
Cl7 0.00028 -0.00442 -0.00050
Cl8 0.00091 0.09713 0.00534
Cu1 0.00088 -0.00028 -0.00059
Cu2 -0.00132 -0.00038 -0.00101
Cu3 -0.00029 0.00142 -0.00163
Cu4 0.00331 -0.05874 -0.01709
Te1 0.00002 -0.00793 0.00005

Cl8 moved by -0.00274 -0.00103 0.01471
Na1 0.00000 0.00041 -0.00128
Na2 -0.00494 -0.00844 0.01152
Cl1 -0.00031 -0.00309 0.00339
Cl2 -0.00041 0.00073 0.00220
Cl3 0.00013 0.00154 0.00468
Cl4 0.00304 0.00788 0.00519
Cl5 -0.00077 -0.00486 0.00200
Cl6 -0.00375 0.00051 0.01166
Cl7 0.00019 0.00011 -0.00163
Cl8 0.00130 0.00217 -0.09430
Cu1 -0.00018 0.00032 -0.00242
Cu2 0.00760 -0.00111 0.05448
Cu3 -0.00152 -0.00070 -0.00021
Cu4 -0.00005 0.00119 -0.00031
Te1 -0.00033 0.00332 0.00504

Cl8 moved by 0.00274 0.00103 -0.01471
Na1 0.00002 -0.00123 0.00158
Na2 0.00519 0.00768 -0.01298
Cl1 -0.00046 0.00390 -0.00440
Cl2 -0.00061 -0.00043 -0.00157
Cl3 -0.00120 -0.00419 -0.00095
Cl4 0.00026 -0.00844 -0.00250
Cl5 0.00086 0.00867 -0.00393
Cl6 0.00242 0.00204 -0.01252
Cl7 0.00008 0.00151 -0.00009
Cl8 -0.00082 -0.00287 0.09117
Cu1 0.00162 -0.00059 0.00240
Cu2 -0.00711 -0.00008 -0.04903
Cu3 -0.00166 -0.00184 -0.00303
Cu4 0.00031 -0.00050 -0.00546
Te1 0.00108 -0.00366 0.00133

Cu1 moved by 0.01500 0.00000 0.00000
Na1 -0.00013 -0.00053 0.00007
Na2 -0.00031 -0.00066 -0.00043
Cl1 -0.00034 0.00048 -0.00047
Cl2 -0.00216 -0.00114 0.00000
Cl3 0.02898 -0.00058 0.00416
Cl4 0.00214 -0.00050 0.00163
Cl5 0.00030 0.00240 -0.00106
Cl6 -0.00017 0.00216 -0.00012
Cl7 0.00033 0.00102 -0.00138
Cl8 0.00155 0.00019 -0.00001
Cu1 -0.02607 -0.00003 -0.00194
Cu2 -0.00208 -0.00078 0.00057
Cu3 -0.00239 -0.00187 -0.00165
Cu4 -0.00004 0.00034 -0.00288
Te1 0.00038 -0.00051 0.00350

Cu1 moved by -0.01500 0.00000 0.00000
Na1 0.00016 -0.00029 0.00022
Na2 0.00017 -0.00056 -0.00056
Cl1 -0.00043 0.00027 -0.00049
Cl2 0.00112 0.00180 0.00074
Cl3 -0.03007 -0.00154 0.00224
Cl4 0.00112 -0.00016 0.00103
Cl5 -0.00021 0.00149 -0.00085
Cl6 -0.00106 0.00002 -0.00063
Cl7 -0.00005 0.00054 -0.00031
Cl8 -0.00010 0.00042 0.00153
Cu1 0.02758 -0.00063 -0.00114
Cu2 0.00187 -0.00084 0.00010
Cu3 -0.00079 -0.00070 -0.00167
Cu4 0.00033 0.00006 -0.00311
Te1 0.00035 0.00010 0.00289

Cu1 moved by -0.00046 0.01499 -0.00004
Na1 0.00002 0.00436 -0.00122
Na2 -0.00004 -0.00031 0.00023
Cl1 -0.00033 -0.00215 -0.00011
Cl2 -0.00110 0.04292 0.00898
Cl3 -0.00124 -0.00283 0.00139
Cl4 0.00154 -0.00299 -0.00032
Cl5 -0.00068 0.00248 -0.00182
Cl6 0.00004 0.03295 -0.03041
Cl7 0.00020 0.00077 0.00125
Cl8 0.00086 0.00047 0.00131
Cu1 0.00178 -0.07593 0.01955
Cu2 -0.00033 0.00212 -0.00406
Cu3 -0.00107 0.00037 0.00563
Cu4 0.00015 -0.00021 -0.00320
Te1 0.00019 -0.00203 0.00281

Cu1 moved by 0.00046 -0.01499 0.00004
Na1 0.00001 -0.00512 0.00148
Na2 -0.00009 -0.00092 -0.00123
Cl1 -0.00043 0.00287 -0.00085
Cl2 0.00022 -0.04718 -0.00975
Cl3 0.00012 0.00039 0.00214
Cl4 0.00172 0.00233 0.00300
Cl5 0.00075 0.00141 -0.00010
Cl6 -0.00126 -0.02846 0.02688
Cl7 0.00009 0.00083 -0.00298
Cl8 0.00057 0.00017 0.00022
Cu1 -0.00046 0.07829 -0.01574
Cu2 0.00018 -0.00378 0.00485
Cu3 -0.00209 -0.00288 -0.00886
Cu4 0.00014 0.00055 -0.00277
Te1 0.00055 0.00151 0.00370

Cu1 moved by -0.00274 -0.00103 0.01471
Na1 -0.00001 0.00035 -0.00110
Na2 -0.00002 0.00167 0.00122
Cl1 -0.00039 -0.00191 0.00090
Cl2 0.00008 0.00426 0.00071
Cl3 -0.00602 0.00983 0.02012
Cl4 0.00197 0.00162 0.00020
Cl5 -0.00029 0.00142 -0.00166
Cl6 -0.00070 -0.02862 0.02142
Cl7 -0.00005 0.00275 -0.00362
Cl8 0.00048 0.00088 -0.00153
Cu1 0.00577 0.02092 -0.05346
Cu2 0.00043 -0.00299 0.00585
Cu3 -0.00164 0.00106 0.00017
Cu4 0.00003 -0.00107 -0.00190
Te1 0.00035 -0.01019 0.01269

Cu1 moved by 0.00274 0.00103 -0.01471
Na1 0.00004 -0.00116 0.00141
Na2 -0.00012 -0.00291 -0.00224
Cl1 -0.00037 0.00266 -0.00185
Cl2 -0.00108 -0.00373 0.00010
Cl3 0.00393 -0.01221 -0.01516
Cl4 0.00132 -0.00227 0.00246
Cl5 0.00037 0.00243 -0.00029
Cl6 -0.00060 0.03350 -0.02410
Cl7 0.00034 -0.00116 0.00196
Cl8 0.00095 -0.00026 0.00303
Cu1 -0.00324 -0.02392 0.05367
Cu2 -0.00062 0.00133 -0.00507
Cu3 -0.00155 -0.00364 -0.00348
Cu4 0.00026 0.00145 -0.00408
Te1 0.00037 0.00988 -0.00635

Cu2 moved by 0.01500 0.00000 0.00000
Na1 -0.00010 -0.00035 0.00085
Na2 -0.00012 -0.00078 -0.00046
Cl1 -0.00040 0.00025 -0.00079
Cl2 -0.00010 0.00030 0.00013
Cl3 -0.00087 -0.00100 0.00172
Cl4 0.00234 -0.00006 0.00061
Cl5 -0.00074 0.00101 -0.00030
Cl6 0.06693 -0.00077 0.00407
Cl7 0.00033 0.00030 -0.00027
Cl8 -0.00243 0.00154 0.00803
Cu1 -0.00120 -0.00046 0.00012
Cu2 -0.06219 -0.00035 -0.01169
Cu3 -0.00173 -0.00040 -0.00210
Cu4 0.00002 0.00035 -0.00305
Te1 0.00027 0.00039 0.00313

Cu2 moved by -0.01500 0.00000 0.00000
Na1 0.00012 -0.00044 -0.00059
Na2 -0.00002 -0.00043 -0.00056
Cl1 -0.00036 0.00050 -0.00015
Cl2 -0.00092 -0.00002 0.00059
Cl3 -0.00027 -0.00159 0.00214
Cl4 0.00084 -0.00107 0.00203
Cl5 0.00087 0.00293 -0.00165
Cl6 -0.06793 0.00182 -0.00083
Cl7 -0.00006 0.00134 -0.00155
Cl8 0.00407 -0.00074 -0.00592
Cu1 0.00275 0.00017 -0.00018
Cu2 0.06158 0.00045 0.00745
Cu3 -0.00144 -0.00210 -0.00119
Cu4 0.00027 0.00002 -0.00285
Te1 0.00048 -0.00083 0.00327

Cu2 moved by -0.00046 0.01499 -0.00004
Na1 -0.00014 -0.00080 0.00272
Na2 -0.00006 -0.00168 -0.00008
Cl1 -0.00042 0.00172 -0.00083
Cl2 -0.00064 -0.00207 -0.00025
Cl3 -0.00064 -0.00289 0.00223
Cl4 -0.00090 0.01903 0.00453
Cl5 0.00124 -0.00028 -0.00130
Cl6 -0.00162 0.00475 -0.01376
Cl7 0.00017 -0.00057 -0.00092
Cl8 0.00037 -0.00025 -0.00011
Cu1 0.00083 0.00285 -0.00206
Cu2 0.00135 -0.03224 0.01125
Cu3 0.00008 0.00923 -0.00439
Cu4 0.00006 0.00172 0.00032
Te1 0.00031 0.00149 0.00266

Cu2 moved by 0.00046 -0.01499 0.00004
Na1 0.00016 -0.00001 -0.00244
Na2 -0.00008 0.00043 -0.00091
Cl1 -0.00034 -0.00094 -0.00011
Cl2 -0.00039 0.00235 0.00093
Cl3 -0.00047 0.00025 0.00164
Cl4 0.00425 -0.01704 -0.00165
Cl5 -0.00107 0.00425 -0.00065
Cl6 0.00046 -0.00197 0.01262
Cl7 0.00010 0.00221 -0.00085
Cl8 0.00107 0.00079 0.00189
Cu1 0.00065 -0.00308 0.00196
Cu2 -0.00171 0.02776 -0.01101
Cu3 -0.00331 -0.01184 0.00116
Cu4 0.00024 -0.00126 -0.00631
Te1 0.00043 -0.00191 0.00371

Cu2 moved by -0.00274 -0.00103 0.01471
Na1 0.00006 0.00160 0.00178
Na2 -0.00008 -0.00402 0.00396
Cl1 -0.00039 0.00101 -0.00374
Cl2 -0.00039 0.00062 -0.00071
Cl3 -0.00059 -0.00061 -0.00018
Cl4 0.00029 -0.00134 0.00143
Cl5 -0.00009 0.00129 0.00029
Cl6 -0.00834 -0.01511 0.03402
Cl7 0.00007 0.00129 0.00027
Cl8 0.00571 0.00132 0.04992
Cu1 0.00133 -0.00461 0.00523
Cu2 0.00294 0.01250 -0.09015
Cu3 -0.00098 -0.00087 -0.00302
Cu4 0.00003 0.00782 -0.00413
Te1 0.00041 -0.00091 0.00502

Cu2 moved by 0.00274 0.00103 -0.01471
Na1 -0.00004 -0.00244 -0.00156
Na2 -0.00006 0.00275 -0.00494
Cl1 -0.00037 -0.00020 0.00280
Cl2 -0.00063 -0.00031 0.00142
Cl3 -0.00054 -0.00206 0.00405
Cl4 0.00301 0.00045 0.00119
Cl5 0.00015 0.00256 -0.00225
Cl6 0.00552 0.01686 -0.03394
Cl7 0.00020 0.00039 -0.00212
Cl8 -0.00483 -0.00131 -0.05306
Cu1 0.00015 0.00439 -0.00538
Cu2 -0.00098 -0.01255 0.09437
Cu3 -0.00219 -0.00171 -0.00018
Cu4 0.00026 -0.00725 -0.00177
Te1 0.00033 0.00046 0.00137

Cu3 moved by 0.01500 0.00000 0.00000
Na1 0.00031 -0.00078 -0.00009
Na2 0.00009 -0.00089 -0.00065
Cl1 -0.00010 0.00048 -0.00032
Cl2 0.00400 0.00253 -0.00087
Cl3 0.00008 -0.00140 0.00263
Cl4 0.02654 0.02572 -0.00458
Cl5 0.02903 0.02614 -0.00376
Cl6 -0.00151 0.00005 -0.00049
Cl7 0.00212 0.00192 0.00051
Cl8 0.00094 -0.00099 0.00080
Cu1 -0.00005 0.00031 -0.00019
Cu2 -0.00024 0.00087 0.00107
Cu3 -0.06237 -0.05568 0.00795
Cu4 -0.00036 0.00105 -0.00466
Te1 0.00151 0.00066 0.00265

Cu3 moved by -0.01500 0.00000 0.00000
Na1 -0.00029 0.00000 0.00039
Na2 -0.00022 -0.00031 -0.00037
Cl1 -0.00066 0.00026 -0.00064
Cl2 -0.00499 -0.00222 0.00141
Cl3 -0.00120 -0.00112 0.00119
Cl4 -0.02429 -0.02841 0.00762
Cl5 -0.02766 -0.01983 0.00136
Cl6 0.00024 0.00259 -0.00068
Cl7 -0.00182 -0.00019 -0.00235
Cl8 0.00049 0.00159 0.00076
Cu1 0.00155 -0.00066 0.00014
Cu2 0.00005 -0.00251 -0.00035
Cu3 0.05889 0.05272 -0.01097
Cu4 0.00066 -0.00064 -0.00131
Te1 -0.00076 -0.00127 0.00380

Cu3 moved by -0.00046 0.01499 -0.00004
Na1 0.00003 -0.00258 -0.00448
Na2 -0.00003 -0.00009 -0.00051
Cl1 -0.00033 0.00066 -0.00009
Cl2 0.00080 0.01087 0.00635
Cl3 -0.00027 0.00180 0.00251
Cl4 0.02631 0.03092 -0.00371
Cl5 0.02620 0.03866 -0.00213
Cl6 -0.00111 -0.00241 -0.00062
Cl7 -0.00013 0.01554 0.00699
Cl8 0.00047 -0.00234 0.00111
Cu1 0.00019 0.00139 0.00237
Cu2 0.00076 0.00977 0.00168
Cu3 -0.05381 -0.10016 -0.00138
Cu4 0.00049 0.00596 -0.01135
Te1 0.00042 -0.00801 0.00327

Cu3 moved by 0.00046 -0.01499 0.00004
Na1 -0.00001 0.00180 0.00475
Na2 -0.00010 -0.00109 -0.00050
Cl1 -0.00044 0.00008 -0.00088
Cl2 -0.00179 -0.01058 -0.00565
Cl3 -0.00084 -0.00434 0.00128
Cl4 -0.02498 -0.03376 0.00680
Cl5 -0.02436 -0.03310 -0.00036
Cl6 -0.00016 0.00502 -0.00052
Cl7 0.00037 -0.01385 -0.00904
Cl8 0.00096 0.00297 0.00042
Cu1 0.00131 -0.00176 -0.00243
Cu2 -0.00095 -0.01127 -0.00094
Cu3 0.05086 0.09805 -0.00165
Cu4 -0.00019 -0.00559 0.00547
Te1 0.00032 0.00742 0.00324

Cu3 moved by -0.00274 -0.00103 0.01471
Na1 -0.00015 -0.00626 0.00460
Na2 -0.00014 0.00246 0.00108
Cl1 -0.00051 0.00159 -0.00440
Cl2 -0.00075 0.00456 0.05064
Cl3 -0.00084 0.00112 -0.00270
Cl4 -0.01004 -0.01212 0.01291
Cl5 -0.01005 -0.00903 0.00818
Cl6 -0.00006 0.00179 0.00019
Cl7 -0.00128 0.01597 0.01827
Cl8 0.00091 0.00076 0.00219
Cu1 0.00094 0.00675 0.00215
Cu2 -0.00057 -0.00453 -0.00155
Cu3 0.02237 0.01563 -0.10849
Cu4 -0.00033 -0.00079 -0.00069
Te1 0.00050 -0.01790 0.01762

Cu3 moved by 0.00274 0.00103 -0.01471
Na1 0.00017 0.00543 -0.00431
Na2 0.00001 -0.00369 -0.00209
Cl1 -0.00025 -0.00084 0.00345
Cl2 -0.00016 -0.00325 -0.04567
Cl3 -0.00028 -0.00366 0.00648
Cl4 0.01312 0.01103 -0.01035
Cl5 0.01048 0.01318 -0.01012
Cl6 -0.00121 0.00079 -0.00131
Cl7 0.00153 -0.01511 -0.02305
Cl8 0.00052 -0.00012 -0.00067
Cu1 0.00056 -0.00710 -0.00224
Cu2 0.00039 0.00302 0.00228
Cu3 -0.02580 -0.01824 0.10404
Cu4 0.00065 0.00118 -0.00519
Te1 0.00026 0.01737 -0.01127

Cu4 moved by 0.01500 0.00000 0.00000
Na1 0.00000 -0.00041 -0.00012
Na2 -0.00008 -0.00068 -0.00042
Cl1 -0.00039 0.00053 -0.00043
Cl2 -0.00013 0.00013 0.00059
Cl3 0.00141 -0.00130 0.00207
Cl4 0.00164 -0.00050 0.00142
Cl5 0.00111 0.00380 -0.00466
Cl6 -0.00049 0.00131 -0.00054
Cl7 0.00294 0.00126 -0.00116
Cl8 0.00047 -0.00299 0.00030
Cu1 0.00056 -0.00014 -0.00017
Cu2 -0.00021 -0.00092 0.00023
Cu3 -0.00211 -0.00095 -0.00223
Cu4 -0.05376 0.00215 0.00273
Te1 0.04904 -0.00128 0.00237

Cu4 moved by -0.01500 0.00000 0.00000
Na1 0.00003 -0.00040 0.00040
Na2 -0.00006 -0.00056 -0.00058
Cl1 -0.00038 0.00022 -0.00053
Cl2 -0.00088 0.00016 0.00004
Cl3 -0.00252 -0.00123 0.00161
Cl4 0.00165 -0.00016 0.00125
Cl5 -0.00091 0.00026 0.00241
Cl6 -0.00077 0.00132 -0.00067
Cl7 -0.00266 0.00014 -0.00052
Cl8 0.00102 0.00313 0.00120
Cu1 0.00093 -0.00014 0.00013
Cu2 0.00004 -0.00074 0.00052
Cu3 -0.00108 -0.00159 -0.00108
Cu4 0.05376 0.00084 -0.00533
Te1 -0.04817 -0.00126 0.00114

Cu4 moved by -0.00046 0.01499 -0.00004
Na1 0.00000 0.00017 -0.00063
Na2 -0.00007 0.00234 -0.00472
Cl1 -0.00037 -0.00103 0.00103
Cl2 -0.00048 -0.00075 0.00135
Cl3 -0.00074 -0.00120 0.00065
Cl4 0.00123 -0.00205 0.00026
Cl5 -0.00028 0.00276 -0.01308
Cl6 -0.00029 0.00139 -0.00102
Cl7 0.00004 0.00853 -0.00398
Cl8 -0.00111 0.05926 0.00573
Cu1 0.00088 -0.00052 -0.00129
Cu2 0.00009 0.00066 0.00815
Cu3 -0.00070 0.00457 -0.00201
Cu4 0.00248 -0.09521 -0.02402
Te1 -0.00071 0.02108 0.03360

Cu4 moved by 0.00046 -0.01499 0.00004
Na1 0.00002 -0.00095 0.00095
Na2 -0.00007 -0.00355 0.00371
Cl1 -0.00039 0.00174 -0.00199
Cl2 -0.00053 0.00104 -0.00071
Cl3 -0.00037 -0.00142 0.00322
Cl4 0.00203 0.00138 0.00241
Cl5 0.00029 0.00103 0.01137
Cl6 -0.00098 0.00124 -0.00020
Cl7 0.00025 -0.00707 0.00226
Cl8 0.00235 -0.05348 -0.00326
Cu1 0.00059 0.00023 0.00127
Cu2 -0.00025 -0.00234 -0.00750
Cu3 -0.00244 -0.00707 -0.00116
Cu4 -0.00212 0.09092 0.01791
Te1 0.00162 -0.02172 -0.02827

Cu4 moved by -0.00274 -0.00103 0.01471
Na1 0.00003 -0.00083 0.00078
Na2 -0.00011 -0.00154 0.00004
Cl1 -0.00035 0.00028 -0.00090
Cl2 -0.00050 0.00124 -0.00178
Cl3 -0.00089 -0.00327 0.00499
Cl4 0.00159 0.00045 0.00155
Cl5 -0.00111 -0.01260 0.04931
Cl6 -0.00051 0.00048 -0.00050
Cl7 -0.00034 -0.00128 -0.00115
Cl8 0.00058 0.01024 0.00382
Cu1 0.00088 -0.00033 0.00118
Cu2 -0.00015 0.00232 -0.00111
Cu3 -0.00316 -0.00998 -0.00011
Cu4 0.01346 -0.01247 -0.09737
Te1 -0.00941 0.02729 0.04124

Cu4 moved by 0.00274 0.00103 -0.01471
Na1 -0.00001 0.00007 -0.00046
Na2 -0.00002 0.00034 -0.00104
Cl1 -0.00041 0.00042 -0.00007
Cl2 -0.00051 -0.00096 0.00242
Cl3 -0.00019 0.00077 -0.00125
Cl4 0.00165 -0.00117 0.00111
Cl5 0.00091 0.01466 -0.04723
Cl6 -0.00076 0.00214 -0.00074
Cl7 0.00063 0.00304 -0.00062
Cl8 0.00088 -0.00989 -0.00262
Cu1 0.00060 0.00004 -0.00124
Cu2 0.00001 -0.00399 0.00186
Cu3 0.00005 0.00752 -0.00311
Cu4 -0.01405 0.01630 0.08914
Te1 0.01123 -0.02929 -0.03616

Te1 moved by 0.01500 0.00000 0.00000
Na1 0.00004 -0.00037 0.00028
Na2 -0.00003 -0.00067 -0.00068
Cl1 0.00057 0.00064 -0.00032
Cl2 0.00004 0.00027 0.00024
Cl3 0.00513 -0.00095 0.00149
Cl4 0.00215 -0.00020 0.00072
Cl5 0.00431 0.00177 0.00081
Cl6 -0.00020 0.00137 -0.00060
Cl7 0.00503 -0.00057 0.00035
Cl8 0.00575 0.00081 0.00105
Cu1 0.00076 -0.00031 -0.00001
Cu2 -0.00020 -0.00088 0.00041
Cu3 -0.00046 -0.00121 -0.00133
Cu4 0.04872 0.00164 -0.00291
Te1 -0.07162 -0.00135 0.00051

Te1 moved by -0.01500 0.00000 0.00000
Na1 -0.00002 -0.00043 0.00000
Na2 -0.00011 -0.00056 -0.00033
Cl1 -0.00132 0.00010 -0.00065
Cl2 -0.00106 0.00000 0.00034
Cl3 -0.00623 -0.00167 0.00233
Cl4 0.00113 -0.00049 0.00196
Cl5 -0.00420 0.00221 -0.00266
Cl6 -0.00105 0.00124 -0.00059
Cl7 -0.00477 0.00243 -0.00220
Cl8 -0.00432 -0.00021 0.00053
Cu1 0.00073 0.00006 0.00001
Cu2 0.00002 -0.00074 0.00037
Cu3 -0.00273 -0.00139 -0.00202
Cu4 -0.04849 0.00097 -0.00005
Te1 0.07242 -0.00150 0.00296

Te1 moved by -0.00046 0.01499 -0.00004
Na1 0.00001 -0.00007 0.00324
Na2 -0.00019 0.01011 0.00448
Cl1 -0.00015 -0.00166 -0.00373
Cl2 -0.00062 0.00109 0.00048
Cl3 -0.00036 0.02236 -0.00050
Cl4 0.00080 -0.00098 0.00603
Cl5 -0.00014 0.00619 0.00006
Cl6 -0.00101 -0.00012 0.00100
Cl7 -0.00002 0.04648 -0.01243
Cl8 0.00010 0.00801 0.00479
Cu1 0.00045 -0.00196 -0.01047
Cu2 0.00053 0.00094 -0.00012
Cu3 -0.00066 -0.00906 -0.02006
Cu4 -0.00144 0.02170 0.02779
Te1 0.00269 -0.10303 -0.00055

Te1 moved by 0.00046 -0.01499 0.00004
Na1 0.00001 -0.00074 -0.00302
Na2 0.00006 -0.01131 -0.00543
Cl1 -0.00062 0.00224 0.00278
Cl2 -0.00040 -0.00068 0.00038
Cl3 -0.00075 -0.02319 0.00324
Cl4 0.00244 0.00025 -0.00335
Cl5 0.00027 -0.00225 -0.00230
Cl6 -0.00025 0.00269 -0.00210
Cl7 0.00040 -0.04719 0.01288
Cl8 0.00132 -0.00712 -0.00319
Cu1 0.00106 0.00164 0.01040
Cu2 -0.00069 -0.00251 0.00083
Cu3 -0.00253 0.00641 0.01671
Cu4 0.00159 -0.02109 -0.03275
Te1 -0.00190 0.10284 0.00493

Te1 moved by -0.00274 -0.00103 0.01471
Na1 -0.00009 0.00214 0.00307
Na2 0.00006 -0.00705 -0.00860
Cl1 -0.00036 0.00301 0.00254
Cl2 -0.00054 -0.00051 -0.00083
Cl3 -0.00223 -0.00581 0.01062
Cl4 0.00137 -0.00103 -0.00092
Cl5 0.00011 -0.00050 0.00833
Cl6 -0.00066 0.00146 -0.00218
Cl7 -0.00017 -0.02539 0.03095
Cl8 -0.00010 0.00268 0.00246
Cu1 0.00107 -0.00034 0.01027
Cu2 -0.00017 -0.00143 0.00219
Cu3 -0.00242 -0.00078 0.01391
Cu4 -0.00866 0.02976 0.03674
Te1 0.01280 0.00378 -0.10857

Te1 moved by 0.00274 0.00103 -0.01471
Na1 0.00012 -0.00298 -0.00287
Na2 -0.00019 0.00585 0.00760
Cl1 -0.00039 -0.00228 -0.00348
Cl2 -0.00047 0.00086 0.00141
Cl3 0.00114 0.00402 -0.00762
Cl4 0.00187 0.00033 0.00362
Cl5 -0.00006 0.00429 -0.00997
Cl6 -0.00062 0.00112 0.00098
Cl7 0.00060 0.02530 -0.03131
Cl8 0.00152 -0.00218 -0.00106
Cu1 0.00044 0.00015 -0.01026
Cu2 0.00002 -0.00019 -0.00141
Cu3 -0.00073 -0.00187 -0.01717
Cu4 0.00791 -0.02814 -0.04152
Te1 -0.01116 -0.00429 0.11305
```

### The stretched cell

Its vectors, as rows in Å, are:

```
 3.7186  -0.0047   0.0010
-0.2905   9.0505   0.0150
-1.8307  -0.6456   9.7927
```

It returned this stress in GPa, positive in tension:

```
 0.3512   0.0012  -0.0012
 0.0012   0.3568  -0.0089
-0.0012  -0.0089   0.3458
```

So its pressure is -0.3491 GPa from the relaxed cell's -0.0022, at a volume +1.20% from it. The largest force left on an atom is 4.3 meV/Å. Its displaced cells returned these forces in eV/Å, with the shifts in Å:

```
at rest
Na1 0.00000 -0.00077 -0.00071
Na2 -0.00004 -0.00075 -0.00044
Cl1 -0.00039 0.00097 0.00002
Cl2 -0.00057 0.00007 0.00128
Cl3 -0.00043 -0.00230 0.00364
Cl4 0.00157 -0.00057 0.00083
Cl5 0.00047 0.00263 -0.00153
Cl6 0.00003 0.00119 0.00081
Cl7 0.00023 0.00148 -0.00243
Cl8 0.00097 -0.00019 0.00012
Cu1 0.00074 -0.00032 -0.00093
Cu2 -0.00080 -0.00008 0.00007
Cu3 -0.00195 -0.00178 -0.00082
Cu4 -0.00012 0.00060 -0.00230
Te1 0.00029 -0.00019 0.00239

Na1 moved by 0.01500 -0.00002 0.00000
Na1 -0.03886 -0.00321 0.00322
Na2 -0.00023 -0.00079 -0.00041
Cl1 0.02667 0.00189 -0.00112
Cl2 0.01196 0.00201 0.00057
Cl3 -0.00053 -0.00231 0.00366
Cl4 0.00121 -0.00068 -0.00109
Cl5 0.00041 0.00259 -0.00150
Cl6 -0.00012 0.00109 0.00077
Cl7 0.00025 0.00145 -0.00238
Cl8 0.00097 -0.00014 0.00011
Cu1 0.00060 -0.00031 -0.00098
Cu2 -0.00089 -0.00023 0.00009
Cu3 -0.00166 -0.00175 -0.00094
Cu4 -0.00013 0.00059 -0.00228
Te1 0.00035 -0.00020 0.00228

Na1 moved by -0.01500 0.00002 0.00000
Na1 0.03889 0.00193 -0.00563
Na2 0.00014 -0.00070 -0.00048
Cl1 -0.02748 -0.00093 0.00237
Cl2 -0.01309 -0.00117 0.00171
Cl3 -0.00033 -0.00230 0.00361
Cl4 0.00192 -0.00044 0.00286
Cl5 0.00053 0.00267 -0.00157
Cl6 0.00017 0.00129 0.00085
Cl7 0.00022 0.00151 -0.00247
Cl8 0.00096 -0.00024 0.00012
Cu1 0.00089 -0.00031 -0.00088
Cu2 -0.00070 0.00008 0.00005
Cu3 -0.00224 -0.00182 -0.00072
Cu4 -0.00010 0.00061 -0.00232
Te1 0.00023 -0.00020 0.00249

Na1 moved by -0.00048 0.01499 0.00002
Na1 -0.00138 -0.03090 0.01843
Na2 -0.00007 0.00210 -0.00450
Cl1 0.00020 0.01272 -0.01278
Cl2 0.00068 0.01352 -0.00169
Cl3 -0.00032 -0.00322 0.00283
Cl4 0.00178 0.00133 0.00277
Cl5 0.00047 0.00210 -0.00057
Cl6 -0.00029 0.00039 -0.00054
Cl7 0.00026 0.00211 -0.00219
Cl8 0.00093 -0.00099 0.00095
Cu1 0.00065 0.00430 0.00021
Cu2 -0.00073 -0.00038 0.00182
Cu3 -0.00237 -0.00432 -0.00689
Cu4 -0.00013 0.00120 -0.00275
Te1 0.00033 0.00003 0.00488

Na1 moved by 0.00048 -0.01499 -0.00002
Na1 0.00133 0.02869 -0.02009
Na2 -0.00002 -0.00359 0.00364
Cl1 -0.00095 -0.01081 0.01324
Cl2 -0.00180 -0.01276 0.00395
Cl3 -0.00054 -0.00137 0.00444
Cl4 0.00136 -0.00239 -0.00103
Cl5 0.00047 0.00315 -0.00251
Cl6 0.00034 0.00200 0.00219
Cl7 0.00021 0.00086 -0.00268
Cl8 0.00100 0.00059 -0.00073
Cu1 0.00084 -0.00493 -0.00208
Cu2 -0.00086 0.00025 -0.00170
Cu3 -0.00152 0.00072 0.00525
Cu4 -0.00011 0.00000 -0.00185
Te1 0.00026 -0.00041 -0.00004

Na1 moved by -0.00275 -0.00097 0.01471
Na1 0.01182 0.02111 -0.04714
Na2 0.00003 -0.00403 0.00404
Cl1 -0.00748 -0.01453 0.01763
Cl2 -0.00360 -0.00526 0.00445
Cl3 -0.00041 -0.00120 0.00373
Cl4 0.00022 0.00256 0.01816
Cl5 0.00042 0.00321 -0.00260
Cl6 -0.00035 0.00086 0.00044
Cl7 0.00016 0.00038 -0.00381
Cl8 0.00073 0.00007 -0.00137
Cu1 0.00069 -0.00207 -0.00231
Cu2 -0.00007 0.00260 0.00176
Cu3 -0.00221 -0.00599 0.00369
Cu4 -0.00037 -0.00031 -0.00179
Te1 0.00042 0.00260 0.00512

Na1 moved by 0.00275 0.00097 -0.01471
Na1 -0.01155 -0.02194 0.04656
Na2 -0.00011 0.00248 -0.00489
Cl1 0.00617 0.01583 -0.01713
Cl2 0.00257 0.00550 -0.00185
Cl3 -0.00046 -0.00341 0.00355
Cl4 0.00306 -0.00384 -0.01788
Cl5 0.00051 0.00203 -0.00048
Cl6 0.00039 0.00153 0.00118
Cl7 0.00031 0.00257 -0.00104
Cl8 0.00120 -0.00046 0.00160
Cu1 0.00080 0.00142 0.00043
Cu2 -0.00152 -0.00277 -0.00162
Cu3 -0.00167 0.00247 -0.00533
Cu4 0.00013 0.00151 -0.00280
Te1 0.00016 -0.00293 -0.00028

Na2 moved by 0.01500 -0.00002 0.00000
Na1 -0.00018 -0.00081 -0.00066
Na2 -0.03913 -0.00365 0.00446
Cl1 0.02480 0.00305 -0.00272
Cl2 -0.00054 0.00010 0.00129
Cl3 -0.00009 -0.00255 0.00335
Cl4 0.00158 -0.00057 0.00081
Cl5 0.00057 0.00263 -0.00148
Cl6 -0.00001 0.00119 0.00080
Cl7 -0.00042 0.00119 -0.00260
Cl8 0.01539 0.00124 -0.00168
Cu1 0.00050 -0.00030 -0.00093
Cu2 -0.00086 -0.00007 0.00005
Cu3 -0.00180 -0.00174 -0.00088
Cu4 -0.00013 0.00059 -0.00234
Te1 0.00033 -0.00032 0.00253

Na2 moved by -0.01500 0.00002 0.00000
Na1 0.00019 -0.00073 -0.00074
Na2 0.03903 0.00181 -0.00487
Cl1 -0.02555 -0.00023 0.00160
Cl2 -0.00061 0.00005 0.00127
Cl3 -0.00078 -0.00203 0.00395
Cl4 0.00157 -0.00057 0.00085
Cl5 0.00037 0.00263 -0.00159
Cl6 0.00007 0.00119 0.00082
Cl7 0.00089 0.00173 -0.00227
Cl8 -0.01349 -0.00214 0.00260
Cu1 0.00099 -0.00034 -0.00094
Cu2 -0.00073 -0.00008 0.00009
Cu3 -0.00210 -0.00183 -0.00076
Cu4 -0.00010 0.00059 -0.00225
Te1 0.00025 -0.00007 0.00225

Na2 moved by -0.00048 0.01499 0.00002
Na1 -0.00003 0.00207 -0.00385
Na2 -0.00154 -0.03193 0.01728
Cl1 0.00031 0.01027 -0.01294
Cl2 -0.00051 -0.00086 0.00136
Cl3 -0.00070 -0.00073 0.00740
Cl4 0.00167 -0.00025 0.00125
Cl5 0.00056 0.00147 -0.00167
Cl6 0.00002 0.00149 0.00167
Cl7 0.00032 0.00225 0.00174
Cl8 0.00230 0.00535 -0.00596
Cu1 0.00068 0.00001 0.00131
Cu2 -0.00097 -0.00131 -0.00350
Cu3 -0.00220 -0.00132 0.00226
Cu4 -0.00017 0.00351 -0.00300
Te1 0.00027 0.00996 -0.00335

Na2 moved by 0.00048 -0.01499 -0.00002
Na1 0.00004 -0.00362 0.00242
Na2 0.00148 0.03041 -0.01804
Cl1 -0.00112 -0.00831 0.01264
Cl2 -0.00064 0.00101 0.00120
Cl3 -0.00014 -0.00419 -0.00039
Cl4 0.00147 -0.00087 0.00041
Cl5 0.00038 0.00377 -0.00141
Cl6 0.00003 0.00089 -0.00005
Cl7 0.00013 0.00105 -0.00635
Cl8 -0.00037 -0.00579 0.00645
Cu1 0.00081 -0.00065 -0.00319
Cu2 -0.00062 0.00114 0.00362
Cu3 -0.00169 -0.00224 -0.00386
Cu4 -0.00007 -0.00229 -0.00158
Te1 0.00031 -0.01033 0.00812

Na2 moved by -0.00275 -0.00097 0.01471
Na1 0.00007 -0.00493 0.00368
Na2 0.01183 0.01925 -0.04047
Cl1 -0.00697 -0.01116 0.01848
Cl2 -0.00066 0.00067 -0.00022
Cl3 -0.00076 -0.00218 0.00788
Cl4 0.00149 -0.00113 -0.00025
Cl5 0.00081 0.00345 -0.00207
Cl6 0.00005 0.00085 -0.00022
Cl7 0.00037 0.00277 0.00254
Cl8 -0.00434 -0.00683 0.01130
Cu1 0.00085 0.00036 0.00071
Cu2 -0.00073 0.00054 0.00482
Cu3 -0.00211 -0.00185 0.00059
Cu4 -0.00005 -0.00371 -0.00206
Te1 0.00015 0.00389 -0.00470

Na2 moved by 0.00275 0.00097 -0.01471
Na1 -0.00006 0.00343 -0.00512
Na2 -0.01209 -0.02092 0.03975
Cl1 0.00671 0.01374 -0.01895
Cl2 -0.00049 -0.00052 0.00278
Cl3 -0.00011 -0.00255 -0.00069
Cl4 0.00166 -0.00001 0.00191
Cl5 0.00013 0.00181 -0.00100
Cl6 0.00001 0.00154 0.00185
Cl7 0.00010 0.00028 -0.00736
Cl8 0.00592 0.00599 -0.01063
Cu1 0.00064 -0.00100 -0.00257
Cu2 -0.00087 -0.00071 -0.00469
Cu3 -0.00179 -0.00170 -0.00223
Cu4 -0.00019 0.00490 -0.00253
Te1 0.00044 -0.00429 0.00949

Cl1 moved by 0.01500 -0.00002 0.00000
Na1 0.02710 0.00116 -0.00308
Na2 0.02511 0.00032 -0.00199
Cl1 -0.05482 -0.00269 0.00359
Cl2 -0.00079 0.00000 0.00140
Cl3 0.00036 -0.00181 0.00355
Cl4 0.00171 -0.00059 0.00093
Cl5 0.00058 0.00262 -0.00147
Cl6 -0.00047 0.00101 0.00056
Cl7 0.00122 0.00155 -0.00217
Cl8 0.00083 -0.00018 0.00016
Cu1 0.00078 -0.00025 -0.00093
Cu2 -0.00083 -0.00012 0.00005
Cu3 -0.00170 -0.00173 -0.00092
Cu4 -0.00014 0.00061 -0.00227
Te1 0.00107 0.00009 0.00259

Cl1 moved by -0.01500 0.00002 0.00000
Na1 -0.02706 -0.00171 0.00047
Na2 -0.02523 -0.00271 0.00228
Cl1 0.05404 0.00451 -0.00359
Cl2 -0.00036 0.00012 0.00117
Cl3 -0.00122 -0.00283 0.00373
Cl4 0.00144 -0.00054 0.00073
Cl5 0.00036 0.00263 -0.00160
Cl6 0.00052 0.00139 0.00108
Cl7 -0.00075 0.00142 -0.00262
Cl8 0.00110 -0.00018 0.00005
Cu1 0.00071 -0.00038 -0.00093
Cu2 -0.00076 -0.00003 0.00009
Cu3 -0.00220 -0.00184 -0.00073
Cu4 -0.00010 0.00059 -0.00232
Te1 -0.00049 -0.00045 0.00219

Cl1 moved by -0.00048 0.01499 0.00002
Na1 0.00054 0.01102 -0.01525
Na2 0.00081 0.00853 -0.01191
Cl1 -0.00228 -0.03071 0.02812
Cl2 -0.00077 0.00393 -0.00130
Cl3 -0.00013 0.00377 0.00407
Cl4 0.00155 -0.00088 0.00010
Cl5 0.00052 0.00328 -0.00163
Cl6 0.00007 0.00185 0.00305
Cl7 0.00014 0.00349 -0.00237
Cl8 0.00088 0.00194 -0.00333
Cu1 0.00086 -0.00287 -0.00341
Cu2 -0.00089 0.00126 0.00090
Cu3 -0.00184 -0.00148 0.00050
Cu4 0.00002 -0.00078 -0.00239
Te1 0.00052 -0.00237 0.00485

Cl1 moved by 0.00048 -0.01499 -0.00002
Na1 -0.00057 -0.01251 0.01341
Na2 -0.00087 -0.01005 0.01140
Cl1 0.00151 0.03262 -0.02798
Cl2 -0.00038 -0.00373 0.00380
Cl3 -0.00075 -0.00848 0.00322
Cl4 0.00160 -0.00025 0.00157
Cl5 0.00042 0.00197 -0.00145
Cl6 -0.00001 0.00052 -0.00145
Cl7 0.00033 -0.00057 -0.00248
Cl8 0.00105 -0.00233 0.00357
Cu1 0.00063 0.00223 0.00155
Cu2 -0.00070 -0.00142 -0.00078
Cu3 -0.00206 -0.00208 -0.00210
Cu4 -0.00026 0.00197 -0.00220
Te1 0.00007 0.00209 -0.00009

Cl1 moved by -0.00275 -0.00097 0.01471
Na1 -0.00653 -0.01433 0.01654
Na2 -0.00717 -0.01461 0.01845
Cl1 0.01341 0.03142 -0.04891
Cl2 -0.00037 -0.00414 0.00344
Cl3 -0.00057 -0.00261 0.00245
Cl4 0.00143 -0.00121 0.00277
Cl5 0.00028 0.00259 -0.00052
Cl6 0.00013 0.00298 0.00450
Cl7 0.00011 0.00625 0.00231
Cl8 0.00127 -0.00352 0.00402
Cu1 0.00074 0.00021 0.00051
Cu2 -0.00110 -0.00068 -0.00326
Cu3 -0.00184 -0.00134 -0.00465
Cu4 -0.00007 0.00226 -0.00253
Te1 0.00028 -0.00329 0.00487

Cl1 moved by 0.00275 0.00097 -0.01471
Na1 0.00706 0.01343 -0.01840
Na2 0.00656 0.01247 -0.01882
Cl1 -0.01418 -0.02950 0.04881
Cl2 -0.00078 0.00433 -0.00090
Cl3 -0.00029 -0.00197 0.00482
Cl4 0.00171 0.00010 -0.00112
Cl5 0.00065 0.00265 -0.00256
Cl6 -0.00008 -0.00066 -0.00295
Cl7 0.00035 -0.00323 -0.00704
Cl8 0.00067 0.00308 -0.00375
Cu1 0.00074 -0.00084 -0.00239
Cu2 -0.00048 0.00053 0.00341
Cu3 -0.00205 -0.00223 0.00302
Cu4 -0.00017 -0.00106 -0.00207
Te1 0.00030 0.00289 -0.00006

Cl2 moved by 0.01500 -0.00002 0.00000
Na1 0.01252 0.00051 -0.00125
Na2 0.00000 -0.00069 -0.00052
Cl1 -0.00061 0.00077 0.00018
Cl2 -0.03110 -0.00535 0.00199
Cl3 0.00478 -0.00219 0.00352
Cl4 0.00591 0.00280 0.00365
Cl5 0.00614 0.00354 -0.00593
Cl6 -0.00077 0.00073 0.00055
Cl7 -0.00067 0.00162 -0.00241
Cl8 0.00086 -0.00019 0.00022
Cu1 -0.00053 -0.00121 -0.00070
Cu2 -0.00043 -0.00020 0.00021
Cu3 0.00291 -0.00045 0.00022
Cu4 0.00024 0.00061 -0.00220
Te1 0.00077 -0.00032 0.00248

Cl2 moved by -0.01500 0.00002 0.00000
Na1 -0.01253 -0.00275 0.00012
Na2 -0.00008 -0.00082 -0.00036
Cl1 -0.00018 0.00118 -0.00014
Cl2 0.02995 0.00653 0.00029
Cl3 -0.00565 -0.00240 0.00379
Cl4 -0.00270 -0.00402 -0.00209
Cl5 -0.00525 0.00176 0.00268
Cl6 0.00083 0.00161 0.00107
Cl7 0.00114 0.00134 -0.00248
Cl8 0.00108 -0.00019 0.00001
Cu1 0.00203 0.00029 -0.00117
Cu2 -0.00117 0.00005 -0.00008
Cu3 -0.00680 -0.00310 -0.00156
Cu4 -0.00048 0.00059 -0.00239
Te1 -0.00018 -0.00007 0.00230

Cl2 moved by -0.00048 0.01499 0.00002
Na1 0.00119 0.01208 -0.00487
Na2 -0.00002 -0.00167 0.00011
Cl1 -0.00044 0.00477 -0.00402
Cl2 -0.00551 -0.09682 -0.01619
Cl3 -0.00029 0.00747 0.01491
Cl4 0.00374 0.01076 0.01288
Cl5 0.00122 0.00344 -0.00957
Cl6 -0.00011 0.00946 -0.00101
Cl7 0.00039 -0.00023 -0.00474
Cl8 0.00100 0.00041 0.00071
Cu1 -0.00078 0.04290 0.00642
Cu2 -0.00069 -0.00221 0.00050
Cu3 0.00004 0.00942 0.00428
Cu4 -0.00015 -0.00030 -0.00126
Te1 0.00041 0.00050 0.00185

Cl2 moved by 0.00048 -0.01499 -0.00002
Na1 -0.00121 -0.01419 0.00371
Na2 -0.00006 0.00020 -0.00098
Cl1 -0.00035 -0.00291 0.00413
Cl2 0.00462 0.09311 0.01735
Cl3 -0.00058 -0.01186 -0.00746
Cl4 -0.00069 -0.01203 -0.01143
Cl5 -0.00024 0.00177 0.00653
Cl6 0.00015 -0.00683 0.00251
Cl7 0.00007 0.00325 -0.00031
Cl8 0.00092 -0.00081 -0.00048
Cu1 0.00215 -0.03925 -0.00707
Cu2 -0.00089 0.00210 -0.00035
Cu3 -0.00397 -0.01296 -0.00587
Cu4 -0.00010 0.00148 -0.00332
Te1 0.00018 -0.00109 0.00303

Cl2 moved by -0.00275 -0.00097 0.01471
Na1 -0.00302 -0.00476 0.00254
Na2 -0.00004 -0.00061 -0.00194
Cl1 -0.00024 -0.00177 0.00228
Cl2 0.00629 -0.00848 -0.07582
Cl3 -0.00101 0.00293 0.01211
Cl4 0.00465 0.01093 0.00362
Cl5 -0.00442 -0.00857 0.01826
Cl6 0.00030 -0.00032 0.00353
Cl7 0.00069 0.00219 -0.00552
Cl8 0.00107 -0.00052 0.00175
Cu1 0.00066 0.00516 -0.00034
Cu2 -0.00110 -0.00051 -0.00095
Cu3 -0.00402 0.00247 0.04365
Cu4 0.00007 0.00178 -0.00425
Te1 0.00014 0.00008 0.00109

Cl2 moved by 0.00275 0.00097 -0.01471
Na1 0.00291 0.00313 -0.00402
Na2 -0.00005 -0.00088 0.00109
Cl1 -0.00054 0.00367 -0.00223
Cl2 -0.00735 0.00959 0.08329
Cl3 0.00010 -0.00747 -0.00485
Cl4 -0.00161 -0.01222 -0.00193
Cl5 0.00567 0.01413 -0.02180
Cl6 -0.00024 0.00265 -0.00187
Cl7 -0.00023 0.00079 0.00050
Cl8 0.00086 0.00013 -0.00152
Cu1 0.00085 -0.00576 -0.00166
Cu2 -0.00049 0.00039 0.00106
Cu3 -0.00003 -0.00697 -0.04952
Cu4 -0.00030 -0.00059 -0.00032
Te1 0.00045 -0.00058 0.00379

Cl3 moved by 0.01500 -0.00002 0.00000
Na1 -0.00009 -0.00067 -0.00069
Na2 0.00030 -0.00104 -0.00073
Cl1 0.00039 0.00132 0.00004
Cl2 0.00464 0.00032 0.00165
Cl3 -0.04672 -0.00257 0.00466
Cl4 0.00169 -0.00026 0.00083
Cl5 0.00028 0.00241 -0.00171
Cl6 0.00656 0.00068 0.00077
Cl7 -0.00183 0.00131 -0.00201
Cl8 0.00100 0.00000 0.00094
Cu1 0.02831 -0.00033 -0.00210
Cu2 -0.00114 -0.00018 -0.00020
Cu3 -0.00128 -0.00150 -0.00101
Cu4 0.00170 0.00046 -0.00229
Te1 0.00621 0.00003 0.00184

Cl3 moved by -0.01500 0.00002 0.00000
Na1 0.00010 -0.00089 -0.00072
Na2 -0.00038 -0.00050 -0.00016
Cl1 -0.00118 0.00066 -0.00001
Cl2 -0.00578 -0.00028 0.00080
Cl3 0.04586 -0.00151 0.00555
Cl4 0.00145 -0.00087 0.00084
Cl5 0.00069 0.00285 -0.00136
Cl6 -0.00649 0.00169 0.00084
Cl7 0.00230 0.00169 -0.00290
Cl8 0.00094 -0.00037 -0.00065
Cu1 -0.02682 -0.00072 -0.00247
Cu2 -0.00047 0.00005 0.00026
Cu3 -0.00263 -0.00212 -0.00063
Cu4 -0.00193 0.00075 -0.00230
Te1 -0.00563 -0.00046 0.00292

Cl3 moved by -0.00048 0.01499 0.00002
Na1 0.00000 -0.00173 0.00037
Na2 -0.00032 0.00114 -0.00004
Cl1 0.00011 0.00717 0.00019
Cl2 -0.00063 0.00974 0.00723
Cl3 0.00044 -0.05612 0.00836
Cl4 0.00192 0.00035 -0.00038
Cl5 0.00085 0.00218 -0.00191
Cl6 -0.00050 0.00573 -0.00712
Cl7 -0.00061 0.01144 -0.01781
Cl8 0.00091 0.00003 0.00282
Cu1 0.00022 -0.00085 0.01007
Cu2 -0.00052 -0.00174 0.00061
Cu3 -0.00208 0.00130 0.00170
Cu4 -0.00021 0.00056 -0.00424
Te1 0.00043 0.02078 0.00015

Cl3 moved by 0.00048 -0.01499 -0.00002
Na1 0.00001 0.00014 -0.00177
Na2 0.00022 -0.00233 -0.00058
Cl1 -0.00088 -0.00509 -0.00015
Cl2 -0.00053 -0.00961 -0.00468
Cl3 -0.00132 0.05257 -0.00266
Cl4 0.00122 -0.00148 0.00205
Cl5 0.00009 0.00309 -0.00118
Cl6 0.00055 -0.00338 0.00881
Cl7 0.00109 -0.00857 0.01322
Cl8 0.00102 -0.00045 -0.00260
Cu1 0.00133 0.00034 -0.01185
Cu2 -0.00107 0.00161 -0.00048
Cu3 -0.00182 -0.00493 -0.00341
Cu4 -0.00002 0.00068 -0.00032
Te1 0.00012 -0.02260 0.00561

Cl3 moved by -0.00275 -0.00097 0.01471
Na1 0.00004 -0.00151 -0.00075
Na2 -0.00038 0.00308 0.00417
Cl1 -0.00066 0.00090 -0.00117
Cl2 -0.00164 0.01028 0.01004
Cl3 0.00718 0.00737 -0.05340
Cl4 0.00133 -0.00039 0.00206
Cl5 -0.00058 0.00144 0.00103
Cl6 -0.00102 -0.00428 0.01214
Cl7 0.00130 -0.00998 0.00530
Cl8 0.00124 -0.00153 0.00213
Cu1 -0.00300 -0.00085 0.01394
Cu2 -0.00099 0.00046 -0.00191
Cu3 -0.00140 -0.00164 -0.00543
Cu4 -0.00019 -0.00022 0.00081
Te1 -0.00123 -0.00311 0.01105

Cl3 moved by 0.00275 0.00097 -0.01471
Na1 -0.00003 -0.00003 -0.00068
Na2 0.00030 -0.00439 -0.00488
Cl1 -0.00013 0.00098 0.00121
Cl2 0.00052 -0.01026 -0.00741
Cl3 -0.00906 -0.01086 0.06093
Cl4 0.00184 -0.00070 -0.00040
Cl5 0.00151 0.00378 -0.00406
Cl6 0.00113 0.00677 -0.01065
Cl7 -0.00082 0.01281 -0.01018
Cl8 0.00068 0.00115 -0.00187
Cu1 0.00545 0.00004 -0.01692
Cu2 -0.00061 -0.00058 0.00199
Cu3 -0.00250 -0.00193 0.00372
Cu4 -0.00006 0.00134 -0.00532
Te1 0.00180 0.00187 -0.00548

Cl4 moved by 0.01500 -0.00002 0.00000
Na1 -0.00034 -0.00058 -0.00226
Na2 -0.00004 -0.00065 -0.00052
Cl1 -0.00026 0.00095 -0.00009
Cl2 0.00370 0.00251 0.00547
Cl3 -0.00031 -0.00193 0.00342
Cl4 -0.03353 -0.02826 0.00984
Cl5 -0.00117 0.00089 -0.00092
Cl6 0.00435 0.00218 0.00078
Cl7 0.00351 0.00334 -0.00854
Cl8 -0.00011 0.00123 0.00126
Cu1 0.00123 -0.00046 -0.00050
Cu2 0.00018 -0.00280 -0.00144
Cu3 0.02219 0.02452 -0.00638
Cu4 -0.00013 0.00018 -0.00231
Te1 0.00075 -0.00111 0.00219

Cl4 moved by -0.01500 0.00002 0.00000
Na1 0.00037 -0.00098 0.00072
Na2 -0.00004 -0.00085 -0.00036
Cl1 -0.00053 0.00100 0.00014
Cl2 -0.00491 -0.00216 -0.00281
Cl3 -0.00055 -0.00265 0.00386
Cl4 0.03577 0.02506 -0.00770
Cl5 0.00222 0.00445 -0.00220
Cl6 -0.00435 0.00013 0.00085
Cl7 -0.00310 -0.00024 0.00350
Cl8 0.00208 -0.00157 -0.00101
Cu1 0.00024 -0.00020 -0.00138
Cu2 -0.00181 0.00270 0.00159
Cu3 -0.02510 -0.02638 0.00443
Cu4 -0.00011 0.00101 -0.00226
Te1 -0.00017 0.00067 0.00261

Cl4 moved by -0.00048 0.01499 0.00002
Na1 -0.00010 0.00108 0.00270
Na2 -0.00004 -0.00043 -0.00098
Cl1 -0.00042 0.00067 -0.00067
Cl2 0.00274 0.01151 0.01457
Cl3 -0.00015 -0.00140 0.00394
Cl4 -0.02490 -0.09422 0.00034
Cl5 -0.00564 0.01335 -0.00477
Cl6 -0.00089 0.01764 -0.00700
Cl7 0.00211 0.00324 -0.01279
Cl8 0.00229 0.00764 0.00829
Cu1 0.00061 -0.00299 0.00079
Cu2 -0.00032 0.01595 0.00036
Cu3 0.02457 0.03011 -0.00502
Cu4 -0.00030 -0.00119 -0.00140
Te1 0.00046 -0.00096 0.00166

Cl4 moved by 0.00048 -0.01499 -0.00002
Na1 0.00012 -0.00260 -0.00418
Na2 -0.00004 -0.00106 0.00012
Cl1 -0.00036 0.00129 0.00070
Cl2 -0.00384 -0.01133 -0.01156
Cl3 -0.00075 -0.00321 0.00338
Cl4 0.02642 0.09356 0.00200
Cl5 0.00671 -0.00749 0.00148
Cl6 0.00081 -0.01561 0.00894
Cl7 -0.00167 -0.00034 0.00769
Cl8 -0.00041 -0.00811 -0.00826
Cu1 0.00091 0.00237 -0.00269
Cu2 -0.00127 -0.01881 -0.00058
Cu3 -0.02681 -0.03151 0.00292
Cu4 0.00006 0.00238 -0.00307
Te1 0.00013 0.00049 0.00311

Cl4 moved by -0.00275 -0.00097 0.01471
Na1 -0.00193 0.00094 0.01781
Na2 -0.00006 -0.00037 -0.00145
Cl1 -0.00032 0.00027 0.00202
Cl2 0.00124 0.01096 0.00375
Cl3 -0.00048 -0.00361 0.00480
Cl4 0.01817 0.00955 -0.05165
Cl5 0.00176 -0.00045 -0.00294
Cl6 -0.00070 -0.00312 0.00126
Cl7 -0.00401 -0.00896 0.01506
Cl8 0.00178 0.00318 0.00346
Cu1 0.00095 -0.00173 -0.00225
Cu2 -0.00177 0.00277 0.00081
Cu3 -0.01420 -0.01360 0.01110
Cu4 -0.00002 -0.00029 -0.00224
Te1 -0.00040 0.00444 0.00046

Cl4 moved by 0.00275 0.00097 -0.01471
Na1 0.00181 -0.00230 -0.01786
Na2 -0.00002 -0.00113 0.00056
Cl1 -0.00046 0.00166 -0.00194
Cl2 -0.00239 -0.01072 -0.00120
Cl3 -0.00039 -0.00097 0.00245
Cl4 -0.01524 -0.01161 0.05207
Cl5 -0.00077 0.00567 -0.00009
Cl6 0.00072 0.00548 0.00033
Cl7 0.00466 0.01221 -0.02032
Cl8 0.00015 -0.00359 -0.00318
Cu1 0.00053 0.00109 0.00038
Cu2 0.00017 -0.00272 -0.00061
Cu3 0.01045 0.01031 -0.01258
Cu4 -0.00021 0.00147 -0.00235
Te1 0.00101 -0.00488 0.00433

Cl5 moved by 0.01500 -0.00002 0.00000
Na1 -0.00005 -0.00078 -0.00079
Na2 0.00006 -0.00065 -0.00007
Cl1 -0.00028 0.00102 -0.00013
Cl2 0.00514 0.00095 -0.00262
Cl3 -0.00064 -0.00193 0.00258
Cl4 -0.00018 -0.00689 0.00140
Cl5 -0.04228 -0.02019 0.00489
Cl6 0.00237 0.00002 0.00061
Cl7 0.00562 0.00299 -0.00005
Cl8 -0.00046 0.00157 -0.00080
Cu1 0.00099 -0.00098 -0.00130
Cu2 -0.00148 0.00108 -0.00005
Cu3 0.02563 0.02360 -0.00421
Cu4 0.00097 0.00033 -0.00276
Te1 0.00460 -0.00015 0.00329

Cl5 moved by -0.01500 0.00002 0.00000
Na1 0.00006 -0.00077 -0.00066
Na2 -0.00014 -0.00084 -0.00081
Cl1 -0.00050 0.00092 0.00019
Cl2 -0.00625 -0.00088 0.00538
Cl3 -0.00023 -0.00268 0.00472
Cl4 0.00323 0.00563 0.00028
Cl5 0.04447 0.02817 -0.00880
Cl6 -0.00228 0.00242 0.00107
Cl7 -0.00511 -0.00017 -0.00499
Cl8 0.00238 -0.00206 0.00105
Cu1 0.00050 0.00033 -0.00061
Cu2 -0.00012 -0.00119 0.00021
Cu3 -0.03078 -0.02939 0.00306
Cu4 -0.00126 0.00081 -0.00161
Te1 -0.00395 -0.00031 0.00151

Cl5 moved by -0.00048 0.01499 0.00002
Na1 -0.00003 -0.00130 -0.00017
Na2 -0.00005 -0.00190 0.00032
Cl1 -0.00040 0.00163 0.00005
Cl2 0.00013 0.00096 -0.00986
Cl3 -0.00065 -0.00278 0.00243
Cl4 -0.00015 0.00972 -0.00190
Cl5 -0.02164 -0.07047 0.02064
Cl6 -0.00125 0.00730 0.00527
Cl7 0.00246 0.00937 0.01153
Cl8 0.00141 0.01115 -0.00539
Cu1 0.00118 0.00030 -0.00136
Cu2 -0.00179 -0.00240 -0.00090
Cu3 0.01925 0.03247 -0.00512
Cu4 0.00163 0.00189 -0.01544
Te1 -0.00010 0.00406 -0.00011

Cl5 moved by 0.00048 -0.01499 -0.00002
Na1 0.00004 -0.00025 -0.00127
Na2 -0.00004 0.00040 -0.00118
Cl1 -0.00039 0.00033 0.00000
Cl2 -0.00128 -0.00072 0.01249
Cl3 -0.00022 -0.00183 0.00487
Cl4 0.00327 -0.01140 0.00366
Cl5 0.02408 0.07751 -0.02388
Cl6 0.00124 -0.00477 -0.00344
Cl7 -0.00203 -0.00651 -0.01664
Cl8 0.00053 -0.01126 0.00542
Cu1 0.00031 -0.00093 -0.00053
Cu2 0.00020 0.00228 0.00102
Cu3 -0.02457 -0.03763 0.00401
Cu4 -0.00183 -0.00073 0.01046
Te1 0.00069 -0.00449 0.00500

Cl5 moved by -0.00275 -0.00097 0.01471
Na1 0.00006 0.00022 -0.00172
Na2 -0.00001 -0.00081 -0.00109
Cl1 -0.00035 0.00083 0.00108
Cl2 -0.00604 -0.00836 0.02169
Cl3 -0.00055 -0.00270 0.00638
Cl4 0.00257 -0.00315 -0.00063
Cl5 0.01692 0.03349 -0.09480
Cl6 -0.00177 0.00374 0.00127
Cl7 0.00162 0.00514 0.00259
Cl8 0.00071 -0.00673 0.00287
Cu1 0.00056 -0.00118 -0.00166
Cu2 0.00001 -0.00025 0.00153
Cu3 -0.01128 -0.00996 0.00904
Cu4 -0.00377 -0.01095 0.04143
Te1 0.00133 0.00067 0.01202

Cl5 moved by 0.00275 0.00097 -0.01471
Na1 -0.00005 -0.00174 0.00029
Na2 -0.00008 -0.00069 0.00022
Cl1 -0.00044 0.00110 -0.00103
Cl2 0.00465 0.00823 -0.01864
Cl3 -0.00031 -0.00188 0.00086
Cl4 0.00048 0.00199 0.00223
Cl5 -0.01569 -0.02957 0.09555
Cl6 0.00179 -0.00132 0.00034
Cl7 -0.00114 -0.00218 -0.00748
Cl8 0.00122 0.00647 -0.00269
Cu1 0.00092 0.00054 -0.00017
Cu2 -0.00160 0.00013 -0.00138
Cu3 0.00722 0.00622 -0.01059
Cu4 0.00377 0.01386 -0.04994
Te1 -0.00074 -0.00115 -0.00755

Cl6 moved by 0.01500 -0.00002 0.00000
Na1 -0.00015 -0.00110 -0.00114
Na2 -0.00008 -0.00075 -0.00045
Cl1 -0.00088 0.00099 0.00004
Cl2 -0.00138 -0.00008 0.00142
Cl3 0.00609 -0.00262 0.00380
Cl4 0.00591 -0.00134 0.00087
Cl5 0.00281 0.00143 -0.00304
Cl6 -0.08449 0.00288 0.00104
Cl7 0.00020 0.00180 -0.00286
Cl8 0.00676 -0.00138 -0.00187
Cu1 0.00148 0.00036 -0.00102
Cu2 0.06571 0.00170 0.00332
Cu3 -0.00274 -0.00226 -0.00042
Cu4 0.00003 0.00096 -0.00206
Te1 0.00072 -0.00060 0.00236

Cl6 moved by -0.01500 0.00002 0.00000
Na1 0.00015 -0.00046 -0.00029
Na2 0.00000 -0.00074 -0.00047
Cl1 0.00010 0.00095 0.00001
Cl2 0.00022 0.00025 0.00118
Cl3 -0.00697 -0.00198 0.00357
Cl4 -0.00279 0.00014 0.00077
Cl5 -0.00185 0.00378 -0.00011
Cl6 0.08475 -0.00256 0.00521
Cl7 0.00026 0.00116 -0.00206
Cl8 -0.00482 0.00108 0.00199
Cu1 0.00002 -0.00089 -0.00103
Cu2 -0.06750 0.00007 -0.00742
Cu3 -0.00116 -0.00125 -0.00124
Cu4 -0.00027 0.00019 -0.00251
Te1 -0.00014 0.00023 0.00237

Cl6 moved by -0.00048 0.01499 0.00002
Na1 -0.00009 -0.00157 -0.00111
Na2 -0.00004 -0.00044 -0.00077
Cl1 -0.00057 0.00163 0.00191
Cl2 -0.00098 0.00810 0.00023
Cl3 -0.00113 0.00225 -0.00176
Cl4 0.00246 0.01626 -0.00231
Cl5 -0.00077 0.00861 0.00122
Cl6 0.00544 -0.06016 0.05168
Cl7 0.00014 0.00210 -0.00277
Cl8 0.00098 -0.00055 -0.00079
Cu1 0.00192 0.02565 -0.02686
Cu2 -0.00434 0.00442 -0.01724
Cu3 -0.00320 -0.00538 -0.00081
Cu4 -0.00014 0.00054 -0.00311
Te1 0.00034 -0.00146 0.00248

Cl6 moved by 0.00048 -0.01499 -0.00002
Na1 0.00010 0.00004 -0.00031
Na2 -0.00004 -0.00104 -0.00011
Cl1 -0.00022 0.00031 -0.00183
Cl2 -0.00016 -0.00817 0.00236
Cl3 0.00029 -0.00684 0.00907
Cl4 0.00065 -0.01709 0.00387
Cl5 0.00178 -0.00346 -0.00439
Cl6 -0.00523 0.06453 -0.05222
Cl7 0.00033 0.00086 -0.00210
Cl8 0.00096 0.00013 0.00108
Cu1 -0.00050 -0.02789 0.02726
Cu2 0.00263 -0.00484 0.01727
Cu3 -0.00071 0.00181 -0.00081
Cu4 -0.00010 0.00063 -0.00149
Te1 0.00025 0.00103 0.00235

Cl6 moved by -0.00275 -0.00097 0.01471
Na1 0.00000 -0.00200 -0.00109
Na2 -0.00004 0.00006 -0.00139
Cl1 -0.00054 0.00316 0.00377
Cl2 -0.00066 -0.00214 0.00393
Cl3 -0.00169 -0.01044 0.01498
Cl4 0.00069 -0.00934 0.00097
Cl5 -0.00008 0.00672 -0.00075
Cl6 0.01263 0.05649 -0.08093
Cl7 0.00012 0.00157 -0.00288
Cl8 0.00033 -0.00134 0.01279
Cu1 0.00059 -0.02889 0.02176
Cu2 -0.00981 -0.01395 0.03030
Cu3 -0.00163 -0.00154 -0.00013
Cu4 -0.00010 0.00006 -0.00215
Te1 0.00021 0.00158 0.00082

Cl6 moved by 0.00275 0.00097 -0.01471
Na1 0.00002 0.00045 -0.00035
Na2 -0.00004 -0.00158 0.00053
Cl1 -0.00024 -0.00113 -0.00364
Cl2 -0.00049 0.00233 -0.00127
Cl3 0.00074 0.00570 -0.00743
Cl4 0.00250 0.00820 0.00072
Cl5 0.00106 -0.00147 -0.00234
Cl6 -0.01416 -0.05275 0.08212
Cl7 0.00035 0.00143 -0.00205
Cl8 0.00160 0.00093 -0.01290
Cu1 0.00102 0.02591 -0.02216
Cu2 0.00969 0.01481 -0.03126
Cu3 -0.00228 -0.00202 -0.00150
Cu4 -0.00014 0.00117 -0.00241
Te1 0.00037 -0.00199 0.00395

Cl7 moved by 0.01500 -0.00002 0.00000
Na1 0.00002 -0.00074 -0.00077
Na2 -0.00070 -0.00064 -0.00039
Cl1 0.00059 0.00090 0.00005
Cl2 -0.00148 0.00021 0.00160
Cl3 -0.00249 -0.00325 0.00431
Cl4 0.00490 0.00141 -0.00278
Cl5 0.00583 0.00508 0.00110
Cl6 -0.00001 0.00110 0.00068
Cl7 -0.01614 -0.00177 -0.00159
Cl8 0.00072 -0.00030 0.00014
Cu1 0.00093 -0.00027 -0.00109
Cu2 -0.00061 -0.00002 0.00003
Cu3 0.00044 -0.00205 -0.00191
Cu4 0.00250 0.00055 -0.00227
Te1 0.00550 -0.00022 0.00288

Cl7 moved by -0.01500 0.00002 0.00000
Na1 -0.00001 -0.00079 -0.00063
Na2 0.00061 -0.00078 -0.00044
Cl1 -0.00138 0.00102 -0.00006
Cl2 0.00033 -0.00005 0.00099
Cl3 0.00163 -0.00139 0.00300
Cl4 -0.00172 -0.00257 0.00452
Cl5 -0.00492 0.00026 -0.00404
Cl6 0.00005 0.00128 0.00095
Cl7 0.01661 0.00499 -0.00343
Cl8 0.00121 -0.00008 0.00010
Cu1 0.00056 -0.00037 -0.00079
Cu2 -0.00098 -0.00014 0.00010
Cu3 -0.00434 -0.00160 0.00004
Cu4 -0.00274 0.00066 -0.00232
Te1 -0.00492 -0.00045 0.00201

Cl7 moved by -0.00048 0.01499 0.00002
Na1 -0.00003 -0.00015 -0.00180
Na2 -0.00028 -0.00032 0.00072
Cl1 -0.00036 0.00301 0.00498
Cl2 -0.00041 -0.00165 0.00195
Cl3 -0.00053 0.00777 -0.00746
Cl4 0.00325 0.00127 -0.00934
Cl5 0.00191 0.01059 0.00300
Cl6 0.00034 0.00182 0.00099
Cl7 -0.00273 -0.09340 0.01317
Cl8 0.00115 0.00456 -0.00027
Cu1 0.00098 -0.00024 0.00110
Cu2 -0.00133 -0.00149 0.00050
Cu3 -0.00106 0.01315 0.01626
Cu4 0.00028 0.00831 -0.00369
Te1 -0.00119 0.04676 -0.02012

Cl7 moved by 0.00048 -0.01499 -0.00002
Na1 0.00004 -0.00141 0.00036
Na2 0.00022 -0.00151 -0.00181
Cl1 -0.00043 -0.00104 -0.00499
Cl2 -0.00074 0.00184 0.00073
Cl3 -0.00032 -0.01227 0.01453
Cl4 -0.00011 -0.00229 0.01102
Cl5 -0.00093 -0.00526 -0.00597
Cl6 -0.00029 0.00055 0.00065
Cl7 0.00323 0.09376 -0.01599
Cl8 0.00078 -0.00503 0.00053
Cu1 0.00051 -0.00038 -0.00296
Cu2 -0.00026 0.00138 -0.00041
Cu3 -0.00284 -0.01685 -0.01757
Cu4 -0.00050 -0.00681 -0.00096
Te1 0.00166 -0.04469 0.02283

Cl7 moved by -0.00275 -0.00097 0.01471
Na1 0.00004 -0.00055 -0.00203
Na2 -0.00006 0.00306 0.00461
Cl1 -0.00035 0.00088 0.00437
Cl2 -0.00038 -0.00197 -0.00189
Cl3 0.00037 -0.01790 0.01101
Cl4 -0.00521 -0.01153 0.01830
Cl5 0.00187 0.01564 0.00401
Cl6 -0.00038 0.00082 0.00034
Cl7 0.00453 0.02150 -0.08553
Cl8 0.00069 -0.00057 -0.00046
Cu1 0.00018 0.00156 -0.00371
Cu2 -0.00013 0.00015 0.00103
Cu3 -0.00080 0.00566 0.02025
Cu4 -0.00094 -0.00305 -0.00280
Te1 0.00057 -0.01370 0.03248

Cl7 moved by 0.00275 0.00097 -0.01471
Na1 -0.00004 -0.00094 0.00055
Na2 -0.00003 -0.00475 -0.00557
Cl1 -0.00042 0.00100 -0.00441
Cl2 -0.00076 0.00219 0.00462
Cl3 -0.00125 0.01351 -0.00383
Cl4 0.00810 0.01001 -0.01619
Cl5 -0.00084 -0.01023 -0.00724
Cl6 0.00043 0.00155 0.00130
Cl7 -0.00382 -0.02083 0.07872
Cl8 0.00124 0.00019 0.00066
Cu1 0.00132 -0.00223 0.00183
Cu2 -0.00146 -0.00023 -0.00086
Cu3 -0.00309 -0.00845 -0.01900
Cu4 0.00070 0.00419 -0.00169
Te1 -0.00008 0.01502 -0.02888

Cl8 moved by 0.01500 -0.00002 0.00000
Na1 0.00001 -0.00080 -0.00095
Na2 0.01441 0.00130 -0.00318
Cl1 -0.00053 0.00088 0.00030
Cl2 -0.00068 0.00011 0.00137
Cl3 -0.00041 -0.00236 0.00392
Cl4 0.00047 0.00072 0.00152
Cl5 -0.00094 0.00305 -0.00204
Cl6 0.00584 0.00138 0.00125
Cl7 -0.00001 0.00167 -0.00274
Cl8 -0.01963 -0.00205 -0.00210
Cu1 0.00167 -0.00014 -0.00103
Cu2 -0.00350 -0.00037 0.00432
Cu3 -0.00174 -0.00204 -0.00058
Cu4 -0.00024 -0.00065 -0.00245
Te1 0.00531 -0.00070 0.00240

Cl8 moved by -0.01500 0.00002 0.00000
Na1 0.00000 -0.00074 -0.00046
Na2 -0.01446 -0.00229 0.00163
Cl1 -0.00026 0.00106 -0.00026
Cl2 -0.00047 0.00004 0.00119
Cl3 -0.00047 -0.00225 0.00333
Cl4 0.00266 -0.00190 0.00011
Cl5 0.00190 0.00228 -0.00106
Cl6 -0.00575 0.00099 0.00034
Cl7 0.00048 0.00132 -0.00211
Cl8 0.02165 0.00083 0.00338
Cu1 -0.00015 -0.00049 -0.00084
Cu2 0.00177 0.00022 -0.00449
Cu3 -0.00216 -0.00153 -0.00106
Cu4 -0.00004 0.00213 -0.00205
Te1 -0.00470 0.00031 0.00235

Cl8 moved by -0.00048 0.01499 0.00002
Na1 0.00005 -0.00156 -0.00048
Na2 0.00119 0.00484 -0.00630
Cl1 -0.00038 0.00311 -0.00321
Cl2 -0.00057 0.00069 0.00099
Cl3 -0.00025 -0.00204 0.00233
Cl4 0.00302 0.00736 0.00510
Cl5 0.00233 0.01374 -0.00706
Cl6 -0.00140 0.00080 -0.00064
Cl7 0.00014 0.00628 -0.00251
Cl8 0.00000 -0.08636 -0.00425
Cu1 0.00056 -0.00020 -0.00030
Cu2 0.00057 -0.00025 0.00151
Cu3 -0.00319 -0.00439 -0.00084
Cu4 -0.00258 0.05063 0.01024
Te1 0.00052 0.00734 0.00542

Cl8 moved by 0.00048 -0.01499 -0.00002
Na1 -0.00004 0.00002 -0.00094
Na2 -0.00127 -0.00630 0.00519
Cl1 -0.00040 -0.00116 0.00323
Cl2 -0.00058 -0.00054 0.00157
Cl3 -0.00062 -0.00255 0.00497
Cl4 0.00014 -0.00842 -0.00335
Cl5 -0.00142 -0.00876 0.00417
Cl6 0.00144 0.00158 0.00219
Cl7 0.00034 -0.00329 -0.00236
Cl8 0.00179 0.09137 0.00584
Cu1 0.00093 -0.00044 -0.00156
Cu2 -0.00218 0.00004 -0.00166
Cu3 -0.00069 0.00082 -0.00077
Cu4 0.00251 -0.05439 -0.01577
Te1 0.00008 -0.00799 -0.00074

Cl8 moved by -0.00275 -0.00097 0.01471
Na1 0.00000 0.00011 -0.00211
Na2 -0.00473 -0.00741 0.01034
Cl1 -0.00032 -0.00251 0.00383
Cl2 -0.00045 0.00061 0.00297
Cl3 0.00036 0.00035 0.00596
Cl4 0.00281 0.00689 0.00450
Cl5 -0.00030 -0.00355 0.00118
Cl6 -0.00289 0.00015 0.01341
Cl7 0.00031 0.00075 -0.00294
Cl8 0.00171 0.00031 -0.08846
Cu1 -0.00029 0.00022 -0.00335
Cu2 0.00637 0.00025 0.04912
Cu3 -0.00184 -0.00132 0.00047
Cu4 -0.00032 0.00151 0.00098
Te1 -0.00041 0.00362 0.00410

Cl8 moved by 0.00275 0.00097 -0.01471
Na1 0.00001 -0.00166 0.00069
Na2 0.00501 0.00633 -0.01163
Cl1 -0.00047 0.00452 -0.00384
Cl2 -0.00069 -0.00046 -0.00041
Cl3 -0.00118 -0.00501 0.00125
Cl4 0.00035 -0.00791 -0.00283
Cl5 0.00125 0.00874 -0.00426
Cl6 0.00288 0.00217 -0.01146
Cl7 0.00016 0.00222 -0.00191
Cl8 -0.00070 -0.00199 0.08432
Cu1 0.00173 -0.00084 0.00150
Cu2 -0.00735 0.00012 -0.04460
Cu3 -0.00205 -0.00224 -0.00208
Cu4 0.00006 -0.00006 -0.00539
Te1 0.00101 -0.00393 0.00064

Cu1 moved by 0.01500 -0.00002 0.00000
Na1 -0.00014 -0.00088 -0.00079
Na2 -0.00028 -0.00082 -0.00037
Cl1 -0.00036 0.00109 0.00003
Cl2 -0.00186 -0.00131 0.00089
Cl3 0.02713 -0.00173 0.00576
Cl4 0.00205 -0.00069 0.00113
Cl5 0.00072 0.00307 -0.00163
Cl6 0.00077 0.00218 0.00106
Cl7 0.00042 0.00170 -0.00294
Cl8 0.00188 -0.00035 -0.00076
Cu1 -0.02475 -0.00022 -0.00247
Cu2 -0.00275 -0.00004 0.00043
Cu3 -0.00274 -0.00235 -0.00078
Cu4 -0.00030 0.00076 -0.00218
Te1 0.00022 -0.00042 0.00263

Cu1 moved by -0.01500 0.00002 0.00000
Na1 0.00015 -0.00067 -0.00061
Na2 0.00020 -0.00067 -0.00048
Cl1 -0.00043 0.00086 0.00000
Cl2 0.00070 0.00180 0.00178
Cl3 -0.02801 -0.00239 0.00400
Cl4 0.00107 -0.00043 0.00053
Cl5 0.00023 0.00219 -0.00143
Cl6 -0.00070 -0.00020 0.00100
Cl7 0.00005 0.00121 -0.00187
Cl8 0.00007 -0.00004 0.00098
Cu1 0.02631 -0.00082 -0.00233
Cu2 0.00112 -0.00009 -0.00038
Cu3 -0.00116 -0.00125 -0.00091
Cu4 0.00006 0.00047 -0.00243
Te1 0.00036 0.00003 0.00215

Cu1 moved by -0.00048 0.01499 0.00002
Na1 0.00001 0.00387 -0.00219
Na2 -0.00001 -0.00042 0.00029
Cl1 -0.00034 -0.00160 0.00039
Cl2 -0.00117 0.03903 0.00878
Cl3 -0.00113 -0.00281 0.00304
Cl4 0.00141 -0.00324 -0.00081
Cl5 -0.00020 0.00321 -0.00249
Cl6 0.00068 0.02877 -0.02625
Cl7 0.00028 0.00154 -0.00047
Cl8 0.00111 -0.00005 0.00073
Cu1 0.00169 -0.06916 0.01670
Cu2 -0.00097 0.00321 -0.00430
Cu3 -0.00138 -0.00022 0.00659
Cu4 -0.00012 0.00015 -0.00250
Te1 0.00013 -0.00229 0.00248

Cu1 moved by 0.00048 -0.01499 -0.00002
Na1 0.00000 -0.00538 0.00076
Na2 -0.00007 -0.00108 -0.00116
Cl1 -0.00045 0.00351 -0.00037
Cl2 0.00015 -0.04316 -0.00756
Cl3 0.00025 -0.00165 0.00396
Cl4 0.00171 0.00212 0.00250
Cl5 0.00113 0.00204 -0.00057
Cl6 -0.00060 -0.02474 0.02573
Cl7 0.00019 0.00140 -0.00438
Cl8 0.00082 -0.00031 -0.00049
Cu1 -0.00036 0.07113 -0.01497
Cu2 -0.00060 -0.00336 0.00445
Cu3 -0.00249 -0.00331 -0.00820
Cu4 -0.00012 0.00099 -0.00211
Te1 0.00046 0.00180 0.00242

Cu1 moved by -0.00275 -0.00097 0.01471
Na1 -0.00002 0.00007 -0.00190
Na2 0.00001 0.00144 0.00129
Cl1 -0.00041 -0.00131 0.00128
Cl2 -0.00005 0.00440 0.00206
Cl3 -0.00580 0.00851 0.02024
Cl4 0.00192 0.00138 -0.00024
Cl5 0.00013 0.00208 -0.00230
Cl6 -0.00020 -0.02626 0.02195
Cl7 0.00006 0.00341 -0.00509
Cl8 0.00070 0.00045 -0.00218
Cu1 0.00589 0.01852 -0.05202
Cu2 -0.00029 -0.00244 0.00535
Cu3 -0.00196 0.00046 0.00091
Cu4 -0.00024 -0.00073 -0.00133
Te1 0.00026 -0.00997 0.01197

Cu1 moved by 0.00275 0.00097 -0.01471
Na1 0.00002 -0.00161 0.00048
Na2 -0.00010 -0.00296 -0.00217
Cl1 -0.00038 0.00327 -0.00124
Cl2 -0.00109 -0.00405 0.00069
Cl3 0.00396 -0.01292 -0.01184
Cl4 0.00124 -0.00246 0.00189
Cl5 0.00080 0.00314 -0.00079
Cl6 0.00022 0.03084 -0.02182
Cl7 0.00042 -0.00047 0.00028
Cl8 0.00124 -0.00083 0.00238
Cu1 -0.00339 -0.02176 0.05045
Cu2 -0.00131 0.00227 -0.00520
Cu3 -0.00194 -0.00407 -0.00258
Cu4 0.00000 0.00194 -0.00328
Te1 0.00031 0.00968 -0.00725

Cu2 moved by 0.01500 -0.00002 0.00000
Na1 -0.00009 -0.00071 0.00000
Na2 -0.00011 -0.00092 -0.00039
Cl1 -0.00043 0.00088 -0.00030
Cl2 -0.00021 0.00019 0.00108
Cl3 -0.00078 -0.00204 0.00341
Cl4 0.00253 -0.00026 0.00004
Cl5 -0.00020 0.00163 -0.00092
Cl6 0.06675 -0.00106 0.00537
Cl7 0.00042 0.00096 -0.00178
Cl8 -0.00158 0.00117 0.00695
Cu1 -0.00117 -0.00056 -0.00080
Cu2 -0.06295 0.00056 -0.01135
Cu3 -0.00214 -0.00099 -0.00123
Cu4 -0.00024 0.00071 -0.00244
Te1 0.00019 0.00043 0.00236

Cu2 moved by -0.01500 0.00002 0.00000
Na1 0.00010 -0.00083 -0.00144
Na2 0.00002 -0.00057 -0.00050
Cl1 -0.00036 0.00107 0.00036
Cl2 -0.00095 -0.00005 0.00155
Cl3 -0.00012 -0.00257 0.00389
Cl4 0.00054 -0.00124 0.00159
Cl5 0.00117 0.00365 -0.00217
Cl6 -0.06646 0.00168 0.00046
Cl7 0.00005 0.00202 -0.00314
Cl8 0.00370 -0.00138 -0.00623
Cu1 0.00271 -0.00005 -0.00109
Cu2 0.06096 0.00118 0.00682
Cu3 -0.00175 -0.00255 -0.00041
Cu4 0.00000 0.00048 -0.00211
Te1 0.00040 -0.00084 0.00241

Cu2 moved by -0.00048 0.01499 0.00002
Na1 -0.00015 -0.00110 0.00194
Na2 -0.00004 -0.00199 0.00014
Cl1 -0.00044 0.00234 -0.00050
Cl2 -0.00072 -0.00210 0.00069
Cl3 -0.00054 -0.00402 0.00407
Cl4 -0.00114 0.01805 0.00442
Cl5 0.00166 0.00039 -0.00171
Cl6 -0.00122 0.00596 -0.01332
Cl7 0.00028 0.00008 -0.00236
Cl8 0.00077 -0.00043 0.00008
Cu1 0.00084 0.00301 -0.00315
Cu2 0.00071 -0.03271 0.01097
Cu3 -0.00008 0.00847 -0.00374
Cu4 -0.00017 0.00245 0.00068
Te1 0.00023 0.00160 0.00178

Cu2 moved by 0.00048 -0.01499 -0.00002
Na1 0.00016 -0.00046 -0.00338
Na2 -0.00005 0.00046 -0.00099
Cl1 -0.00035 -0.00035 0.00056
Cl2 -0.00045 0.00223 0.00193
Cl3 -0.00033 -0.00065 0.00327
Cl4 0.00438 -0.01649 -0.00250
Cl5 -0.00064 0.00493 -0.00139
Cl6 0.00139 -0.00343 0.01509
Cl7 0.00017 0.00291 -0.00254
Cl8 0.00117 -0.00004 0.00036
Cu1 0.00065 -0.00357 0.00121
Cu2 -0.00252 0.02973 -0.01145
Cu3 -0.00387 -0.01211 0.00215
Cu4 -0.00006 -0.00116 -0.00528
Te1 0.00036 -0.00201 0.00297

Cu2 moved by -0.00275 -0.00097 0.01471
Na1 0.00005 0.00094 0.00076
Na2 -0.00006 -0.00416 0.00405
Cl1 -0.00040 0.00176 -0.00316
Cl2 -0.00049 0.00062 0.00045
Cl3 -0.00059 -0.00175 0.00173
Cl4 0.00010 -0.00146 0.00118
Cl5 0.00038 0.00199 -0.00028
Cl6 -0.00775 -0.01614 0.03248
Cl7 0.00016 0.00214 -0.00164
Cl8 0.00553 0.00086 0.04450
Cu1 0.00148 -0.00473 0.00419
Cu2 0.00271 0.01370 -0.08303
Cu3 -0.00127 -0.00114 -0.00204
Cu4 -0.00020 0.00851 -0.00333
Te1 0.00035 -0.00116 0.00415

Cu2 moved by 0.00275 0.00097 -0.01471
Na1 -0.00004 -0.00253 -0.00224
Na2 -0.00003 0.00263 -0.00490
Cl1 -0.00039 0.00024 0.00322
Cl2 -0.00066 -0.00046 0.00218
Cl3 -0.00028 -0.00293 0.00561
Cl4 0.00307 0.00015 0.00043
Cl5 0.00054 0.00322 -0.00282
Cl6 0.00633 0.01761 -0.02977
Cl7 0.00030 0.00088 -0.00332
Cl8 -0.00410 -0.00193 -0.04864
Cu1 -0.00001 0.00417 -0.00617
Cu2 -0.00230 -0.01219 0.08651
Cu3 -0.00262 -0.00248 0.00048
Cu4 -0.00004 -0.00713 -0.00120
Te1 0.00023 0.00074 0.00062

Cu3 moved by 0.01500 -0.00002 0.00000
Na1 0.00029 -0.00118 -0.00094
Na2 0.00011 -0.00098 -0.00060
Cl1 -0.00015 0.00108 0.00018
Cl2 0.00429 0.00224 0.00025
Cl3 0.00024 -0.00239 0.00431
Cl4 0.02472 0.02493 -0.00537
Cl5 0.02934 0.02661 -0.00443
Cl6 -0.00077 -0.00007 0.00092
Cl7 0.00264 0.00248 -0.00080
Cl8 0.00117 -0.00144 0.00019
Cu1 -0.00004 0.00018 -0.00106
Cu2 -0.00100 0.00180 0.00083
Cu3 -0.06156 -0.05539 0.00886
Cu4 -0.00067 0.00151 -0.00418
Te1 0.00140 0.00061 0.00183

Cu3 moved by -0.01500 0.00002 0.00000
Na1 -0.00029 -0.00035 -0.00046
Na2 -0.00019 -0.00048 -0.00029
Cl1 -0.00064 0.00085 -0.00015
Cl2 -0.00542 -0.00206 0.00222
Cl3 -0.00111 -0.00216 0.00295
Cl4 -0.02257 -0.02793 0.00740
Cl5 -0.02705 -0.01895 0.00087
Cl6 0.00081 0.00247 0.00072
Cl7 -0.00214 0.00059 -0.00415
Cl8 0.00076 0.00104 0.00006
Cu1 0.00154 -0.00089 -0.00081
Cu2 -0.00061 -0.00195 -0.00072
Cu3 0.05727 0.05128 -0.01022
Cu4 0.00045 -0.00029 -0.00042
Te1 -0.00080 -0.00119 0.00300

Cu3 moved by -0.00048 0.01499 0.00002
Na1 0.00003 -0.00327 -0.00517
Na2 0.00000 -0.00025 -0.00047
Cl1 -0.00034 0.00127 0.00048
Cl2 0.00063 0.01124 0.00722
Cl3 -0.00015 0.00085 0.00401
Cl4 0.02533 0.02915 -0.00406
Cl5 0.02695 0.03857 -0.00264
Cl6 -0.00047 -0.00239 0.00074
Cl7 -0.00007 0.01649 0.00552
Cl8 0.00070 -0.00276 0.00036
Cu1 0.00022 0.00117 0.00138
Cu2 0.00000 0.01024 0.00155
Cu3 -0.05335 -0.09874 -0.00077
Cu4 0.00024 0.00632 -0.01063
Te1 0.00030 -0.00790 0.00247

Cu3 moved by 0.00048 -0.01499 -0.00002
Na1 -0.00002 0.00175 0.00374
Na2 -0.00009 -0.00120 -0.00040
Cl1 -0.00044 0.00067 -0.00046
Cl2 -0.00174 -0.01108 -0.00457
Cl3 -0.00072 -0.00541 0.00324
Cl4 -0.02410 -0.03242 0.00616
Cl5 -0.02428 -0.03174 -0.00099
Cl6 0.00050 0.00475 0.00092
Cl7 0.00050 -0.01346 -0.01069
Cl8 0.00123 0.00239 -0.00013
Cu1 0.00128 -0.00188 -0.00326
Cu2 -0.00160 -0.01025 -0.00142
Cu3 0.04968 0.09565 -0.00067
Cu4 -0.00047 -0.00514 0.00612
Te1 0.00029 0.00735 0.00241

Cu3 moved by -0.00275 -0.00097 0.01471
Na1 -0.00017 -0.00651 0.00371
Na2 -0.00013 0.00226 0.00119
Cl1 -0.00053 0.00221 -0.00380
Cl2 -0.00062 0.00441 0.05030
Cl3 -0.00076 0.00005 -0.00097
Cl4 -0.00982 -0.01174 0.01287
Cl5 -0.00982 -0.00836 0.00785
Cl6 0.00060 0.00166 0.00159
Cl7 -0.00115 0.01652 0.01574
Cl8 0.00118 0.00019 0.00140
Cu1 0.00101 0.00671 0.00116
Cu2 -0.00122 -0.00393 -0.00170
Cu3 0.02166 0.01475 -0.10610
Cu4 -0.00057 -0.00016 0.00003
Te1 0.00036 -0.01806 0.01674

Cu3 moved by 0.00275 0.00097 -0.01471
Na1 0.00017 0.00495 -0.00513
Na2 0.00005 -0.00376 -0.00206
Cl1 -0.00025 -0.00026 0.00385
Cl2 -0.00040 -0.00323 -0.04348
Cl3 -0.00011 -0.00460 0.00821
Cl4 0.01277 0.01020 -0.01131
Cl5 0.01110 0.01386 -0.01093
Cl6 -0.00056 0.00069 0.00010
Cl7 0.00158 -0.01429 -0.02364
Cl8 0.00075 -0.00055 -0.00118
Cu1 0.00050 -0.00741 -0.00307
Cu2 -0.00038 0.00390 0.00182
Cu3 -0.02581 -0.01842 0.10337
Cu4 0.00035 0.00137 -0.00454
Te1 0.00024 0.01755 -0.01201

Cu4 moved by 0.01500 -0.00002 0.00000
Na1 -0.00001 -0.00078 -0.00097
Na2 -0.00006 -0.00081 -0.00036
Cl1 -0.00041 0.00112 0.00007
Cl2 -0.00021 0.00006 0.00153
Cl3 0.00138 -0.00231 0.00384
Cl4 0.00157 -0.00073 0.00092
Cl5 0.00165 0.00447 -0.00518
Cl6 0.00017 0.00118 0.00085
Cl7 0.00286 0.00184 -0.00270
Cl8 0.00089 -0.00304 -0.00029
Cu1 0.00057 -0.00032 -0.00108
Cu2 -0.00091 -0.00015 -0.00006
Cu3 -0.00251 -0.00145 -0.00139
Cu4 -0.05209 0.00203 0.00294
Te1 0.04714 -0.00113 0.00185

Cu4 moved by -0.01500 0.00002 0.00000
Na1 0.00002 -0.00076 -0.00045
Na2 -0.00003 -0.00070 -0.00050
Cl1 -0.00037 0.00084 -0.00003
Cl2 -0.00094 0.00008 0.00102
Cl3 -0.00225 -0.00223 0.00329
Cl4 0.00159 -0.00038 0.00075
Cl5 -0.00059 0.00094 0.00180
Cl6 -0.00013 0.00121 0.00076
Cl7 -0.00239 0.00091 -0.00209
Cl8 0.00109 0.00219 0.00049
Cu1 0.00092 -0.00031 -0.00078
Cu2 -0.00068 -0.00003 0.00017
Cu3 -0.00139 -0.00211 -0.00028
Cu4 0.05157 0.00168 -0.00430
Te1 -0.04643 -0.00133 0.00015

Cu4 moved by -0.00048 0.01499 0.00002
Na1 0.00000 -0.00015 -0.00158
Na2 -0.00004 0.00216 -0.00463
Cl1 -0.00038 -0.00042 0.00162
Cl2 -0.00058 -0.00082 0.00242
Cl3 -0.00063 -0.00238 0.00284
Cl4 0.00115 -0.00234 -0.00027
Cl5 0.00016 0.00382 -0.01381
Cl6 0.00040 0.00116 0.00030
Cl7 0.00011 0.00895 -0.00561
Cl8 -0.00043 0.05484 0.00463
Cu1 0.00089 -0.00074 -0.00228
Cu2 -0.00067 0.00171 0.00812
Cu3 -0.00100 0.00397 -0.00098
Cu4 0.00163 -0.09034 -0.02193
Te1 -0.00059 0.02058 0.03115

Cu4 moved by 0.00048 -0.01499 -0.00002
Na1 0.00001 -0.00136 0.00018
Na2 -0.00005 -0.00365 0.00376
Cl1 -0.00040 0.00234 -0.00158
Cl2 -0.00057 0.00097 0.00014
Cl3 -0.00023 -0.00226 0.00449
Cl4 0.00198 0.00124 0.00193
Cl5 0.00070 0.00133 0.01097
Cl6 -0.00036 0.00123 0.00130
Cl7 0.00037 -0.00614 0.00077
Cl8 0.00221 -0.05028 -0.00346
Cu1 0.00059 0.00009 0.00043
Cu2 -0.00091 -0.00189 -0.00810
Cu3 -0.00285 -0.00750 -0.00056
Cu4 -0.00185 0.08709 0.01712
Te1 0.00135 -0.02121 -0.02740

Cu4 moved by -0.00275 -0.00097 0.01471
Na1 0.00003 -0.00122 -0.00010
Na2 -0.00009 -0.00162 0.00001
Cl1 -0.00036 0.00092 -0.00033
Cl2 -0.00054 0.00114 -0.00070
Cl3 -0.00075 -0.00417 0.00654
Cl4 0.00157 0.00039 0.00099
Cl5 -0.00047 -0.01153 0.04657
Cl6 0.00018 0.00041 0.00092
Cl7 -0.00022 -0.00037 -0.00283
Cl8 0.00090 0.00951 0.00376
Cu1 0.00089 -0.00048 0.00017
Cu2 -0.00092 0.00272 -0.00135
Cu3 -0.00372 -0.01046 0.00072
Cu4 0.01252 -0.01087 -0.09315
Te1 -0.00901 0.02563 0.03880

Cu4 moved by 0.00275 0.00097 -0.01471
Na1 -0.00002 -0.00027 -0.00128
Na2 0.00000 0.00014 -0.00087
Cl1 -0.00042 0.00098 0.00036
Cl2 -0.00060 -0.00101 0.00328
Cl3 -0.00010 -0.00035 0.00066
Cl4 0.00154 -0.00155 0.00067
Cl5 0.00112 0.01494 -0.04581
Cl6 -0.00015 0.00197 0.00065
Cl7 0.00069 0.00347 -0.00207
Cl8 0.00105 -0.01013 -0.00385
Cu1 0.00059 -0.00015 -0.00204
Cu2 -0.00063 -0.00289 0.00146
Cu3 -0.00010 0.00697 -0.00231
Cu4 -0.01361 0.01542 0.08639
Te1 0.01064 -0.02755 -0.03527

Te1 moved by 0.01500 -0.00002 0.00000
Na1 0.00006 -0.00074 -0.00057
Na2 0.00000 -0.00078 -0.00059
Cl1 0.00039 0.00122 0.00017
Cl2 -0.00010 0.00019 0.00118
Cl3 0.00549 -0.00200 0.00322
Cl4 0.00203 -0.00038 0.00021
Cl5 0.00476 0.00240 0.00034
Cl6 0.00046 0.00124 0.00081
Cl7 0.00544 0.00027 -0.00124
Cl8 0.00597 0.00017 0.00037
Cu1 0.00067 -0.00046 -0.00094
Cu2 -0.00090 -0.00014 0.00012
Cu3 -0.00085 -0.00176 -0.00056
Cu4 0.04663 0.00219 -0.00210
Te1 -0.07004 -0.00143 -0.00043

Te1 moved by -0.01500 0.00002 0.00000
Na1 -0.00005 -0.00080 -0.00085
Na2 -0.00008 -0.00072 -0.00029
Cl1 -0.00117 0.00072 -0.00014
Cl2 -0.00105 -0.00007 0.00131
Cl3 -0.00635 -0.00264 0.00404
Cl4 0.00111 -0.00075 0.00146
Cl5 -0.00379 0.00293 -0.00333
Cl6 -0.00041 0.00112 0.00081
Cl7 -0.00498 0.00292 -0.00372
Cl8 -0.00404 -0.00057 -0.00009
Cu1 0.00081 -0.00013 -0.00088
Cu2 -0.00069 0.00000 0.00004
Cu3 -0.00306 -0.00186 -0.00116
Cu4 -0.04693 0.00116 0.00042
Te1 0.07067 -0.00133 0.00237

Te1 moved by -0.00048 0.01499 0.00002
Na1 0.00000 -0.00056 0.00208
Na2 -0.00016 0.00939 0.00440
Cl1 -0.00015 -0.00131 -0.00322
Cl2 -0.00071 0.00091 0.00175
Cl3 -0.00035 0.02019 0.00209
Cl4 0.00065 -0.00135 0.00538
Cl5 0.00043 0.00693 -0.00052
Cl6 -0.00041 -0.00010 0.00252
Cl7 0.00030 0.04608 -0.01294
Cl8 0.00030 0.00758 0.00440
Cu1 0.00053 -0.00236 -0.01112
Cu2 -0.00015 0.00179 -0.00068
Cu3 -0.00111 -0.00941 -0.01931
Cu4 -0.00158 0.02161 0.02679
Te1 0.00241 -0.09940 -0.00162

Te1 moved by 0.00048 -0.01499 -0.00002
Na1 0.00001 -0.00100 -0.00357
Na2 0.00007 -0.01086 -0.00522
Cl1 -0.00064 0.00311 0.00327
Cl2 -0.00044 -0.00065 0.00103
Cl3 -0.00051 -0.02317 0.00415
Cl4 0.00247 0.00019 -0.00370
Cl5 0.00054 -0.00164 -0.00288
Cl6 0.00045 0.00243 -0.00081
Cl7 0.00026 -0.04544 0.01021
Cl8 0.00162 -0.00769 -0.00410
Cu1 0.00097 0.00170 0.00923
Cu2 -0.00143 -0.00186 0.00076
Cu3 -0.00281 0.00573 0.01760
Cu4 0.00119 -0.02017 -0.03040
Te1 -0.00175 0.09931 0.00442

Te1 moved by -0.00275 -0.00097 0.01471
Na1 -0.00011 0.00160 0.00189
Na2 0.00009 -0.00700 -0.00816
Cl1 -0.00035 0.00347 0.00287
Cl2 -0.00056 -0.00055 -0.00012
Cl3 -0.00206 -0.00609 0.01134
Cl4 0.00132 -0.00127 -0.00135
Cl5 0.00053 -0.00015 0.00798
Cl6 -0.00005 0.00131 -0.00086
Cl7 -0.00027 -0.02316 0.02810
Cl8 0.00009 0.00222 0.00167
Cu1 0.00101 -0.00008 0.00942
Cu2 -0.00083 -0.00076 0.00184
Cu3 -0.00276 -0.00136 0.01459
Cu4 -0.00835 0.02843 0.03574
Te1 0.01230 0.00337 -0.10496

Te1 moved by 0.00275 0.00097 -0.01471
Na1 0.00012 -0.00317 -0.00338
Na2 -0.00018 0.00553 0.00730
Cl1 -0.00043 -0.00156 -0.00281
Cl2 -0.00058 0.00074 0.00265
Cl3 0.00122 0.00226 -0.00491
Cl4 0.00178 0.00011 0.00305
Cl5 0.00038 0.00530 -0.01077
Cl6 0.00008 0.00103 0.00248
Cl7 0.00088 0.02450 -0.03168
Cl8 0.00181 -0.00270 -0.00157
Cu1 0.00049 -0.00045 -0.01124
Cu2 -0.00074 0.00063 -0.00169
Cu3 -0.00110 -0.00231 -0.01621
Cu4 0.00710 -0.02606 -0.03919
Te1 -0.01084 -0.00385 0.10797
```

### The modes' shifts

Each relaxed mode's eigenvector was applied to the two cells' dynamical matrices, which gives its frequency in each to first order and keeps the modes paired. The bulk modulus from the two cells is 0.7165/0.02400 = 29.9 GPa. For the highest mode the slope is (293.31 − 286.76)/0.7165 = 9.14 cm⁻¹ per GPa, and its Grüneisen parameter, the modulus times the slope over the frequency, is 29.9 × 9.14/290.1 = 0.94. An error bar is half the difference between the slopes from squeezing and from stretching, so it holds both the noise and the curvature.

| cm⁻¹ | Symmetry | Squeezed | Stretched | Slope (cm⁻¹ per GPa) | Grüneisen parameter | Kinetic energy and motion |
| --- | --- | --- | --- | --- | --- | --- |
| 40.17 | A | 39.49 | 40.83 | -1.87 ± 0.04 | -1.39 | Cu 59%, Cl 31% |
| 44.06 | A | 43.63 | 44.59 | -1.35 ± 0.18 | -0.91 | Cu 60%, Cl 37% |
| 46.98 | A | 46.73 | 47.46 | -1.02 ± 0.35 | -0.65 | Cl 44%, Cu 30%, Na 15% |
| 49.85 | A | 49.83 | 49.87 | -0.06 ± 0.03 | -0.03 | Cl 39%, Cu 26%, Na 21% |
| 55.09 | A | 55.33 | 54.94 | 0.55 ± 0.12 | 0.30 | Cu 43%, Cl 35%, Te 20% |
| 61.19 | A | 61.84 | 60.72 | 1.56 ± 0.22 | 0.76 | Cl 45%, Cu 31%, Te 23% |
| 66.29 | A | 66.91 | 65.80 | 1.56 ± 0.13 | 0.70 | Cu 64%, Cl 28% |
| 70.73 | A | 71.38 | 70.16 | 1.70 ± 0.07 | 0.72 | Cu 48%, Cl 28%, Te 18% |
| 78.60 | A | 79.58 | 77.92 | 2.30 ± 0.38 | 0.88 | Cl 47%, Cu 38% |
| 80.49 | A | 82.00 | 79.18 | 3.94 ± 0.16 | 1.46 | Cl 55%, Cu 26%, Na 18% |
| 83.68 | A | 84.96 | 82.57 | 3.33 ± 0.14 | 1.19 | Cl 41%, Cu 25%, Na 17% |
| 89.41 | A | 90.18 | 88.80 | 1.92 ± 0.19 | 0.64 | Cl 54%, Cu 35% |
| 98.25 | A | 98.22 | 98.32 | -0.14 ± 0.07 | -0.04 | Cl 51%, Cu 24%, Na 21% |
| 101.47 | A | 102.93 | 100.09 | 3.96 ± 0.01 | 1.17 | Cl 72% |
| 109.69 | A | 111.27 | 108.26 | 4.19 ± 0.10 | 1.14 | Cl 46%, Cu 43% |
| 121.01 | A | 124.17 | 118.01 | 8.60 ± 0.01 | 2.12 | Cl 49%, Na 31%, Cu 17% |
| 126.02 | A | 129.10 | 123.17 | 8.27 ± 0.10 | 1.96 | Cl 51%, Na 27%, Cu 19% |
| 127.84 | A | 130.51 | 125.34 | 7.21 ± 0.05 | 1.68 | Cl 60%, Na 20%, Cu 17% |
| 131.57 | A | 133.09 | 130.10 | 4.17 ± 0.03 | 0.95 | Cl 66%, Cu 22% |
| 134.89 | A | 136.12 | 133.70 | 3.38 ± 0.02 | 0.75 | Cl 69%, Cu 20% |
| 145.78 | A | 149.05 | 142.58 | 9.03 ± 0.15 | 1.85 | Cl 50%, Cu 43% |
| 149.97 | A | 151.29 | 148.62 | 3.73 ± 0.13 | 0.74 | Cu 61%, Te 37% |
| 162.60 | A | 164.72 | 160.55 | 5.82 ± 0.08 | 1.07 | Cl 62%, Te 16%, Cu 15% |
| 168.00 | A | 170.84 | 165.23 | 7.84 ± 0.12 | 1.39 | Cl 50%, Cu 21% |
| 170.23 | A | 172.21 | 168.26 | 5.51 ± 0.13 | 0.97 | Cl 53%, Cu 27% |
| 173.03 | A | 175.40 | 170.59 | 6.72 ± 0.26 | 1.16 | Cl 76%, Cu 19%; stretches Cu–Cl |
| 184.67 | A | 187.67 | 181.75 | 8.27 ± 0.09 | 1.34 | Cl 78% |
| 185.76 | A | 189.14 | 182.35 | 9.48 ± 0.28 | 1.52 | Na 80%, Cl 19% |
| 197.24 | A | 199.77 | 194.82 | 6.91 ± 0.04 | 1.05 | Cl 79%; stretches Cu–Cl |
| 212.17 | A | 214.48 | 209.86 | 6.46 ± 0.16 | 0.91 | Cl 54%, Cu 32%; stretches Cu–Cl |
| 226.93 | A | 229.67 | 224.15 | 7.71 ± 0.24 | 1.01 | Cl 42%, Na 37%, Cu 21% |
| 228.48 | A | 232.59 | 224.35 | 11.50 ± 0.32 | 1.50 | Cl 54%, Na 40% |
| 235.38 | A | 237.84 | 232.97 | 6.80 ± 0.10 | 0.86 | Cl 70%, Cu 15%; stretches Cu–Cl |
| 241.57 | A | 243.07 | 239.66 | 4.77 ± 0.69 | 0.59 | Cl 68%, Cu 22%; stretches Cu–Cl |
| 246.99 | A | 250.27 | 243.70 | 9.17 ± 0.24 | 1.11 | Cl 59%, Cu 28%; stretches Cu–Cl |
| 251.97 | A | 254.97 | 248.93 | 8.42 ± 0.27 | 1.00 | Cl 75%, Cu 15%; stretches Cu–Cl |
| 252.17 | A | 254.76 | 249.49 | 7.36 ± 0.34 | 0.87 | Cl 72%, Cu 17%; stretches Cu–Cl |
| 256.75 | A | 260.09 | 253.40 | 9.34 ± 0.27 | 1.09 | Cl 68%, Na 25% |
| 263.73 | A | 266.70 | 260.68 | 8.40 ± 0.33 | 0.95 | Cl 69%; stretches Cu–Cl |
| 272.09 | A | 275.38 | 268.72 | 9.31 ± 0.35 | 1.02 | Cl 73%, Na 16%; stretches Cu–Cl |
| 280.88 | A | 282.76 | 278.94 | 5.33 ± 0.22 | 0.57 | Cl 75%, Cu 24%; stretches Cu–Cl |
| 290.09 | A | 293.31 | 286.76 | 9.14 ± 0.40 | 0.94 | Cl 82%, Cu 18%; stretches Cu–Cl |

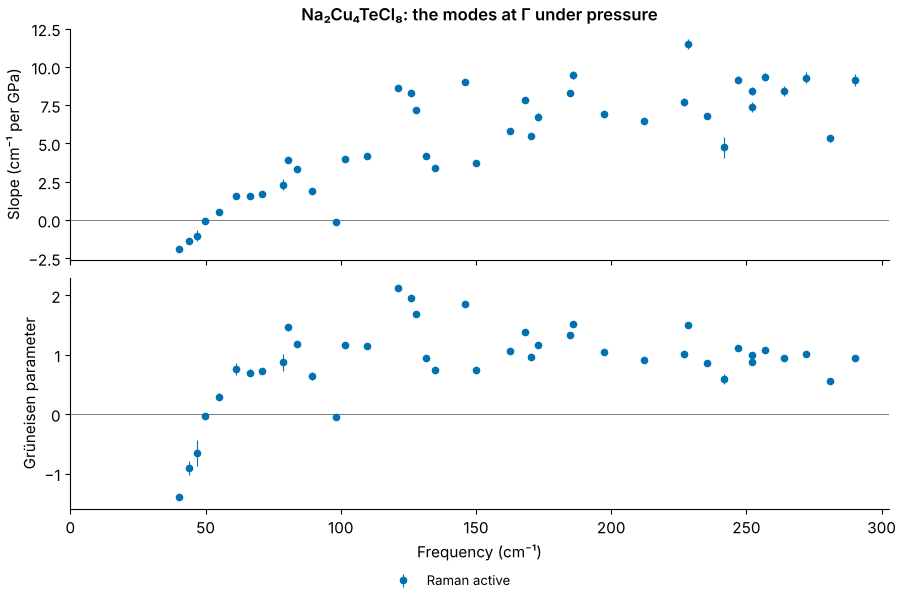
The slope with pressure (top) and the Grüneisen parameter (bottom) of each mode at Γ of polymorph S777 of Na2Cu4TeCl8. An error bar is half the difference between the slopes from squeezing and from stretching.

The error bars are numerical, and rounded up. They leave out the functional's own error, which is usually the larger, and all effects of temperature.

```
Our DFT code, r²SCAN+rVV10+U with spin, the stress and forces of a strained cell: 15 atoms (P1 at rest), 11×5×4 k-points, 500 eV, 18 s (median of 12 runs) on one NVIDIA GB200 GPU
Our DFT code, r²SCAN+rVV10+U with spin, the forces in the squeezed cell: 15 atoms (P1 at rest), 10×4×4 k-points, 500 eV, 14 s (median of 91 runs) on one NVIDIA GB200 GPU
Our DFT code, r²SCAN+rVV10+U with spin, the forces in the stretched cell: 15 atoms (P1 at rest), 10×4×4 k-points, 500 eV, 14 s (median of 91 runs) on one NVIDIA GB200 GPU
```

## Molecular dynamics of Na2Cu4TeCl8, polymorph S777

Classical molecular dynamics in a learned interatomic potential, by velocity Verlet with stochastic rescaling of the velocities and of the cell, which sample the constant-temperature, constant-pressure ensemble. It asks whether the structure survives heat, where it melts, and how its atoms move. The nuclei are classical, which overstates the heat capacity and the expansion of light or stiffly bound atoms near room temperature, and understates their motion. The potential has no explicit electrons or spins. The runs last tens of picoseconds in small boxes, so surviving them shows that nothing happens quickly, and says nothing of slow decomposition.

### The box

Relaxed again in the learned potential, the cell has 15 atoms, with a = 3.706, b = 9.074 and c = 9.946 Å, α = 93.3°, β = 100.4° and γ = 92.1°. Its volume is 21.870 Å³ per atom, 0.9% more than in r²SCAN+rVV10. This is the smallest cell with its shortest edges, and all directions below refer to it.

| Atom | Element | x | y | z |
| --- | --- | --- | --- | --- |
| 1 | Na | 0.9017 | 0.0803 | 0.8274 |
| 2 | Na | 0.0402 | 0.8467 | 0.1279 |
| 3 | Cl | 0.4692 | 0.9626 | 0.9760 |
| 4 | Cl | 0.3713 | 0.2875 | 0.7483 |
| 5 | Cl | 0.9725 | 0.5729 | 0.9566 |
| 6 | Cl | 0.8373 | 0.0328 | 0.5510 |
| 7 | Cl | 0.6675 | 0.3956 | 0.4815 |
| 8 | Cl | 0.3488 | 0.7140 | 0.6515 |
| 9 | Cl | 0.1099 | 0.1372 | 0.2801 |
| 10 | Cl | 0.6236 | 0.7231 | 0.2953 |
| 11 | Cu | 0.3899 | 0.5381 | 0.8059 |
| 12 | Cu | 0.7975 | 0.7618 | 0.5286 |
| 13 | Cu | 0.2415 | 0.2185 | 0.5158 |
| 14 | Cu | 0.6066 | 0.4701 | 0.2603 |
| 15 | Te | 0.0272 | 0.3447 | 0.1209 |

It was repeated 4×2×2 times, which gives 240 atoms and a box 14.6 Å wide at its narrowest. The time step was 3 fs, set by the lightest atom.

### Heating until it flows

Three independent runs began at 100 K and were heated at 20 K/ps at zero pressure, with the cell free to change size and shape. The first run's table has every element. Each row is a mean over 2 ps. An element's order is the projection of its 20 strongest Bragg amplitudes on those of the crystal at rest, Re Σ F(hkl) F₀(hkl)* / Σ |F₀(hkl)|². Vibration lowers it gently, and melting takes it to 0. Its move is the mean squared shift, in Å², of its atoms' mean positions since two rows before. The order counts as lost from where its mean over the atoms stays under 0.25, which sliding layers or turning groups can bring about too. The box flows from where every element's move stays over 1.5 Å².

| T (K) | Enthalpy (meV/atom) | V (Å³/atom) | Na order | Cl order | Cu order | Te order | Mean order | Na move | Cl move | Cu move | Te move |
| --- | --- | --- | --- | --- | --- | --- | --- | --- | --- | --- | --- |
| 120 | 0.0 | 22.064 | 0.98 | 0.97 | 0.97 | 0.99 | 0.97 | 0.00 | 0.00 | 0.00 | 0.00 |
| 160 | 10.9 | 22.221 | 0.97 | 0.96 | 0.96 | 0.99 | 0.96 | 0.00 | 0.00 | 0.00 | 0.00 |
| 199 | 20.1 | 22.284 | 0.96 | 0.95 | 0.95 | 0.99 | 0.95 | 0.00 | 0.00 | 0.00 | 0.00 |
| 239 | 33.4 | 22.258 | 0.95 | 0.94 | 0.92 | 0.99 | 0.94 | 0.01 | 0.00 | 0.01 | 0.00 |
| 279 | 45.5 | 22.243 | 0.92 | 0.92 | 0.91 | 0.98 | 0.92 | 0.01 | 0.00 | 0.01 | 0.00 |
| 319 | 56.5 | 22.303 | 0.92 | 0.91 | 0.89 | 0.98 | 0.91 | 0.02 | 0.00 | 0.02 | 0.00 |
| 358 | 63.2 | 22.352 | 0.91 | 0.89 | 0.88 | 0.98 | 0.90 | 0.02 | 0.00 | 0.02 | 0.00 |
| 398 | 79.2 | 22.537 | 0.87 | 0.89 | 0.85 | 0.97 | 0.88 | 0.04 | 0.00 | 0.03 | 0.00 |
| 438 | 93.4 | 22.757 | 0.86 | 0.87 | 0.82 | 0.97 | 0.86 | 0.02 | 0.01 | 0.04 | 0.01 |
| 478 | 100.8 | 22.839 | 0.81 | 0.84 | 0.78 | 0.96 | 0.83 | 0.05 | 0.01 | 0.10 | 0.01 |
| 518 | 120.7 | 23.051 | 0.83 | 0.81 | 0.71 | 0.95 | 0.80 | 0.08 | 0.03 | 0.23 | 0.01 |
| 557 | 129.3 | 23.040 | 0.77 | 0.77 | 0.68 | 0.94 | 0.76 | 0.15 | 0.08 | 0.25 | 0.01 |
| 597 | 144.2 | 22.905 | 0.77 | 0.76 | 0.66 | 0.90 | 0.75 | 0.17 | 0.04 | 0.36 | 0.06 |
| 637 | 162.2 | 23.558 | 0.70 | 0.68 | 0.50 | 0.85 | 0.64 | 0.32 | 0.11 | 0.99 | 0.21 |
| 677 | 184.7 | 24.270 | 0.51 | 0.56 | 0.33 | 0.77 | 0.50 | 0.63 | 0.25 | 2.02 | 0.32 |
| 716 | 208.2 | 25.620 | 0.19 | 0.24 | 0.05 | 0.51 | 0.20 | 4.76 | 1.44 | 4.90 | 2.43 |
| 756 | 214.1 | 26.195 | 0.08 | 0.03 | 0.01 | 0.36 | 0.05 | 7.25 | 3.57 | 7.79 | 3.27 |
| 796 | 235.1 | 27.015 | 0.02 | -0.03 | 0.02 | 0.16 | 0.00 | 7.58 | 4.10 | 9.01 | 2.61 |
| 836 | 243.3 | 27.481 | 0.03 | 0.00 | 0.00 | 0.14 | 0.01 | 9.48 | 5.82 | 9.93 | 3.37 |
| 876 | 251.8 | 28.150 | 0.04 | -0.02 | -0.01 | 0.04 | 0.00 | 12.23 | 6.52 | 10.01 | 4.01 |
| 915 | 275.2 | 29.342 | 0.00 | -0.02 | 0.00 | 0.00 | -0.01 | 17.30 | 6.81 | 12.49 | 6.86 |
| 955 | 287.7 | 29.562 | -0.02 | 0.02 | 0.00 | 0.02 | 0.01 | 16.83 | 8.21 | 12.54 | 6.43 |

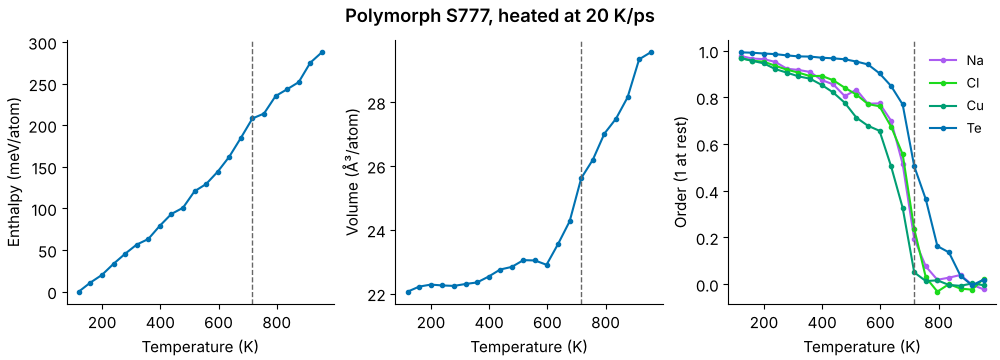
The enthalpy (from the first point), volume and each element's order as polymorph S777 is heated at 20 K/ps in the learned potential. The dashed line, at 716 K, is where the order's mean over the atoms falls under 0.25 for good.

Heated at 20 K/ps, the crystal lost its order at about 716 K, and all its atoms flowed from about 756 K. A perfect crystal with no surface superheats at this rate, so it would melt below where it flowed.

Another run, with the order's mean over the atoms, and the least move among the elements:

| T (K) | Enthalpy (meV/atom) | V (Å³/atom) | Mean order | Move |
| --- | --- | --- | --- | --- |
| 120 | 0.0 | 22.052 | 0.97 | 0.00 |
| 160 | 9.8 | 22.155 | 0.96 | 0.00 |
| 199 | 20.4 | 22.160 | 0.95 | 0.00 |
| 239 | 29.6 | 22.188 | 0.94 | 0.00 |
| 279 | 43.8 | 22.255 | 0.92 | 0.00 |
| 319 | 53.3 | 22.347 | 0.92 | 0.00 |
| 358 | 63.6 | 22.630 | 0.91 | 0.00 |
| 398 | 76.7 | 22.511 | 0.89 | 0.00 |
| 438 | 91.4 | 22.759 | 0.87 | 0.01 |
| 478 | 100.0 | 22.846 | 0.86 | 0.01 |
| 518 | 107.9 | 22.732 | 0.83 | 0.01 |
| 557 | 127.0 | 22.933 | 0.80 | 0.01 |
| 597 | 147.6 | 23.208 | 0.72 | 0.07 |
| 637 | 163.2 | 23.792 | 0.62 | 0.15 |
| 677 | 190.7 | 24.761 | 0.35 | 0.83 |
| 716 | 219.1 | 25.746 | 0.17 | 1.84 |
| 756 | 221.4 | 26.398 | 0.06 | 3.05 |
| 796 | 227.0 | 27.254 | 0.02 | 2.78 |
| 836 | 245.8 | 27.903 | 0.02 | 5.77 |
| 876 | 245.9 | 27.984 | 0.01 | 7.00 |
| 915 | 274.7 | 28.079 | 0.00 | 4.28 |
| 955 | 289.8 | 28.824 | 0.00 | 5.28 |

Another run, with the order's mean over the atoms, and the least move among the elements:

| T (K) | Enthalpy (meV/atom) | V (Å³/atom) | Mean order | Move |
| --- | --- | --- | --- | --- |
| 120 | 0.0 | 22.007 | 0.97 | 0.00 |
| 160 | 9.4 | 22.019 | 0.97 | 0.00 |
| 199 | 20.8 | 22.176 | 0.96 | 0.00 |
| 239 | 33.5 | 22.236 | 0.95 | 0.00 |
| 279 | 44.5 | 22.434 | 0.93 | 0.00 |
| 319 | 55.5 | 22.462 | 0.91 | 0.00 |
| 358 | 68.3 | 22.462 | 0.90 | 0.00 |
| 398 | 71.6 | 22.443 | 0.89 | 0.00 |
| 438 | 84.9 | 22.608 | 0.87 | 0.00 |
| 478 | 99.6 | 22.793 | 0.85 | 0.01 |
| 518 | 117.3 | 23.014 | 0.81 | 0.01 |
| 557 | 133.7 | 23.261 | 0.78 | 0.02 |
| 597 | 149.0 | 23.515 | 0.73 | 0.07 |
| 637 | 160.4 | 23.583 | 0.61 | 0.20 |
| 677 | 173.5 | 23.736 | 0.56 | 0.10 |
| 716 | 188.6 | 24.188 | 0.40 | 0.60 |
| 756 | 219.6 | 25.360 | 0.23 | 1.47 |
| 796 | 225.3 | 26.074 | 0.10 | 1.92 |
| 836 | 244.2 | 26.231 | 0.04 | 2.29 |
| 876 | 258.6 | 27.246 | 0.02 | 2.38 |
| 915 | 266.9 | 27.741 | 0.02 | 2.25 |
| 955 | 282.0 | 28.105 | 0.01 | 4.90 |
| 995 | 294.4 | 28.693 | 0.02 | 3.36 |
| 1035 | 306.7 | 29.790 | -0.01 | 6.22 |

Read in the same way, the runs give:

| Run | Order lost (K) | Flows (K) |
| --- | --- | --- |
| 1 | 716 | 756 |
| 2 | 716 | 716 |
| 3 | 756 | 796 |

Over 3 independent heating runs the order was lost at 730 ± 20 K. That error is the runs' scatter, and leaves out the potential's own. It is the standard error of the mean, or half the step between rows if that is larger.

The crystal was to be compared with its melt at 560 K, but by itself it had lost most of its order at 550 K, so those runs are set aside. So there is no melting point, and the heating gives only an upper bound on where this structure survives.

### Runs at fixed temperatures

Independent runs began from the crystal at rest. Each settled for 10 ps and was measured for 20 ps at zero pressure, and then ran for 20 ps in its mean cell with a weak thermostat, so that the vibrations are undisturbed. The temperatures were chosen from the runs above. The enthalpy is measured from the crystal at rest, and errors are from five blocks.

| T set (K) | T found (K) | Enthalpy (meV/atom) | V (Å³/atom) | a (Å) | b (Å) | c (Å) | α (°) | β (°) | γ (°) |
| --- | --- | --- | --- | --- | --- | --- | --- | --- | --- |
| 300 | 295 | 79.2 ± 0.9 | 22.320 ± 0.034 | 3.714 ± 0.008 | 9.135 ± 0.008 | 10.057 ± 0.021 | 92.79 ± 0.14 | 100.39 ± 0.08 | 92.12 ± 0.17 |
| 375 | 376 | 103.7 ± 1.1 | 22.540 ± 0.027 | 3.730 ± 0.008 | 9.209 ± 0.012 | 10.021 ± 0.020 | 92.65 ± 0.13 | 100.06 ± 0.28 | 92.07 ± 0.25 |
| 450 | 454 | 127.8 ± 1.6 | 22.723 ± 0.058 | 3.724 ± 0.011 | 9.174 ± 0.035 | 10.120 ± 0.026 | 92.53 ± 0.29 | 99.18 ± 0.45 | 89.40 ± 0.51 |
| 550 | 541 | 166.9 ± 1.6 | 23.671 ± 0.086 | 3.803 ± 0.013 | 9.265 ± 0.034 | 10.186 ± 0.042 | 92.07 ± 0.22 | 98.07 ± 0.28 | 89.67 ± 0.19 |
| 625 | 649 | 217.7 ± 3.2 | 26.316 ± 0.391 | 3.853 ± 0.013 | 9.939 ± 0.106 | 10.453 ± 0.024 | 90.44 ± 0.19 | 98.60 ± 0.16 | 93.91 ± 0.38 |

A run that is still changing shows a drift. These are successive tenths of each measured stretch, as the enthalpy in meV per atom and V in Å³ per atom.

| Tenth | 300 K | 375 K | 450 K | 550 K | 625 K |
| --- | --- | --- | --- | --- | --- |
| 1 | 78.9, 22.315 | 100.8, 22.451 | 128.2, 22.875 | 162.6, 23.699 | 204.8, 24.958 |
| 2 | 76.7, 22.323 | 102.9, 22.526 | 123.4, 22.880 | 164.5, 23.560 | 213.9, 25.134 |
| 3 | 78.7, 22.457 | 107.4, 22.534 | 125.3, 22.845 | 164.8, 23.851 | 214.6, 25.736 |
| 4 | 78.5, 22.346 | 107.6, 22.656 | 126.0, 22.799 | 166.1, 23.907 | 217.0, 25.762 |
| 5 | 75.6, 22.169 | 103.1, 22.623 | 134.8, 22.773 | 164.9, 23.668 | 220.0, 26.629 |
| 6 | 78.9, 22.220 | 103.4, 22.453 | 133.2, 22.673 | 163.4, 23.265 | 229.4, 27.189 |
| 7 | 79.2, 22.330 | 102.0, 22.448 | 125.8, 22.600 | 166.8, 23.524 | 225.4, 26.887 |
| 8 | 81.0, 22.375 | 106.3, 22.496 | 125.1, 22.545 | 174.1, 23.508 | 225.2, 26.995 |
| 9 | 83.7, 22.394 | 103.4, 22.670 | 127.7, 22.620 | 168.0, 23.784 | 216.1, 27.177 |
| 10 | 81.0, 22.268 | 100.0, 22.540 | 128.3, 22.625 | 174.1, 23.948 | 210.6, 26.694 |

Straight lines were put through the runs at 300, 375 and 450 K. They take the two coldest runs, and further ones for as long as the framework stands, no element diffuses and the relaxed frame stays within 3 meV per atom of the coldest's (below). A line's slope is Σ (T − T̄) y / Σ (T − T̄)², where T is the temperature found and Σ (T − T̄)² = 12642 K². With y = ln V, the volume's expansion is 1.426/12642 = 113 ± 19 × 10⁻⁶/K. The same for a, b and c gives 18 ± 22, 27 ± 43 and 39 ± 50 × 10⁻⁶/K. With y the enthalpy in meV, the heat capacity is 3861/12642 = 0.3054 meV/K per atom, or 3.54 ± 0.14 k. The errors are from the blocks' errors, or from the points' scatter about the line where that is larger. These are means over that range with classical nuclei, and a classical harmonic crystal has exactly 3 k.

### Whether it survives

The last frame of each run was relaxed at 0 K, cell and all. A crystal that only vibrated returns to its starting energy, one that gathered defects ends above it, and an end below it is a lower structure or distortion that this box can hold. The framework counts as standing if the order's mean over the atoms is over 0.2 and some element's is over 0.3.

| T (K) | Na order | Cl order | Cu order | Te order | Mean order | Relaxed energy (meV/atom) | Relaxed V (Å³/atom) | Atoms off their sites |
| --- | --- | --- | --- | --- | --- | --- | --- | --- |
| 300 | 0.94 | 0.92 | 0.90 | 0.98 | 0.92 | 0.0 | 21.871 | 0 |
| 375 | 0.91 | 0.89 | 0.85 | 0.97 | 0.89 | 0.7 | 21.884 | 2 Cu |
| 450 | 0.87 | 0.81 | 0.75 | 0.95 | 0.81 | 0.3 | 21.876 | 3 Cu |
| 550 | 0.05 | 0.16 | 0.02 | 0.33 | 0.12 | 25.9 | 23.401 | 31 Na, 110 Cl, 62 Cu, 15 Te |
| 625 | -0.01 | 0.01 | 0.00 | -0.02 | 0.00 | 29.8 | 24.008 | 31 Na, 123 Cl, 64 Cu, 16 Te |

The framework stood for 50 ps at 300, 375 and 450 K. It lost most or all of its order at 550 and 625 K, whether by melting, by groups that turn or slide, or by a change of structure. Relaxed at 0 K, the last frame from 300 K returned to the starting structure. That from 625 K ended 29.8 meV per atom above the starting structure, with 234 atoms more than 0.7 Å from any starting site of their element, and 375 and 550 K gave a higher state too. That from 450 K ended level with the starting structure, with 3 atoms more than 0.7 Å from any starting site of their element. No element's own diffusion was resolved while the framework stood.

Lost order needn't be melting: an element whose atoms stay, or that keeps a reflection well above chance (2/√atoms), is still ordered, as when groups turn or layers or chains slide. Its size is the Bragg amplitude per atom, at most 1, over three frames from the last fifth of the run, and only reflections over chance or 0.5 at rest are searched.

| T (K) | element | atoms | beyond 2 Å | beyond 6 Å | its strongest reflection | at rest | at the end | chance can give |
| --- | --- | --- | --- | --- | --- | --- | --- | --- |
| 550 | Na | 32 | 24 | 0 | 0 1 0 | 0.74 | 0.56 | 0.35 |
| 550 | Cl | 128 | 30 | 0 | 0 1 3 | 0.51 | 0.40 | 0.18 |
| 550 | Cu | 64 | 51 | 6 | 0 0 1 | 0.43 | 0.49 | 0.25 |
| 550 | Te | 16 | 2 | 0 | 0 1 0 | 1.00 | 0.86 | 0.50 |
| 625 | Na | 32 | 32 | 17 | 2 0 -1 | 1.00 | 0.31 | 0.35 |
| 625 | Cl | 128 | 115 | 44 | 1 1 -2 | 0.39 | 0.17 | 0.18 |
| 625 | Cu | 64 | 62 | 44 | 1 4 2 | 0.79 | 0.20 | 0.25 |
| 625 | Te | 16 | 16 | 5 | 1 4 1 | 1.00 | 0.40 | 0.50 |

### Thermal motion

The atoms' paths were followed over the last 40 ps of each run.

The mean squared displacement of Na, in Å²:

| Time (ps) | 300 K | 375 K | 450 K | 550 K | 625 K |
| --- | --- | --- | --- | --- | --- |
| 0.05 | 0.069 | 0.086 | 0.104 | 0.132 | 0.162 |
| 0.10 | 0.163 | 0.205 | 0.253 | 0.348 | 0.442 |
| 0.15 | 0.218 | 0.278 | 0.345 | 0.496 | 0.666 |
| 0.26 | 0.286 | 0.373 | 0.472 | 0.687 | 1.001 |
| 0.46 | 0.323 | 0.427 | 0.570 | 0.896 | 1.496 |
| 0.77 | 0.285 | 0.415 | 0.582 | 1.095 | 2.090 |
| 1.33 | 0.265 | 0.371 | 0.513 | 1.335 | 3.045 |
| 2.29 | 0.271 | 0.403 | 0.537 | 1.695 | 4.556 |
| 3.98 | 0.274 | 0.403 | 0.541 | 2.319 | 7.090 |
| 6.02 | 0.272 | 0.451 | 0.551 | 3.017 | 10.050 |
| 8.01 | 0.303 | 0.418 | 0.540 | 3.606 | 12.978 |
| 10.00 | 0.287 | 0.454 | 0.544 | 4.005 | 15.819 |
| 11.98 | 0.305 | 0.482 | 0.563 | 4.354 | 18.616 |
| 13.97 | 0.279 | 0.424 | 0.554 | 4.843 | 21.208 |
| 16.01 | 0.290 | 0.483 | 0.558 | 5.339 | 23.349 |

The mean squared displacement of Cl, in Å²:

| Time (ps) | 300 K | 375 K | 450 K | 550 K | 625 K |
| --- | --- | --- | --- | --- | --- |
| 0.05 | 0.043 | 0.053 | 0.066 | 0.082 | 0.101 |
| 0.10 | 0.096 | 0.120 | 0.151 | 0.200 | 0.253 |
| 0.15 | 0.125 | 0.158 | 0.202 | 0.292 | 0.396 |
| 0.26 | 0.151 | 0.194 | 0.248 | 0.407 | 0.623 |
| 0.46 | 0.160 | 0.202 | 0.265 | 0.518 | 0.947 |
| 0.77 | 0.134 | 0.181 | 0.246 | 0.597 | 1.299 |
| 1.33 | 0.128 | 0.165 | 0.230 | 0.667 | 1.818 |
| 2.29 | 0.130 | 0.181 | 0.246 | 0.774 | 2.650 |
| 3.98 | 0.134 | 0.178 | 0.253 | 0.942 | 4.074 |
| 6.02 | 0.130 | 0.183 | 0.262 | 1.099 | 5.833 |
| 8.01 | 0.138 | 0.181 | 0.270 | 1.208 | 7.602 |
| 10.00 | 0.139 | 0.180 | 0.273 | 1.279 | 9.347 |
| 11.98 | 0.135 | 0.194 | 0.272 | 1.366 | 10.936 |
| 13.97 | 0.139 | 0.172 | 0.273 | 1.532 | 12.359 |
| 16.01 | 0.129 | 0.190 | 0.283 | 1.717 | 13.753 |

The mean squared displacement of Cu, in Å²:

| Time (ps) | 300 K | 375 K | 450 K | 550 K | 625 K |
| --- | --- | --- | --- | --- | --- |
| 0.05 | 0.027 | 0.034 | 0.041 | 0.051 | 0.067 |
| 0.10 | 0.081 | 0.101 | 0.125 | 0.164 | 0.207 |
| 0.15 | 0.139 | 0.177 | 0.220 | 0.308 | 0.390 |
| 0.26 | 0.232 | 0.305 | 0.385 | 0.603 | 0.776 |
| 0.46 | 0.283 | 0.402 | 0.537 | 1.016 | 1.373 |
| 0.77 | 0.218 | 0.358 | 0.529 | 1.328 | 2.002 |
| 1.33 | 0.221 | 0.348 | 0.516 | 1.704 | 3.014 |
| 2.29 | 0.228 | 0.400 | 0.583 | 2.249 | 4.675 |
| 3.98 | 0.237 | 0.424 | 0.621 | 3.183 | 7.595 |
| 6.02 | 0.232 | 0.478 | 0.658 | 4.163 | 11.199 |
| 8.01 | 0.239 | 0.524 | 0.665 | 5.080 | 14.664 |
| 10.00 | 0.249 | 0.550 | 0.645 | 6.194 | 18.020 |
| 11.98 | 0.243 | 0.561 | 0.666 | 7.021 | 21.241 |
| 13.97 | 0.254 | 0.518 | 0.714 | 8.026 | 24.622 |
| 16.01 | 0.245 | 0.541 | 0.667 | 8.955 | 27.673 |

The mean squared displacement of Te, in Å²:

| Time (ps) | 300 K | 375 K | 450 K | 550 K | 625 K |
| --- | --- | --- | --- | --- | --- |
| 0.05 | 0.014 | 0.017 | 0.021 | 0.027 | 0.038 |
| 0.10 | 0.044 | 0.053 | 0.066 | 0.082 | 0.108 |
| 0.15 | 0.074 | 0.089 | 0.111 | 0.141 | 0.186 |
| 0.26 | 0.128 | 0.154 | 0.192 | 0.258 | 0.355 |
| 0.46 | 0.154 | 0.190 | 0.247 | 0.409 | 0.651 |
| 0.77 | 0.100 | 0.134 | 0.187 | 0.473 | 0.957 |
| 1.33 | 0.105 | 0.131 | 0.174 | 0.534 | 1.359 |
| 2.29 | 0.108 | 0.148 | 0.189 | 0.635 | 1.995 |
| 3.98 | 0.110 | 0.137 | 0.190 | 0.809 | 3.106 |
| 6.02 | 0.106 | 0.146 | 0.185 | 1.005 | 4.522 |
| 8.01 | 0.102 | 0.134 | 0.201 | 1.179 | 5.943 |
| 10.00 | 0.115 | 0.137 | 0.194 | 1.265 | 7.458 |
| 11.98 | 0.104 | 0.150 | 0.195 | 1.488 | 8.844 |
| 13.97 | 0.105 | 0.137 | 0.189 | 1.731 | 9.947 |
| 16.01 | 0.107 | 0.154 | 0.205 | 1.886 | 11.178 |

U is the variance of an atom's position along one direction, for the atoms that kept to one site, with their mean position over each picosecond within 1 Å of it, and B = 8π²U is the thermal factor that diffraction would measure. Their errors are from the scatter among copies of one site, and from how far the run was off its temperature, and are doubled, since the copies don't move independently. The counts and the furthest move compare an atom's mean position in the last picosecond with that in the first, so they leave out vibration and fast turning. D is a sixth of the slope of the mean squared displacement, between a tenth and four tenths of the run. It is resolved if it's over three times its error, from resampling the atoms, and ten atoms went beyond 2 Å, or if it's over twice its error and five went beyond 6 Å. The element then diffuses if two went beyond 6 Å, and otherwise D is an upper limit. Short of that, it changes place if any atom went beyond 2 Å, and strays if over a quarter of its atoms didn't keep to one site. Otherwise it vibrates, off its site if half its atoms ended over 0.5 Å from any. The box counts as shifted if a fifth of every element went beyond 2 Å, or lay off its sites once relaxed (half, if that changed the energy by over 1.5 meV per atom). U and B are then upper limits, and only an element that went half as far again as any other gets a D. A run that lost its order gets no D, which would not be this crystal's.

| T (K) | Element | Atoms | Kept one site | Median from a site (Å) | U (Å²) | B (Å²) | Over 2 Å | Over 6 Å | Furthest (Å) | D (cm²/s) | Verdict |
| --- | --- | --- | --- | --- | --- | --- | --- | --- | --- | --- | --- |
| 300 | Na | 32 | 32 | 0.09 | 0.0455 ± 0.0030 | 3.59 ± 0.24 | 0 | 0 | 0.3 | not resolved | vibrates |
| 300 | Cl | 128 | 128 | 0.05 | 0.0222 ± 0.0009 | 1.75 ± 0.07 | 0 | 0 | 0.2 | not resolved | vibrates |
| 300 | Cu | 64 | 61 | 0.07 | 0.0357 ± 0.0021 | 2.82 ± 0.17 | 0 | 0 | 0.5 | not resolved | vibrates |
| 300 | Te | 16 | 16 | 0.05 | 0.0180 ± 0.0009 | 1.42 ± 0.07 | 0 | 0 | 0.1 | not resolved | vibrates |
| 375 | Na | 32 | 26 | 0.13 | 0.0602 ± 0.0031 | 4.75 ± 0.25 | 0 | 0 | 0.9 | not resolved | vibrates |
| 375 | Cl | 128 | 128 | 0.08 | 0.0299 ± 0.0005 | 2.36 ± 0.04 | 0 | 0 | 0.5 | not resolved | vibrates |
| 375 | Cu | 64 | 51 | 0.10 | 0.0451 ± 0.0017 | 3.56 ± 0.13 | 1 | 0 | 2.4 | not resolved | changes place |
| 375 | Te | 16 | 16 | 0.08 | 0.0233 ± 0.0010 | 1.84 ± 0.08 | 0 | 0 | 0.2 | not resolved | vibrates |
| 450 | Na | 32 | 22 | 0.13 | 0.0732 ± 0.0031 | 5.78 ± 0.25 | 0 | 0 | 0.8 | not resolved | strays |
| 450 | Cl | 128 | 128 | 0.15 | 0.0453 ± 0.0020 | 3.58 ± 0.16 | 0 | 0 | 0.7 | not resolved | vibrates |
| 450 | Cu | 64 | 42 | 0.21 | 0.0550 ± 0.0039 | 4.35 ± 0.31 | 0 | 0 | 1.7 | not resolved | strays |
| 450 | Te | 16 | 16 | 0.18 | 0.0321 ± 0.0011 | 2.54 ± 0.09 | 0 | 0 | 0.3 | not resolved | vibrates |
| 550 | Na | 32 | 0 | 2.36 | none | none | 24 | 0 | 5.0 | not given | order lost |
| 550 | Cl | 128 | 2 | 1.25 | none | none | 30 | 0 | 3.8 | not given | order lost |
| 550 | Cu | 64 | 0 | 1.76 | none | none | 51 | 6 | 6.9 | not given | order lost |
| 550 | Te | 16 | 0 | 1.67 | none | none | 2 | 0 | 2.4 | not given | order lost |
| 625 | Na | 32 | 0 | 3.12 | none | none | 32 | 17 | 11.5 | not given | order lost |
| 625 | Cl | 128 | 0 | 1.74 | none | none | 115 | 44 | 12.4 | not given | order lost |
| 625 | Cu | 64 | 0 | 2.08 | none | none | 62 | 44 | 15.1 | not given | order lost |
| 625 | Te | 16 | 0 | 3.19 | none | none | 16 | 5 | 7.2 | not given | order lost |

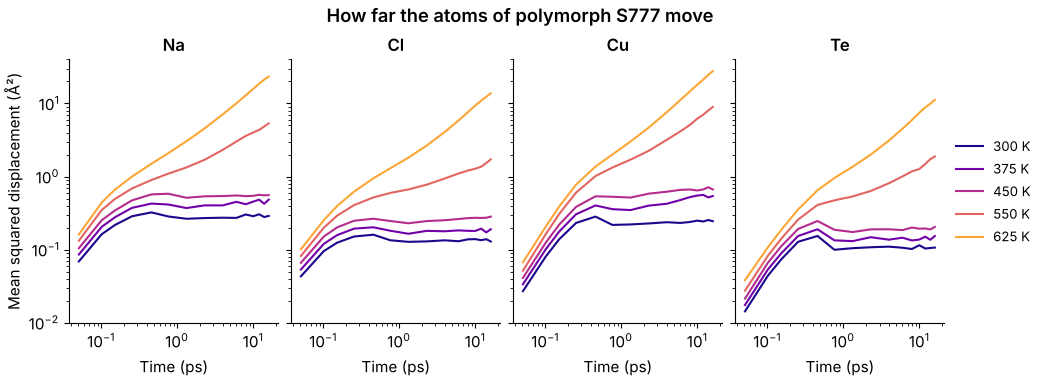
Each element's mean squared displacement against time in polymorph S777, with no defects put in. A level line is bounded motion, such as vibration or a group's turning, and one that keeps rising is hopping, diffusion or the sliding of layers or chains, or, in a run that lost its order, flow.

### Radial distributions

g(r) is the density of one element's atoms at a distance r from another's, over their mean density. It was gathered in the mean cell in steps of 0.05 Å, and is printed in steps of 0.1 Å from the first that isn't empty.

At 300 K:

| r (Å) | Na–Na | Na–Cl | Na–Cu | Na–Te | Cl–Cl | Cl–Cu | Cl–Te | Cu–Cu | Cu–Te | Te–Te |
| --- | --- | --- | --- | --- | --- | --- | --- | --- | --- | --- |
| 2.05 | 0 | 0 | 0 | 0 | 0 | 0.05 | 0 | 0 | 0 | 0 |
| 2.15 | 0 | 0 | 0 | 0 | 0 | 1.84 | 0 | 0 | 0 | 0 |
| 2.25 | 0 | 0 | 0 | 0 | 0 | 7.36 | 0 | 0 | 0.02 | 0 |
| 2.35 | 0 | 0.04 | 0 | 0 | 0 | 6.70 | 0.23 | 0 | 0.62 | 0 |
| 2.45 | 0 | 0.99 | 0 | 0 | 0 | 3.14 | 2.00 | 0 | 5.93 | 0 |
| 2.55 | 0 | 3.44 | 0 | 0 | 0 | 1.38 | 3.00 | 0 | 8.39 | 0 |
| 2.65 | 0 | 5.52 | 0 | 0 | 0 | 0.95 | 2.41 | 0.01 | 4.22 | 0 |
| 2.75 | 0 | 5.22 | 0 | 0 | 0 | 0.73 | 1.47 | 0.03 | 1.12 | 0 |
| 2.85 | 0 | 3.69 | 0.01 | 0 | 0 | 0.54 | 0.54 | 0.02 | 0.14 | 0 |
| 2.95 | 0 | 2.14 | 0 | 0 | 0.02 | 0.40 | 0.13 | 0.09 | 0.02 | 0 |
| 3.05 | 0 | 1.31 | 0.01 | 0.04 | 0.16 | 0.28 | 0.03 | 0.15 | 0 | 0 |
| 3.15 | 0.03 | 0.74 | 0.01 | 0.05 | 0.58 | 0.24 | 0.01 | 0.31 | 0.01 | 0 |
| 3.25 | 0.10 | 0.44 | 0.03 | 0.26 | 1.07 | 0.26 | 0 | 0.49 | 0 | 0.32 |
| 3.35 | 0.56 | 0.30 | 0.05 | 0.38 | 1.48 | 0.40 | 0 | 0.84 | 0 | 0.61 |
| 3.45 | 1.66 | 0.20 | 0.11 | 1.04 | 2.01 | 0.59 | 0 | 1.46 | 0.02 | 3.26 |
| 3.55 | 4.06 | 0.19 | 0.31 | 1.08 | 2.92 | 0.77 | 0.06 | 2.06 | 0.03 | 6.73 |
| 3.65 | 6.38 | 0.18 | 0.56 | 1.49 | 3.49 | 0.76 | 0.20 | 2.81 | 0.08 | 7.26 |
| 3.75 | 6.30 | 0.19 | 1.13 | 1.31 | 3.45 | 0.70 | 0.58 | 3.32 | 0.33 | 8.52 |
| 3.85 | 5.26 | 0.24 | 1.53 | 1.18 | 2.94 | 0.55 | 1.46 | 3.57 | 0.61 | 7.38 |
| 3.95 | 2.69 | 0.29 | 1.73 | 0.74 | 2.23 | 0.52 | 2.26 | 2.99 | 1.23 | 3.10 |
| 4.05 | 1.17 | 0.36 | 1.76 | 0.68 | 1.57 | 0.60 | 3.08 | 2.31 | 2.13 | 1.21 |
| 4.15 | 0.38 | 0.46 | 1.73 | 0.82 | 1.10 | 0.86 | 3.20 | 1.58 | 2.65 | 0.28 |
| 4.25 | 0.08 | 0.55 | 1.73 | 1.17 | 0.70 | 1.18 | 3.07 | 1.08 | 2.03 | 0.04 |
| 4.35 | 0.03 | 0.78 | 1.73 | 1.78 | 0.45 | 1.37 | 2.36 | 0.91 | 1.17 | 0 |
| 4.45 | 0 | 0.98 | 1.76 | 2.43 | 0.38 | 1.38 | 1.85 | 0.74 | 0.63 | 0 |
| 4.55 | 0.01 | 1.19 | 1.68 | 2.42 | 0.44 | 1.29 | 1.47 | 0.78 | 0.34 | 0 |
| 4.65 | 0.01 | 1.29 | 1.63 | 2.09 | 0.43 | 1.10 | 1.21 | 0.86 | 0.11 | 0 |
| 4.75 | 0.02 | 1.31 | 1.29 | 1.66 | 0.41 | 0.93 | 0.79 | 0.83 | 0.07 | 0 |
| 4.85 | 0.07 | 1.12 | 1.16 | 1.40 | 0.40 | 0.87 | 0.41 | 0.89 | 0.04 | 0 |
| 4.95 | 0.38 | 1.03 | 0.93 | 1.36 | 0.40 | 0.82 | 0.14 | 0.91 | 0.06 | 0 |
| 5.05 | 1.16 | 0.79 | 0.90 | 1.26 | 0.50 | 0.84 | 0.05 | 1.03 | 0.10 | 0 |
| 5.15 | 1.97 | 0.60 | 0.82 | 1.51 | 0.65 | 0.96 | 0.05 | 1.07 | 0.19 | 0 |
| 5.25 | 2.32 | 0.45 | 0.77 | 1.30 | 0.78 | 1.13 | 0.18 | 1.14 | 0.41 | 0 |
| 5.35 | 1.86 | 0.43 | 0.68 | 1.47 | 0.78 | 1.25 | 0.28 | 1.18 | 0.93 | 0 |
| 5.45 | 1.11 | 0.49 | 0.69 | 1.63 | 0.82 | 1.39 | 0.32 | 1.10 | 1.36 | 0 |
| 5.55 | 0.50 | 0.73 | 0.71 | 1.87 | 0.83 | 1.43 | 0.43 | 0.96 | 1.88 | 0 |
| 5.65 | 0.18 | 1.19 | 0.81 | 2.18 | 0.85 | 1.34 | 0.37 | 0.81 | 2.15 | 0 |
| 5.75 | 0.03 | 1.80 | 0.84 | 2.38 | 0.91 | 1.21 | 0.40 | 0.73 | 1.79 | 0 |
| 5.85 | 0 | 2.11 | 0.94 | 2.62 | 0.90 | 1.10 | 0.60 | 0.64 | 1.66 | 0 |
| 5.95 | 0 | 2.21 | 0.95 | 2.47 | 0.93 | 1.08 | 0.83 | 0.54 | 1.18 | 0 |

At 375 K:

| r (Å) | Na–Na | Na–Cl | Na–Cu | Na–Te | Cl–Cl | Cl–Cu | Cl–Te | Cu–Cu | Cu–Te | Te–Te |
| --- | --- | --- | --- | --- | --- | --- | --- | --- | --- | --- |
| 2.05 | 0 | 0 | 0 | 0 | 0 | 0.11 | 0 | 0 | 0 | 0 |
| 2.15 | 0 | 0 | 0 | 0 | 0 | 2.28 | 0 | 0 | 0 | 0 |
| 2.25 | 0 | 0 | 0 | 0 | 0 | 7.00 | 0.02 | 0 | 0 | 0 |
| 2.35 | 0 | 0.07 | 0 | 0 | 0 | 6.25 | 0.35 | 0 | 0.98 | 0 |
| 2.45 | 0 | 0.99 | 0 | 0 | 0 | 3.25 | 1.93 | 0.01 | 5.27 | 0 |
| 2.55 | 0 | 3.38 | 0 | 0 | 0 | 1.56 | 3.01 | 0.01 | 8.00 | 0 |
| 2.65 | 0 | 5.33 | 0 | 0 | 0 | 0.89 | 2.46 | 0.02 | 4.51 | 0 |
| 2.75 | 0 | 5.13 | 0.01 | 0 | 0 | 0.70 | 1.34 | 0.09 | 1.29 | 0 |
| 2.85 | 0 | 3.50 | 0.01 | 0 | 0 | 0.56 | 0.58 | 0.06 | 0.37 | 0 |
| 2.95 | 0 | 2.21 | 0.01 | 0 | 0.04 | 0.46 | 0.16 | 0.14 | 0.11 | 0 |
| 3.05 | 0.02 | 1.31 | 0.01 | 0.07 | 0.20 | 0.32 | 0.04 | 0.24 | 0.06 | 0.07 |
| 3.15 | 0.02 | 0.83 | 0.04 | 0.14 | 0.58 | 0.31 | 0.02 | 0.34 | 0 | 0 |
| 3.25 | 0.14 | 0.59 | 0.05 | 0.29 | 1.12 | 0.33 | 0.01 | 0.65 | 0.03 | 0.32 |
| 3.35 | 0.64 | 0.38 | 0.13 | 0.73 | 1.54 | 0.45 | 0 | 0.88 | 0.02 | 1.33 |
| 3.45 | 2.00 | 0.26 | 0.19 | 0.82 | 2.07 | 0.60 | 0.03 | 1.40 | 0.01 | 3.27 |
| 3.55 | 3.89 | 0.22 | 0.37 | 1.15 | 2.68 | 0.71 | 0.11 | 2.10 | 0.06 | 5.97 |
| 3.65 | 5.40 | 0.18 | 0.67 | 1.07 | 3.26 | 0.78 | 0.25 | 2.49 | 0.12 | 7.51 |
| 3.75 | 5.63 | 0.22 | 1.15 | 0.96 | 3.22 | 0.69 | 0.71 | 2.96 | 0.35 | 7.14 |
| 3.85 | 4.81 | 0.23 | 1.54 | 1.02 | 2.92 | 0.59 | 1.36 | 3.20 | 0.73 | 6.21 |
| 3.95 | 3.34 | 0.29 | 1.60 | 0.81 | 2.26 | 0.56 | 2.22 | 2.96 | 1.27 | 3.83 |
| 4.05 | 1.65 | 0.37 | 1.78 | 0.74 | 1.67 | 0.66 | 2.85 | 2.40 | 1.82 | 2.18 |
| 4.15 | 0.65 | 0.50 | 1.70 | 0.78 | 1.16 | 0.84 | 3.12 | 1.72 | 1.99 | 0.64 |
| 4.25 | 0.31 | 0.62 | 1.65 | 1.23 | 0.77 | 1.08 | 2.91 | 1.22 | 2.09 | 0.30 |
| 4.35 | 0.07 | 0.77 | 1.72 | 1.67 | 0.56 | 1.28 | 2.39 | 1.02 | 1.34 | 0 |
| 4.45 | 0.07 | 0.97 | 1.82 | 1.94 | 0.49 | 1.32 | 1.88 | 0.88 | 0.71 | 0 |
| 4.55 | 0.02 | 1.07 | 1.57 | 2.38 | 0.47 | 1.22 | 1.43 | 0.85 | 0.32 | 0 |
| 4.65 | 0.02 | 1.18 | 1.41 | 2.12 | 0.50 | 1.10 | 1.23 | 0.85 | 0.24 | 0 |
| 4.75 | 0.04 | 1.14 | 1.25 | 1.90 | 0.44 | 0.99 | 0.85 | 0.85 | 0.18 | 0 |
| 4.85 | 0.13 | 1.11 | 1.12 | 1.54 | 0.38 | 0.89 | 0.49 | 0.95 | 0.12 | 0 |
| 4.95 | 0.41 | 1.01 | 0.95 | 1.65 | 0.39 | 0.87 | 0.27 | 0.91 | 0.09 | 0 |
| 5.05 | 1.06 | 0.84 | 0.90 | 1.38 | 0.45 | 0.90 | 0.12 | 0.93 | 0.13 | 0 |
| 5.15 | 1.89 | 0.66 | 0.78 | 1.31 | 0.59 | 0.99 | 0.10 | 1.06 | 0.30 | 0 |
| 5.25 | 2.19 | 0.56 | 0.72 | 1.26 | 0.72 | 1.06 | 0.16 | 1.10 | 0.50 | 0 |
| 5.35 | 1.69 | 0.53 | 0.72 | 1.49 | 0.77 | 1.23 | 0.22 | 1.07 | 0.91 | 0 |
| 5.45 | 1.26 | 0.58 | 0.75 | 1.55 | 0.83 | 1.38 | 0.32 | 1.05 | 1.34 | 0 |
| 5.55 | 0.51 | 0.85 | 0.74 | 1.74 | 0.82 | 1.34 | 0.38 | 1.00 | 1.58 | 0 |
| 5.65 | 0.27 | 1.15 | 0.82 | 1.97 | 0.89 | 1.33 | 0.42 | 0.87 | 1.88 | 0 |
| 5.75 | 0.11 | 1.66 | 0.85 | 2.13 | 0.91 | 1.27 | 0.52 | 0.68 | 1.89 | 0 |
| 5.85 | 0.08 | 1.99 | 0.96 | 2.35 | 0.93 | 1.18 | 0.70 | 0.69 | 1.65 | 0 |
| 5.95 | 0.01 | 2.01 | 0.94 | 2.56 | 0.94 | 1.06 | 0.91 | 0.51 | 1.33 | 0 |

At 450 K:

| r (Å) | Na–Na | Na–Cl | Na–Cu | Na–Te | Cl–Cl | Cl–Cu | Cl–Te | Cu–Cu | Cu–Te | Te–Te |
| --- | --- | --- | --- | --- | --- | --- | --- | --- | --- | --- |
| 2.05 | 0 | 0 | 0 | 0 | 0 | 0.24 | 0 | 0 | 0 | 0 |
| 2.15 | 0 | 0 | 0 | 0 | 0 | 2.78 | 0 | 0 | 0 | 0 |
| 2.25 | 0 | 0.01 | 0 | 0 | 0 | 6.42 | 0.02 | 0 | 0.03 | 0 |
| 2.35 | 0 | 0.17 | 0 | 0 | 0 | 5.80 | 0.53 | 0 | 1.24 | 0 |
| 2.45 | 0 | 1.10 | 0 | 0 | 0 | 3.12 | 1.94 | 0.01 | 5.60 | 0 |
| 2.55 | 0 | 3.18 | 0 | 0 | 0 | 1.64 | 3.03 | 0.02 | 7.15 | 0 |
| 2.65 | 0 | 5.09 | 0 | 0 | 0 | 1.02 | 2.23 | 0.04 | 4.13 | 0 |
| 2.75 | 0 | 4.73 | 0 | 0 | 0 | 0.78 | 1.35 | 0.10 | 1.70 | 0 |
| 2.85 | 0 | 3.58 | 0.01 | 0 | 0.01 | 0.60 | 0.60 | 0.15 | 0.42 | 0 |
| 2.95 | 0.02 | 2.29 | 0 | 0.02 | 0.06 | 0.50 | 0.19 | 0.20 | 0.26 | 0 |
| 3.05 | 0.02 | 1.51 | 0.04 | 0.02 | 0.24 | 0.43 | 0.08 | 0.39 | 0.07 | 0 |
| 3.15 | 0.19 | 0.96 | 0.04 | 0.10 | 0.60 | 0.36 | 0.03 | 0.45 | 0.02 | 0.35 |
| 3.25 | 0.23 | 0.60 | 0.13 | 0.15 | 1.10 | 0.42 | 0.01 | 0.76 | 0.03 | 0.59 |
| 3.35 | 0.84 | 0.45 | 0.13 | 0.60 | 1.67 | 0.52 | 0.02 | 0.97 | 0.02 | 1.72 |
| 3.45 | 2.26 | 0.35 | 0.31 | 0.56 | 2.11 | 0.62 | 0.03 | 1.53 | 0.04 | 3.31 |
| 3.55 | 3.20 | 0.24 | 0.55 | 0.77 | 2.65 | 0.70 | 0.14 | 2.14 | 0.10 | 5.16 |
| 3.65 | 4.85 | 0.26 | 0.81 | 0.91 | 3.01 | 0.79 | 0.37 | 2.45 | 0.18 | 6.80 |
| 3.75 | 5.18 | 0.27 | 1.23 | 1.04 | 3.01 | 0.70 | 0.68 | 2.75 | 0.31 | 7.84 |
| 3.85 | 4.75 | 0.27 | 1.54 | 0.80 | 2.67 | 0.66 | 1.25 | 2.91 | 0.58 | 5.71 |
| 3.95 | 3.47 | 0.36 | 1.67 | 0.93 | 2.23 | 0.66 | 1.91 | 2.68 | 0.94 | 4.89 |
| 4.05 | 2.00 | 0.38 | 1.62 | 0.89 | 1.80 | 0.73 | 2.54 | 2.25 | 1.61 | 1.23 |
| 4.15 | 1.01 | 0.44 | 1.65 | 1.29 | 1.28 | 0.85 | 2.74 | 1.72 | 1.79 | 1.21 |
| 4.25 | 0.39 | 0.58 | 1.58 | 1.60 | 0.94 | 0.96 | 2.78 | 1.42 | 1.90 | 0.19 |
| 4.35 | 0.21 | 0.74 | 1.51 | 1.85 | 0.69 | 1.06 | 2.60 | 1.13 | 1.29 | 0.15 |
| 4.45 | 0.08 | 0.86 | 1.64 | 1.99 | 0.55 | 1.16 | 2.16 | 0.99 | 0.96 | 0.04 |
| 4.55 | 0.05 | 0.99 | 1.52 | 2.17 | 0.53 | 1.14 | 1.60 | 0.92 | 0.48 | 0 |
| 4.65 | 0.04 | 1.05 | 1.38 | 1.69 | 0.48 | 1.10 | 1.39 | 0.86 | 0.36 | 0 |
| 4.75 | 0.08 | 1.06 | 1.21 | 1.99 | 0.43 | 1.01 | 0.91 | 0.93 | 0.26 | 0 |
| 4.85 | 0.26 | 1.07 | 1.12 | 1.54 | 0.41 | 0.98 | 0.51 | 0.89 | 0.25 | 0 |
| 4.95 | 0.44 | 0.93 | 1.01 | 1.25 | 0.44 | 0.91 | 0.32 | 0.90 | 0.19 | 0 |
| 5.05 | 1.00 | 0.79 | 0.86 | 1.32 | 0.48 | 0.96 | 0.20 | 1.02 | 0.23 | 0 |
| 5.15 | 1.51 | 0.69 | 0.72 | 1.33 | 0.56 | 1.07 | 0.11 | 0.98 | 0.32 | 0 |
| 5.25 | 2.02 | 0.65 | 0.75 | 1.29 | 0.65 | 1.09 | 0.15 | 0.96 | 0.54 | 0 |
| 5.35 | 1.51 | 0.65 | 0.66 | 1.43 | 0.73 | 1.23 | 0.26 | 0.99 | 0.89 | 0 |
| 5.45 | 1.25 | 0.72 | 0.72 | 1.79 | 0.78 | 1.31 | 0.37 | 0.97 | 1.23 | 0 |
| 5.55 | 0.84 | 0.95 | 0.72 | 1.79 | 0.81 | 1.34 | 0.42 | 0.90 | 1.72 | 0 |
| 5.65 | 0.39 | 1.21 | 0.72 | 2.22 | 0.84 | 1.23 | 0.46 | 0.83 | 1.84 | 0 |
| 5.75 | 0.17 | 1.58 | 0.92 | 2.24 | 0.89 | 1.22 | 0.54 | 0.75 | 1.74 | 0 |
| 5.85 | 0.11 | 1.86 | 0.89 | 2.25 | 0.96 | 1.16 | 0.68 | 0.70 | 1.52 | 0 |
| 5.95 | 0.05 | 1.87 | 0.96 | 2.55 | 0.96 | 1.07 | 0.90 | 0.54 | 1.42 | 0 |

At 550 K:

| r (Å) | Na–Na | Na–Cl | Na–Cu | Na–Te | Cl–Cl | Cl–Cu | Cl–Te | Cu–Cu | Cu–Te | Te–Te |
| --- | --- | --- | --- | --- | --- | --- | --- | --- | --- | --- |
| 1.95 | 0 | 0 | 0 | 0 | 0 | 0.04 | 0 | 0 | 0 | 0 |
| 2.05 | 0 | 0 | 0 | 0 | 0 | 0.95 | 0 | 0 | 0 | 0 |
| 2.15 | 0 | 0 | 0 | 0 | 0 | 4.28 | 0.02 | 0 | 0 | 0 |
| 2.25 | 0 | 0.01 | 0 | 0 | 0 | 5.89 | 0.70 | 0.02 | 0.02 | 0 |
| 2.35 | 0 | 0.15 | 0 | 0 | 0 | 4.36 | 2.46 | 0.19 | 0.55 | 0 |
| 2.45 | 0 | 1.03 | 0 | 0 | 0 | 2.52 | 2.93 | 0.42 | 1.60 | 0 |
| 2.55 | 0 | 2.53 | 0.01 | 0 | 0 | 1.47 | 1.94 | 0.76 | 2.07 | 0.98 |
| 2.65 | 0 | 4.04 | 0.01 | 0 | 0 | 0.95 | 1.43 | 0.92 | 1.40 | 3.65 |
| 2.75 | 0.02 | 4.04 | 0.06 | 0 | 0.01 | 0.70 | 0.93 | 1.15 | 1.23 | 10.77 |
| 2.85 | 0 | 3.55 | 0.13 | 0 | 0.01 | 0.61 | 0.80 | 1.13 | 0.58 | 10.24 |
| 2.95 | 0.04 | 2.71 | 0.26 | 0 | 0.06 | 0.49 | 0.78 | 1.23 | 0.46 | 5.33 |
| 3.05 | 0.06 | 1.98 | 0.45 | 0.04 | 0.18 | 0.53 | 0.65 | 1.43 | 0.33 | 1.33 |
| 3.15 | 0.16 | 1.54 | 0.63 | 0.07 | 0.52 | 0.51 | 0.58 | 1.35 | 0.50 | 0.66 |
| 3.25 | 0.31 | 1.15 | 0.78 | 0.03 | 1.01 | 0.55 | 0.73 | 1.43 | 0.41 | 0.21 |
| 3.35 | 0.63 | 0.90 | 1.11 | 0.11 | 1.55 | 0.60 | 0.77 | 1.43 | 0.54 | 0.58 |
| 3.45 | 0.55 | 0.67 | 1.11 | 0.18 | 2.03 | 0.66 | 0.87 | 1.57 | 0.45 | 0.48 |
| 3.55 | 1.10 | 0.59 | 1.35 | 0.29 | 2.27 | 0.71 | 1.20 | 1.59 | 0.54 | 0.23 |
| 3.65 | 1.21 | 0.54 | 1.50 | 0.40 | 2.47 | 0.74 | 1.30 | 1.61 | 0.74 | 0.38 |
| 3.75 | 1.52 | 0.52 | 1.68 | 0.44 | 2.39 | 0.74 | 1.64 | 1.62 | 0.77 | 0.66 |
| 3.85 | 1.75 | 0.51 | 1.57 | 0.62 | 2.22 | 0.79 | 1.69 | 1.56 | 1.03 | 0.83 |
| 3.95 | 1.81 | 0.45 | 1.57 | 0.96 | 2.03 | 0.84 | 1.54 | 1.43 | 0.98 | 0.73 |
| 4.05 | 2.05 | 0.49 | 1.53 | 1.14 | 1.79 | 0.83 | 1.46 | 1.33 | 1.15 | 0.26 |
| 4.15 | 1.73 | 0.52 | 1.52 | 1.20 | 1.58 | 0.83 | 1.30 | 1.37 | 1.04 | 0.63 |
| 4.25 | 1.64 | 0.52 | 1.57 | 1.48 | 1.44 | 0.88 | 1.07 | 1.21 | 1.06 | 0.40 |
| 4.35 | 1.61 | 0.58 | 1.45 | 1.75 | 1.12 | 0.91 | 0.89 | 1.04 | 1.03 | 0.73 |
| 4.45 | 1.56 | 0.54 | 1.38 | 1.90 | 0.89 | 0.94 | 0.82 | 0.95 | 0.94 | 0.47 |
| 4.55 | 1.30 | 0.66 | 1.30 | 1.77 | 0.77 | 0.95 | 0.68 | 0.91 | 1.16 | 0.59 |
| 4.65 | 1.26 | 0.64 | 1.29 | 1.80 | 0.66 | 1.00 | 0.70 | 0.79 | 1.04 | 0.33 |
| 4.75 | 1.33 | 0.71 | 1.24 | 1.79 | 0.59 | 0.98 | 0.65 | 0.81 | 1.14 | 0.32 |
| 4.85 | 1.20 | 0.75 | 1.06 | 1.74 | 0.57 | 1.06 | 0.68 | 0.76 | 1.00 | 0.31 |
| 4.95 | 1.25 | 0.81 | 1.06 | 1.54 | 0.57 | 1.06 | 0.73 | 0.74 | 0.93 | 0.56 |
| 5.05 | 1.31 | 0.93 | 0.95 | 1.50 | 0.66 | 1.11 | 0.65 | 0.74 | 0.89 | 0.20 |
| 5.15 | 1.07 | 0.90 | 0.86 | 1.57 | 0.64 | 1.12 | 0.71 | 0.79 | 0.94 | 0.35 |
| 5.25 | 1.01 | 1.02 | 0.77 | 1.35 | 0.67 | 1.15 | 0.72 | 0.81 | 1.03 | 0.26 |
| 5.35 | 0.94 | 1.04 | 0.72 | 1.39 | 0.70 | 1.19 | 0.84 | 0.81 | 0.94 | 0.15 |
| 5.45 | 0.88 | 1.09 | 0.73 | 1.42 | 0.70 | 1.24 | 0.87 | 0.85 | 1.08 | 0.19 |
| 5.55 | 0.84 | 1.11 | 0.71 | 1.17 | 0.72 | 1.23 | 0.98 | 0.75 | 1.04 | 0.26 |
| 5.65 | 0.77 | 1.19 | 0.68 | 1.38 | 0.75 | 1.23 | 1.07 | 0.86 | 1.09 | 0.18 |
| 5.75 | 0.64 | 1.30 | 0.75 | 1.20 | 0.79 | 1.18 | 1.11 | 0.85 | 1.13 | 0.31 |
| 5.85 | 0.63 | 1.29 | 0.78 | 1.23 | 0.83 | 1.15 | 1.18 | 0.86 | 1.15 | 0.21 |
| 5.95 | 0.48 | 1.36 | 0.79 | 1.30 | 0.87 | 1.09 | 1.20 | 0.91 | 1.13 | 0.35 |

At 625 K:

| r (Å) | Na–Na | Na–Cl | Na–Cu | Na–Te | Cl–Cl | Cl–Cu | Cl–Te | Cu–Cu | Cu–Te | Te–Te |
| --- | --- | --- | --- | --- | --- | --- | --- | --- | --- | --- |
| 1.95 | 0 | 0 | 0 | 0 | 0 | 0.06 | 0 | 0 | 0 | 0 |
| 2.05 | 0 | 0 | 0 | 0 | 0 | 1.53 | 0 | 0 | 0 | 0 |
| 2.15 | 0 | 0 | 0 | 0 | 0 | 5.21 | 0.01 | 0 | 0 | 0 |
| 2.25 | 0 | 0.02 | 0 | 0 | 0 | 6.38 | 0.81 | 0.02 | 0.10 | 0 |
| 2.35 | 0 | 0.21 | 0 | 0 | 0 | 4.13 | 2.78 | 0.19 | 0.60 | 0 |
| 2.45 | 0 | 1.17 | 0 | 0 | 0 | 2.36 | 3.04 | 0.60 | 0.99 | 0.13 |
| 2.55 | 0 | 2.50 | 0.01 | 0 | 0 | 1.42 | 2.10 | 0.82 | 1.14 | 3.66 |
| 2.65 | 0 | 3.77 | 0.04 | 0 | 0 | 0.94 | 1.40 | 1.03 | 0.91 | 9.88 |
| 2.75 | 0 | 4.15 | 0.07 | 0 | 0 | 0.68 | 0.85 | 1.09 | 0.72 | 11.01 |
| 2.85 | 0 | 3.35 | 0.16 | 0.02 | 0.01 | 0.59 | 0.79 | 1.36 | 0.53 | 5.82 |
| 2.95 | 0 | 2.78 | 0.29 | 0 | 0.06 | 0.55 | 0.74 | 1.41 | 0.39 | 1.86 |
| 3.05 | 0.02 | 2.04 | 0.56 | 0.06 | 0.20 | 0.49 | 0.66 | 1.24 | 0.35 | 1.55 |
| 3.15 | 0.04 | 1.55 | 0.75 | 0.14 | 0.53 | 0.51 | 0.54 | 1.41 | 0.32 | 0.89 |
| 3.25 | 0.17 | 1.16 | 1.13 | 0.24 | 0.88 | 0.51 | 0.65 | 1.49 | 0.36 | 0.23 |
| 3.35 | 0.25 | 0.87 | 1.28 | 0.16 | 1.41 | 0.60 | 0.68 | 1.44 | 0.42 | 0.14 |
| 3.45 | 0.52 | 0.82 | 1.51 | 0.35 | 1.74 | 0.61 | 0.81 | 1.46 | 0.41 | 0.27 |
| 3.55 | 0.43 | 0.68 | 1.73 | 0.33 | 1.98 | 0.66 | 1.09 | 1.28 | 0.64 | 0.32 |
| 3.65 | 0.63 | 0.62 | 1.82 | 0.51 | 2.12 | 0.66 | 1.27 | 1.49 | 0.51 | 0.36 |
| 3.75 | 0.74 | 0.57 | 2.00 | 0.45 | 2.05 | 0.69 | 1.35 | 1.39 | 0.88 | 0.62 |
| 3.85 | 0.88 | 0.53 | 2.00 | 0.77 | 2.02 | 0.71 | 1.39 | 1.32 | 0.80 | 0.49 |
| 3.95 | 1.12 | 0.52 | 1.73 | 0.86 | 1.91 | 0.78 | 1.35 | 1.15 | 1.05 | 0.51 |
| 4.05 | 1.20 | 0.54 | 1.85 | 1.04 | 1.85 | 0.77 | 1.30 | 1.13 | 0.92 | 0.24 |
| 4.15 | 1.24 | 0.54 | 1.69 | 1.07 | 1.77 | 0.81 | 1.22 | 0.97 | 1.15 | 0.47 |
| 4.25 | 1.35 | 0.54 | 1.59 | 1.27 | 1.57 | 0.84 | 1.08 | 0.97 | 1.06 | 0.45 |
| 4.35 | 1.37 | 0.62 | 1.69 | 1.28 | 1.34 | 0.87 | 0.91 | 0.97 | 1.22 | 0.55 |
| 4.45 | 1.30 | 0.60 | 1.44 | 1.38 | 1.09 | 0.86 | 0.84 | 0.82 | 1.05 | 0.45 |
| 4.55 | 1.66 | 0.68 | 1.30 | 1.54 | 0.87 | 0.96 | 0.80 | 0.73 | 0.96 | 0.70 |
| 4.65 | 1.35 | 0.67 | 1.47 | 1.40 | 0.80 | 0.95 | 0.81 | 0.83 | 0.96 | 0.70 |
| 4.75 | 1.32 | 0.70 | 1.22 | 1.24 | 0.73 | 1.03 | 0.78 | 0.67 | 0.93 | 0.60 |
| 4.85 | 1.48 | 0.77 | 1.20 | 1.25 | 0.70 | 1.04 | 0.69 | 0.70 | 0.92 | 0.47 |
| 4.95 | 1.31 | 0.81 | 1.03 | 1.23 | 0.70 | 1.06 | 0.74 | 0.73 | 0.96 | 0.56 |
| 5.05 | 1.31 | 0.91 | 0.97 | 1.26 | 0.69 | 1.17 | 0.78 | 0.69 | 1.09 | 0.50 |
| 5.15 | 1.18 | 1.00 | 0.90 | 1.37 | 0.77 | 1.12 | 0.86 | 0.72 | 0.91 | 0.76 |
| 5.25 | 1.51 | 1.02 | 0.84 | 1.26 | 0.74 | 1.18 | 0.86 | 0.76 | 1.04 | 0.79 |
| 5.35 | 1.14 | 1.06 | 0.79 | 1.31 | 0.79 | 1.25 | 0.90 | 0.80 | 1.04 | 0.67 |
| 5.45 | 0.92 | 1.13 | 0.73 | 1.21 | 0.76 | 1.25 | 0.96 | 0.85 | 0.94 | 0.89 |
| 5.55 | 0.99 | 1.17 | 0.86 | 1.11 | 0.74 | 1.22 | 1.04 | 0.81 | 1.00 | 0.89 |
| 5.65 | 0.87 | 1.24 | 0.72 | 1.00 | 0.80 | 1.19 | 1.05 | 0.87 | 1.09 | 0.78 |
| 5.75 | 0.87 | 1.22 | 0.87 | 1.09 | 0.76 | 1.17 | 1.13 | 0.95 | 1.00 | 0.68 |
| 5.85 | 0.80 | 1.25 | 0.81 | 1.11 | 0.79 | 1.13 | 1.08 | 0.91 | 0.99 | 0.68 |
| 5.95 | 0.73 | 1.24 | 0.80 | 1.16 | 0.82 | 1.08 | 1.19 | 0.97 | 1.06 | 0.88 |

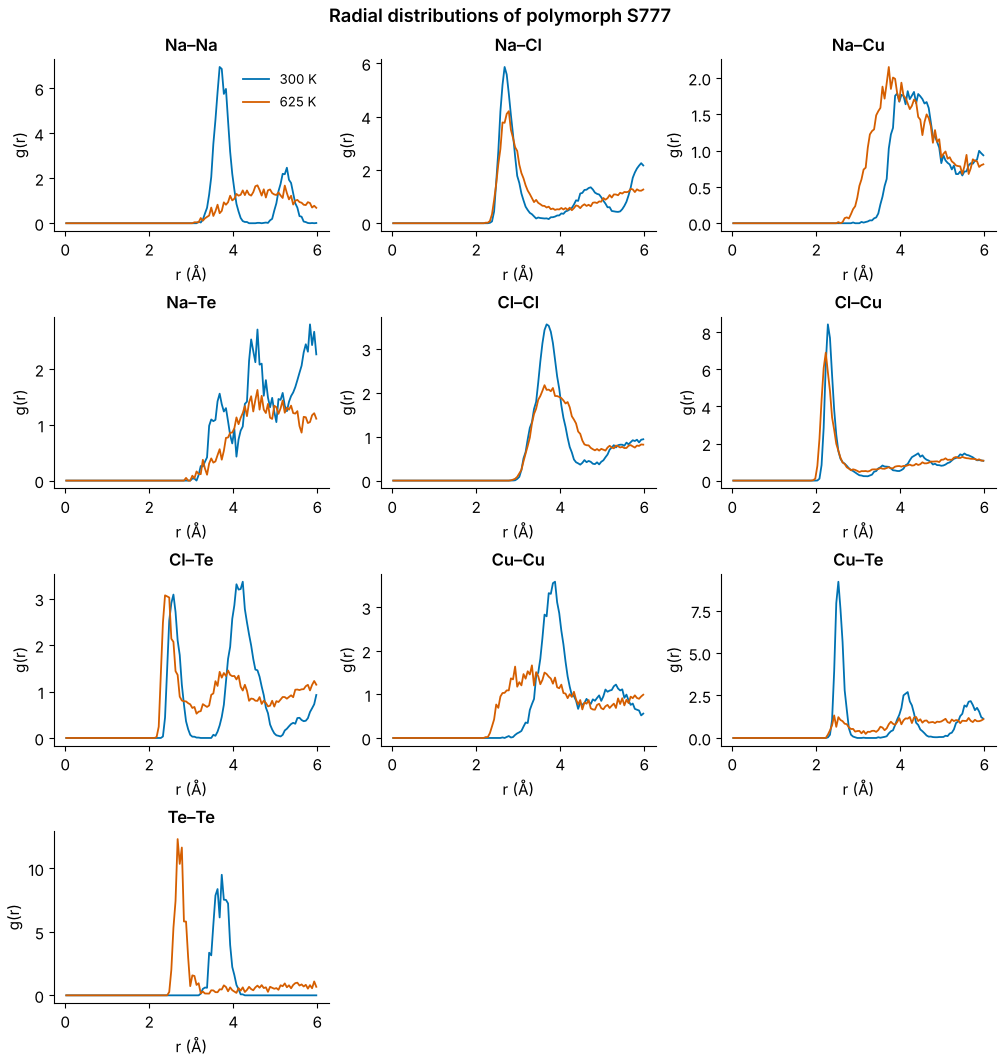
The radial distribution of each pair of elements in polymorph S777, at 300 and 625 K.

The number of neighbours is the integral of 4πr²ρ g(r) out to the minimum after the first peak, on the finer steps. A peak under 0.8 doesn't count, and a pair is left out unless g(r), smoothed, then falls to under 1 and under 0.6 of the peak within the range gathered.

| T (K) | Pair | Peak (Å) | Height | Minimum (Å) | Of the second round the first | Of the first round the second |
| --- | --- | --- | --- | --- | --- | --- |
| 300 | Na–Na | 3.68 | 6.9 | 4.50 | 3.00 | 3.00 |
| 375 | Na–Na | 3.78 | 5.9 | 4.65 | 3.00 | 3.00 |
| 450 | Na–Na | 3.73 | 5.5 | 4.65 | 3.01 | 3.01 |
| 300 | Na–Cl | 2.68 | 5.9 | 3.65 | 5.67 | 1.42 |
| 375 | Na–Cl | 2.68 | 5.7 | 3.70 | 5.69 | 1.42 |
| 450 | Na–Cl | 2.68 | 5.3 | 3.65 | 5.68 | 1.42 |
| 550 | Na–Cl | 2.73 | 4.1 | 4.00 | 6.66 | 1.66 |
| 625 | Na–Cl | 2.78 | 4.2 | 3.90 | 5.92 | 1.48 |
| 300 | Na–Cu | 4.17 | 1.8 | 5.45 | 7.24 | 3.62 |
| 375 | Na–Cu | 4.12 | 1.8 | 5.35 | 6.73 | 3.37 |
| 450 | Na–Cu | 3.98 | 1.8 | 5.40 | 6.73 | 3.37 |
| 550 | Na–Cu | 3.73 | 1.7 | 5.70 | 8.20 | 4.10 |
| 625 | Na–Cu | 3.73 | 2.2 | 5.45 | 7.48 | 3.74 |
| 300 | Na–Te | 3.68 | 1.6 | 4.10 | 0.42 | 0.84 |
| 300 | Cl–Cl | 3.68 | 3.6 | 4.85 | 11.25 | 11.25 |
| 375 | Cl–Cl | 3.68 | 3.3 | 4.90 | 11.42 | 11.42 |
| 450 | Cl–Cl | 3.73 | 3.1 | 4.90 | 11.42 | 11.42 |
| 550 | Cl–Cl | 3.68 | 2.5 | 4.90 | 11.27 | 11.27 |
| 625 | Cl–Cl | 3.62 | 2.2 | 4.95 | 10.39 | 10.39 |
| 300 | Cl–Cu | 2.27 | 8.4 | 3.20 | 2.04 | 4.08 |
| 375 | Cl–Cu | 2.27 | 7.7 | 3.20 | 2.03 | 4.06 |
| 450 | Cl–Cu | 2.27 | 6.8 | 3.20 | 2.03 | 4.06 |
| 550 | Cl–Cu | 2.27 | 5.9 | 3.10 | 1.82 | 3.65 |
| 625 | Cl–Cu | 2.23 | 6.9 | 3.10 | 1.72 | 3.44 |
| 300 | Cl–Te | 2.58 | 3.1 | 3.35 | 0.25 | 2.00 |
| 375 | Cl–Te | 2.53 | 3.3 | 3.30 | 0.25 | 2.00 |
| 450 | Cl–Te | 2.58 | 3.1 | 3.35 | 0.25 | 2.00 |
| 550 | Cl–Te | 2.43 | 3.2 | 3.15 | 0.31 | 2.45 |
| 625 | Cl–Te | 2.38 | 3.1 | 3.15 | 0.28 | 2.27 |
| 300 | Cu–Cu | 3.88 | 3.6 | 4.50 | 5.46 | 5.46 |
| 550 | Cu–Cu | 3.58 | 1.7 | 4.95 | 5.89 | 5.89 |
| 625 | Cu–Cu | 3.33 | 1.7 | 4.85 | 4.58 | 4.58 |
| 300 | Cu–Te | 2.53 | 9.2 | 3.30 | 0.50 | 2.00 |
| 375 | Cu–Te | 2.53 | 8.8 | 3.45 | 0.50 | 2.01 |
| 450 | Cu–Te | 2.53 | 8.0 | 3.20 | 0.50 | 2.00 |
| 550 | Cu–Te | 2.53 | 2.5 | 3.05 | 0.20 | 0.78 |
| 625 | Cu–Te | 2.43 | 1.3 | 3.20 | 0.14 | 0.55 |
| 300 | Te–Te | 3.73 | 9.5 | 4.40 | 2.00 | 2.00 |
| 375 | Te–Te | 3.68 | 8.6 | 4.45 | 2.00 | 2.00 |
| 450 | Te–Te | 3.73 | 9.0 | 4.60 | 2.00 | 2.00 |
| 550 | Te–Te | 2.83 | 12.1 | 3.65 | 1.00 | 1.00 |
| 625 | Te–Te | 2.68 | 12.3 | 3.35 | 0.85 | 0.85 |

### Vibrational spectra

Each element's spectrum is the power of the Fourier transform of its velocities, in overlapping windows of 4 ps, with the frequencies corrected for the time step. For comparison the 720 harmonic modes of the same box were found at 0 K by finite displacements, up to 9.0 THz, and none is imaginary beyond 0.3i THz. The difference between the two is from expansion and anharmonic motion.

The spectrum of Na in 1/THz, smoothed by a Gaussian of σ = 0.15 THz, up to 10.4 THz and without the empty rows:

| THz | Harmonic | 300 K | 375 K | 450 K | 550 K | 625 K |
| --- | --- | --- | --- | --- | --- | --- |
| 0.12 | 0.004 | 0.003 | 0.004 | 0.005 | 0.029 | 0.056 |
| 0.38 | 0.001 | 0.013 | 0.016 | 0.019 | 0.046 | 0.079 |
| 0.62 | 0.009 | 0.042 | 0.048 | 0.047 | 0.069 | 0.104 |
| 0.88 | 0.037 | 0.077 | 0.080 | 0.075 | 0.088 | 0.125 |
| 1.12 | 0.061 | 0.098 | 0.091 | 0.090 | 0.104 | 0.138 |
| 1.38 | 0.081 | 0.098 | 0.093 | 0.095 | 0.122 | 0.143 |
| 1.62 | 0.065 | 0.097 | 0.107 | 0.102 | 0.140 | 0.150 |
| 1.88 | 0.096 | 0.117 | 0.134 | 0.128 | 0.156 | 0.166 |
| 2.12 | 0.129 | 0.147 | 0.160 | 0.157 | 0.168 | 0.178 |
| 2.38 | 0.187 | 0.164 | 0.172 | 0.167 | 0.176 | 0.178 |
| 2.62 | 0.154 | 0.156 | 0.162 | 0.162 | 0.181 | 0.177 |
| 2.88 | 0.110 | 0.159 | 0.159 | 0.160 | 0.182 | 0.178 |
| 3.12 | 0.199 | 0.181 | 0.167 | 0.163 | 0.178 | 0.178 |
| 3.38 | 0.298 | 0.179 | 0.159 | 0.161 | 0.173 | 0.179 |
| 3.62 | 0.184 | 0.150 | 0.137 | 0.150 | 0.164 | 0.170 |
| 3.88 | 0.113 | 0.124 | 0.116 | 0.133 | 0.156 | 0.150 |
| 4.12 | 0.084 | 0.105 | 0.101 | 0.116 | 0.150 | 0.140 |
| 4.38 | 0.045 | 0.090 | 0.095 | 0.108 | 0.148 | 0.141 |
| 4.62 | 0.067 | 0.088 | 0.105 | 0.111 | 0.151 | 0.145 |
| 4.88 | 0.079 | 0.101 | 0.121 | 0.118 | 0.154 | 0.142 |
| 5.12 | 0.061 | 0.125 | 0.134 | 0.125 | 0.151 | 0.131 |
| 5.38 | 0.143 | 0.142 | 0.142 | 0.136 | 0.141 | 0.118 |
| 5.62 | 0.202 | 0.133 | 0.133 | 0.146 | 0.132 | 0.107 |
| 5.88 | 0.173 | 0.118 | 0.125 | 0.157 | 0.122 | 0.100 |
| 6.12 | 0.090 | 0.136 | 0.142 | 0.169 | 0.107 | 0.092 |
| 6.38 | 0.123 | 0.177 | 0.166 | 0.169 | 0.092 | 0.079 |
| 6.62 | 0.169 | 0.195 | 0.170 | 0.160 | 0.080 | 0.065 |
| 6.88 | 0.266 | 0.166 | 0.152 | 0.140 | 0.070 | 0.053 |
| 7.12 | 0.226 | 0.129 | 0.128 | 0.109 | 0.058 | 0.044 |
| 7.38 | 0.135 | 0.114 | 0.112 | 0.084 | 0.046 | 0.037 |
| 7.62 | 0.122 | 0.100 | 0.090 | 0.066 | 0.037 | 0.031 |
| 7.88 | 0.143 | 0.071 | 0.062 | 0.050 | 0.031 | 0.026 |
| 8.12 | 0.110 | 0.045 | 0.043 | 0.037 | 0.025 | 0.023 |
| 8.38 | 0.027 | 0.030 | 0.031 | 0.027 | 0.021 | 0.020 |
| 8.62 | 0.003 | 0.022 | 0.023 | 0.021 | 0.018 | 0.017 |
| 8.88 | 0.002 | 0.016 | 0.016 | 0.017 | 0.016 | 0.014 |
| 9.12 | 0.001 | 0.013 | 0.013 | 0.015 | 0.014 | 0.012 |
| 9.38 | 0.000 | 0.010 | 0.011 | 0.013 | 0.011 | 0.010 |
| 9.62 | 0.000 | 0.008 | 0.010 | 0.011 | 0.009 | 0.009 |
| 9.88 | 0.000 | 0.007 | 0.008 | 0.010 | 0.008 | 0.008 |
| 10.12 | 0.000 | 0.006 | 0.007 | 0.009 | 0.007 | 0.007 |
| 10.38 | 0.000 | 0.006 | 0.006 | 0.008 | 0.006 | 0.006 |

The spectrum of Cl in 1/THz, smoothed by a Gaussian of σ = 0.15 THz, up to 10.4 THz and without the empty rows:

| THz | Harmonic | 300 K | 375 K | 450 K | 550 K | 625 K |
| --- | --- | --- | --- | --- | --- | --- |
| 0.12 | 0.006 | 0.001 | 0.001 | 0.002 | 0.019 | 0.053 |
| 0.38 | 0.001 | 0.006 | 0.007 | 0.009 | 0.039 | 0.075 |
| 0.62 | 0.012 | 0.024 | 0.025 | 0.027 | 0.065 | 0.099 |
| 0.88 | 0.045 | 0.050 | 0.051 | 0.049 | 0.088 | 0.117 |
| 1.12 | 0.083 | 0.075 | 0.072 | 0.072 | 0.108 | 0.129 |
| 1.38 | 0.105 | 0.090 | 0.088 | 0.091 | 0.123 | 0.136 |
| 1.62 | 0.099 | 0.096 | 0.100 | 0.106 | 0.131 | 0.140 |
| 1.88 | 0.114 | 0.105 | 0.115 | 0.121 | 0.138 | 0.144 |
| 2.12 | 0.131 | 0.114 | 0.129 | 0.135 | 0.145 | 0.147 |
| 2.38 | 0.107 | 0.118 | 0.137 | 0.142 | 0.149 | 0.149 |
| 2.62 | 0.086 | 0.119 | 0.137 | 0.143 | 0.151 | 0.149 |
| 2.88 | 0.082 | 0.129 | 0.139 | 0.148 | 0.153 | 0.146 |
| 3.12 | 0.108 | 0.152 | 0.147 | 0.157 | 0.153 | 0.139 |
| 3.38 | 0.131 | 0.169 | 0.149 | 0.158 | 0.145 | 0.132 |
| 3.62 | 0.154 | 0.164 | 0.145 | 0.152 | 0.135 | 0.122 |
| 3.88 | 0.151 | 0.149 | 0.138 | 0.141 | 0.127 | 0.112 |
| 4.12 | 0.119 | 0.136 | 0.130 | 0.131 | 0.119 | 0.106 |
| 4.38 | 0.094 | 0.131 | 0.128 | 0.128 | 0.112 | 0.101 |
| 4.62 | 0.149 | 0.131 | 0.133 | 0.128 | 0.105 | 0.095 |
| 4.88 | 0.168 | 0.131 | 0.132 | 0.124 | 0.100 | 0.091 |
| 5.12 | 0.132 | 0.127 | 0.125 | 0.116 | 0.097 | 0.088 |
| 5.38 | 0.136 | 0.118 | 0.115 | 0.110 | 0.097 | 0.084 |
| 5.62 | 0.145 | 0.107 | 0.108 | 0.108 | 0.097 | 0.081 |
| 5.88 | 0.096 | 0.100 | 0.105 | 0.109 | 0.095 | 0.079 |
| 6.12 | 0.052 | 0.103 | 0.108 | 0.115 | 0.093 | 0.078 |
| 6.38 | 0.074 | 0.117 | 0.117 | 0.122 | 0.092 | 0.079 |
| 6.62 | 0.102 | 0.131 | 0.131 | 0.128 | 0.090 | 0.080 |
| 6.88 | 0.141 | 0.141 | 0.138 | 0.132 | 0.089 | 0.080 |
| 7.12 | 0.164 | 0.146 | 0.137 | 0.128 | 0.091 | 0.079 |
| 7.38 | 0.153 | 0.143 | 0.134 | 0.121 | 0.090 | 0.080 |
| 7.62 | 0.174 | 0.135 | 0.128 | 0.112 | 0.086 | 0.080 |
| 7.88 | 0.159 | 0.121 | 0.114 | 0.099 | 0.081 | 0.078 |
| 8.12 | 0.164 | 0.098 | 0.097 | 0.082 | 0.076 | 0.074 |
| 8.38 | 0.156 | 0.076 | 0.079 | 0.068 | 0.069 | 0.068 |
| 8.62 | 0.096 | 0.061 | 0.061 | 0.056 | 0.060 | 0.061 |
| 8.88 | 0.073 | 0.046 | 0.044 | 0.045 | 0.053 | 0.054 |
| 9.12 | 0.031 | 0.030 | 0.030 | 0.034 | 0.047 | 0.049 |
| 9.38 | 0.002 | 0.019 | 0.021 | 0.026 | 0.041 | 0.045 |
| 9.62 | 0.000 | 0.014 | 0.016 | 0.020 | 0.038 | 0.041 |
| 9.88 | 0.000 | 0.011 | 0.013 | 0.015 | 0.035 | 0.037 |
| 10.12 | 0.000 | 0.008 | 0.010 | 0.012 | 0.030 | 0.034 |
| 10.38 | 0.000 | 0.007 | 0.008 | 0.010 | 0.024 | 0.029 |

The spectrum of Cu in 1/THz, smoothed by a Gaussian of σ = 0.15 THz, up to 10.4 THz and without the empty rows:

| THz | Harmonic | 300 K | 375 K | 450 K | 550 K | 625 K |
| --- | --- | --- | --- | --- | --- | --- |
| 0.12 | 0.011 | 0.008 | 0.015 | 0.021 | 0.114 | 0.152 |
| 0.38 | 0.002 | 0.032 | 0.048 | 0.064 | 0.189 | 0.210 |
| 0.62 | 0.027 | 0.102 | 0.130 | 0.150 | 0.274 | 0.273 |
| 0.88 | 0.100 | 0.210 | 0.234 | 0.240 | 0.333 | 0.319 |
| 1.12 | 0.182 | 0.306 | 0.301 | 0.296 | 0.361 | 0.338 |
| 1.38 | 0.278 | 0.329 | 0.303 | 0.305 | 0.351 | 0.330 |
| 1.62 | 0.307 | 0.282 | 0.267 | 0.277 | 0.308 | 0.297 |
| 1.88 | 0.351 | 0.238 | 0.241 | 0.252 | 0.259 | 0.253 |
| 2.12 | 0.302 | 0.217 | 0.233 | 0.236 | 0.209 | 0.210 |
| 2.38 | 0.229 | 0.212 | 0.223 | 0.216 | 0.161 | 0.166 |
| 2.62 | 0.199 | 0.190 | 0.188 | 0.178 | 0.125 | 0.126 |
| 2.88 | 0.144 | 0.149 | 0.149 | 0.139 | 0.099 | 0.099 |
| 3.12 | 0.116 | 0.125 | 0.120 | 0.118 | 0.082 | 0.081 |
| 3.38 | 0.110 | 0.112 | 0.099 | 0.108 | 0.067 | 0.066 |
| 3.62 | 0.088 | 0.101 | 0.095 | 0.103 | 0.056 | 0.053 |
| 3.88 | 0.082 | 0.102 | 0.101 | 0.099 | 0.049 | 0.046 |
| 4.12 | 0.079 | 0.113 | 0.102 | 0.092 | 0.046 | 0.041 |
| 4.38 | 0.119 | 0.110 | 0.096 | 0.087 | 0.043 | 0.037 |
| 4.62 | 0.173 | 0.096 | 0.089 | 0.079 | 0.039 | 0.033 |
| 4.88 | 0.136 | 0.079 | 0.075 | 0.066 | 0.034 | 0.032 |
| 5.12 | 0.096 | 0.059 | 0.057 | 0.052 | 0.032 | 0.030 |
| 5.38 | 0.054 | 0.045 | 0.044 | 0.043 | 0.031 | 0.029 |
| 5.62 | 0.041 | 0.038 | 0.040 | 0.040 | 0.032 | 0.027 |
| 5.88 | 0.029 | 0.037 | 0.040 | 0.040 | 0.031 | 0.027 |
| 6.12 | 0.015 | 0.041 | 0.042 | 0.044 | 0.030 | 0.027 |
| 6.38 | 0.040 | 0.048 | 0.048 | 0.049 | 0.031 | 0.028 |
| 6.62 | 0.046 | 0.056 | 0.055 | 0.052 | 0.031 | 0.028 |
| 6.88 | 0.057 | 0.060 | 0.058 | 0.054 | 0.032 | 0.028 |
| 7.12 | 0.075 | 0.063 | 0.058 | 0.054 | 0.032 | 0.028 |
| 7.38 | 0.080 | 0.061 | 0.056 | 0.051 | 0.033 | 0.028 |
| 7.62 | 0.094 | 0.055 | 0.052 | 0.046 | 0.033 | 0.029 |
| 7.88 | 0.066 | 0.049 | 0.049 | 0.043 | 0.033 | 0.029 |
| 8.12 | 0.057 | 0.045 | 0.046 | 0.042 | 0.033 | 0.029 |
| 8.38 | 0.057 | 0.044 | 0.045 | 0.041 | 0.033 | 0.030 |
| 8.62 | 0.046 | 0.042 | 0.042 | 0.038 | 0.032 | 0.031 |
| 8.88 | 0.069 | 0.035 | 0.033 | 0.033 | 0.031 | 0.030 |
| 9.12 | 0.030 | 0.023 | 0.023 | 0.026 | 0.029 | 0.030 |
| 9.38 | 0.002 | 0.015 | 0.017 | 0.020 | 0.027 | 0.029 |
| 9.62 | 0.000 | 0.011 | 0.013 | 0.016 | 0.025 | 0.028 |
| 9.88 | 0.000 | 0.008 | 0.010 | 0.012 | 0.023 | 0.027 |
| 10.12 | 0.000 | 0.006 | 0.008 | 0.010 | 0.020 | 0.026 |
| 10.38 | 0.000 | 0.005 | 0.006 | 0.008 | 0.018 | 0.026 |

The spectrum of Te in 1/THz, smoothed by a Gaussian of σ = 0.15 THz, up to 10.4 THz and without the empty rows:

| THz | Harmonic | 300 K | 375 K | 450 K | 550 K | 625 K |
| --- | --- | --- | --- | --- | --- | --- |
| 0.12 | 0.022 | 0.002 | 0.004 | 0.006 | 0.057 | 0.149 |
| 0.38 | 0.004 | 0.023 | 0.028 | 0.038 | 0.121 | 0.207 |
| 0.62 | 0.049 | 0.105 | 0.109 | 0.132 | 0.202 | 0.266 |
| 0.88 | 0.172 | 0.246 | 0.239 | 0.244 | 0.266 | 0.290 |
| 1.12 | 0.330 | 0.384 | 0.353 | 0.344 | 0.289 | 0.270 |
| 1.38 | 0.442 | 0.427 | 0.385 | 0.384 | 0.268 | 0.239 |
| 1.62 | 0.351 | 0.359 | 0.335 | 0.320 | 0.227 | 0.208 |
| 1.88 | 0.272 | 0.252 | 0.252 | 0.242 | 0.199 | 0.176 |
| 2.12 | 0.196 | 0.178 | 0.191 | 0.200 | 0.181 | 0.154 |
| 2.38 | 0.172 | 0.157 | 0.164 | 0.174 | 0.157 | 0.142 |
| 2.62 | 0.148 | 0.128 | 0.126 | 0.136 | 0.140 | 0.140 |
| 2.88 | 0.106 | 0.088 | 0.090 | 0.103 | 0.130 | 0.131 |
| 3.12 | 0.064 | 0.067 | 0.075 | 0.090 | 0.122 | 0.113 |
| 3.38 | 0.051 | 0.062 | 0.074 | 0.093 | 0.110 | 0.101 |
| 3.62 | 0.047 | 0.072 | 0.095 | 0.113 | 0.098 | 0.092 |
| 3.88 | 0.041 | 0.115 | 0.137 | 0.146 | 0.092 | 0.088 |
| 4.12 | 0.036 | 0.182 | 0.182 | 0.174 | 0.092 | 0.084 |
| 4.38 | 0.121 | 0.222 | 0.217 | 0.191 | 0.095 | 0.072 |
| 4.62 | 0.338 | 0.231 | 0.227 | 0.185 | 0.100 | 0.066 |
| 4.88 | 0.300 | 0.196 | 0.185 | 0.147 | 0.116 | 0.071 |
| 5.12 | 0.264 | 0.124 | 0.117 | 0.100 | 0.135 | 0.087 |
| 5.38 | 0.137 | 0.075 | 0.072 | 0.067 | 0.135 | 0.117 |
| 5.62 | 0.094 | 0.050 | 0.053 | 0.051 | 0.114 | 0.136 |
| 5.88 | 0.056 | 0.034 | 0.042 | 0.042 | 0.086 | 0.104 |
| 6.12 | 0.016 | 0.025 | 0.032 | 0.035 | 0.060 | 0.054 |
| 6.38 | 0.007 | 0.020 | 0.024 | 0.030 | 0.039 | 0.028 |
| 6.62 | 0.009 | 0.018 | 0.021 | 0.028 | 0.027 | 0.020 |
| 6.88 | 0.014 | 0.018 | 0.021 | 0.025 | 0.022 | 0.016 |
| 7.12 | 0.018 | 0.019 | 0.020 | 0.023 | 0.019 | 0.014 |
| 7.38 | 0.014 | 0.019 | 0.020 | 0.020 | 0.017 | 0.014 |
| 7.62 | 0.026 | 0.019 | 0.019 | 0.018 | 0.017 | 0.014 |
| 7.88 | 0.025 | 0.017 | 0.017 | 0.016 | 0.016 | 0.014 |
| 8.12 | 0.018 | 0.013 | 0.014 | 0.014 | 0.016 | 0.016 |
| 8.38 | 0.013 | 0.010 | 0.011 | 0.011 | 0.018 | 0.017 |
| 8.62 | 0.004 | 0.008 | 0.009 | 0.009 | 0.018 | 0.018 |
| 8.88 | 0.001 | 0.006 | 0.007 | 0.007 | 0.017 | 0.019 |
| 9.12 | 0.000 | 0.005 | 0.005 | 0.006 | 0.018 | 0.020 |
| 9.38 | 0.000 | 0.003 | 0.004 | 0.005 | 0.017 | 0.022 |
| 9.62 | 0.000 | 0.003 | 0.003 | 0.004 | 0.020 | 0.024 |
| 9.88 | 0.000 | 0.002 | 0.002 | 0.003 | 0.023 | 0.025 |
| 10.12 | 0.000 | 0.001 | 0.002 | 0.002 | 0.021 | 0.023 |
| 10.38 | 0.000 | 0.001 | 0.001 | 0.002 | 0.016 | 0.018 |

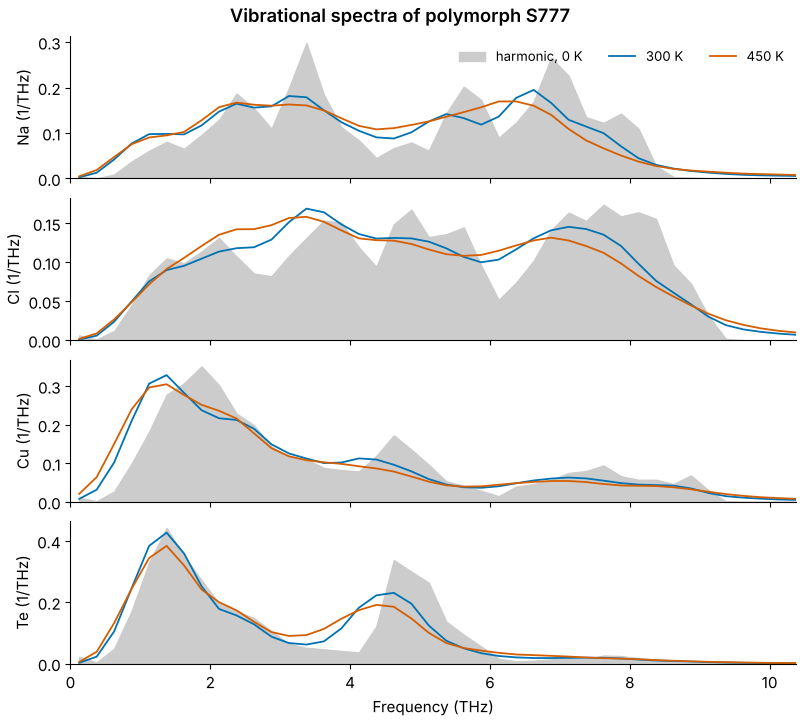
Each element's vibrational spectrum in polymorph S777, from its velocities at 300 and 450 K, over the harmonic spectrum of the same box at 0 K (grey). Each curve has an area of 1.

Each element's mean frequency is the first moment of its spectrum before smoothing, from 0.2 THz to a quarter above the highest harmonic mode. Broad tails count in it, so it can rise while the peaks fall. The table has it in THz, with the error from the scatter between parts of the run, and its change from the harmonic one.

| Element | Harmonic | 300 K | 375 K | 450 K | 550 K | 625 K |
| --- | --- | --- | --- | --- | --- | --- |
| Na | 4.81 | 4.56 ± 0.05 (−5.2%) | 4.51 ± 0.05 (−6.3%) | 4.48 ± 0.01 (−7.0%) | 3.97 ± 0.05 (−17.4%) | 3.70 ± 0.03 (−23.2%) |
| Cl | 5.12 | 4.94 ± 0.05 (−3.6%) | 4.90 ± 0.02 (−4.3%) | 4.83 ± 0.03 (−5.7%) | 4.64 ± 0.06 (−9.4%) | 4.49 ± 0.01 (−12.4%) |
| Cu | 3.62 | 3.36 ± 0.04 (−7.1%) | 3.32 ± 0.03 (−8.3%) | 3.26 ± 0.04 (−9.9%) | 2.82 ± 0.03 (−22.0%) | 2.86 ± 0.03 (−20.9%) |
| Te | 3.09 | 2.92 ± 0.03 (−5.3%) | 2.99 ± 0.03 (−3.2%) | 2.94 ± 0.03 (−4.6%) | 3.21 ± 0.03 (+4.0%) | 3.04 ± 0.07 (−1.3%) |

In the heating the potential warned, for 18% of the configurations, that its answers are less reliable.

In the runs beside the melt the potential warned, for 20% of the configurations, that its answers are less reliable.

In the runs at fixed temperatures the potential warned, for 31% of the configurations, that its answers are less reliable.

## Field gradients and hyperfine fields at the nuclei of Na2Cu4TeCl8, polymorph S777

A nucleus with a spin above 1/2 isn't spherical, so its energy depends on its direction in the gradient of the electric field at its site. That gradient is a traceless tensor, zero at a cubic site, and comes mostly from the atom's own p and d electrons close to the nucleus. It is therefore a sensitive mark of how a site is bonded. Its principal values are ordered so that |Vxx| ≤ |Vyy| ≤ |Vzz|, and it is described by Vzz and the asymmetry η = |Vxx − Vyy|/|Vzz|. The sign of Vzz means little where η is near 1.

VASP finds the tensor from the all-electron density that the PAW method rebuilds inside each atom. The structures are held as they were relaxed in r²SCAN+rVV10, and the dispersion term, which hardly touches the density, is left out here. Each run is made in r²SCAN and again in LAK, a meta-GGA of another design, and the difference is the error bar. Each functional has its own zero of total energy, so the two energies can't be compared. The bar shows how far a value hangs on the functional, and leaves out the error of the structure, vibrations and spin–orbit coupling. Like atoms' values are averaged. A gradient under 0.005×10²¹ V/m² is within the numerical noise, and gets no η or coupling.

The coupling C_Q = eQVzz/h sets the levels of H = h C_Q [3Iz² − I(I + 1) + η(Ix² − Iy²)]/(4I(2I − 1)), whose transitions in no magnetic field are the lines of quadrupole resonance. Nuclear constants, which are inputs: ²³Na, spin 3/2, Q = 104 mb; ³⁵Cl, spin 3/2, Q = -81.7 mb; ⁶³Cu, spin 3/2, Q = -220 mb. The usual NMR nuclei of Te have no quadrupole moment, so their gradients split no NMR line.

In a magnet, the spin density at and around a nucleus gives it a field. The contact part has a share from the valence electrons and one from the core, which their exchange polarises. VASP estimates the core's share afterwards, and in PBE whatever the valence's functional. The field at an ion with a large moment also hangs strongly on how exchange is treated, so it is far less sure than the change between two meta-GGAs says. The core here is only what the PAW file freezes, so a semicore s shell that the file treats as valence counts in the valence share. The two shares have opposite signs at an ion with a large moment. The dipolar part, from the spin density round the nucleus, is a traceless tensor, of which the principal value of largest size is given. The orbital part is left out.

Polymorph S777 has the space group P1 and 15 atoms in its cell. Taken as metals: Na2Cu4TeCl8.

Spins in S777 are parallel (ferromagnetic), as relaxed, which need not be the lowest order; in CuCl2 are parallel (ferromagnetic), as relaxed, which need not be the lowest order. No phase here has a Hubbard U.

For reference, CuCl2, NaCl, CuCl and CuTe2Cl are relaxed in the same way and put through the same calculation. They made up the lowest mixture of competing phases at 0 K in the learned potential of the structure search. DFT may favour another mixture, so a sample that split could hold other phases, with other spectra.

### Na2Cu4TeCl8, polymorph S777

Within 0.02 Å its space group is P1, and its cell of 15 atoms has these vectors in Å, which fix x, y and z: a₁ = (3.7314, 0.0117, -0.0033); a₂ = (-0.3081, 8.9473, -0.0131); a₃ = (-1.8299, -0.6480, 9.7374). Each atom's number in VASP's tables for this cell (a supercell has its own), its site and its fractional coordinates are:

```
  1 Na1   0.89904 0.08539 0.82943
  2 Na2   0.04045 0.84851 0.12906
  3 Cl1   0.46547 0.95887 0.97267
  4 Cl2   0.36833 0.29244 0.75120
  5 Cl3   0.97372 0.57981 0.95125
  6 Cl4   0.84222 0.02703 0.55476
  7 Cl5   0.67860 0.39542 0.47988
  8 Cl6   0.33729 0.70970 0.64840
  9 Cl7   0.11608 0.13036 0.27975
 10 Cl8   0.62489 0.72153 0.29499
 11 Cu1   0.40360 0.54226 0.81092
 12 Cu2   0.78260 0.76672 0.52860
 13 Cu3   0.23314 0.22094 0.51644
 14 Cu4   0.60880 0.46502 0.25852
 15 Te1   0.03046 0.34188 0.12120
```

| Site | Atoms in the cell | Neighbours (within 1.2 times either atom's nearest, as they are or scaled by covalent radii, with no atom but hydrogen between; a cation among anions lists only those) |
| --- | --- | --- |
| Na1 | 1 | 5 Cl at 2.62–2.79 Å; 1 Te at 3.54 Å |
| Na2 | 1 | 6 Cl at 2.63–2.87 Å |
| Cl1 | 1 | 4 Na at 2.62–2.66 Å |
| Cl2 | 1 | 2 Cu at 2.27–2.34 Å; 2 Na at 2.75–2.79 Å |
| Cl3 | 1 | 2 Cu at 2.32–2.33 Å; 1 Te at 2.79 Å; 1 Na at 2.87 Å |
| Cl4 | 1 | 2 Cu at 2.33 Å; 1 Na at 2.71 Å |
| Cl5 | 1 | 3 Cu at 2.29–2.62 Å |
| Cl6 | 1 | 3 Cu at 2.25–2.28 Å |
| Cl7 | 1 | 1 Cu at 2.40 Å; 1 Te at 2.53 Å; 1 Na at 2.83 Å |
| Cl8 | 1 | 2 Cu at 2.29–2.30 Å; 2 Na at 2.73–2.79 Å |
| Cu1 | 1 | 4 Cl at 2.25–2.33 Å |
| Cu2 | 1 | 4 Cl at 2.28–2.33 Å |
| Cu3 | 1 | 5 Cl at 2.33–2.62 Å |
| Cu4 | 1 | 2 Cl at 2.29–2.30 Å; 2 Te at 2.50–2.51 Å |
| Te1 | 1 | 2 Cu at 2.50–2.51 Å; 2 Cl at 2.53–2.79 Å; 1 Na at 3.54 Å |

The main run is in r²SCAN, on a 11×5×5 mesh of k-points. Its settings, its last cycles and its gradients are:

```
ENCUT = 600
LASPH = True
EDIFF = 3e-06
ISMEAR = 0
SIGMA = 0.1
ISPIN = 2
METAGGA = R2SCAN
LEFG = True
LHYPERFINE = True
NGYROMAG = 1 1 1 1

       N       E                     dE             d eps       ncg     rms          rms(c)
DAV:  23    -0.139163083154E+03   -0.14585E-04   -0.97295E-06 46856   0.793E-02    0.591E-03
DAV:  24    -0.139163096696E+03   -0.13542E-04   -0.26224E-06 39088   0.509E-02    0.302E-03
DAV:  25    -0.139163097207E+03   -0.51084E-06   -0.16858E-06 36488   0.423E-02
   1 F= -.13916310E+03 E0= -.13915559E+03  d E =-.150205E-01  mag=     1.3296

Electric field gradients (V/A^2)
---------------------------------------------------------------------
 ion       V_xx      V_yy      V_zz      V_xy      V_xz      V_yz
---------------------------------------------------------------------
   1      -3.213     4.089    -0.875    -0.593     1.820     9.027
   2      -3.416     3.756    -0.340    -0.655     1.534     7.036
   3       1.867    -2.700     0.833    -1.473     0.582   -20.562
   4     -95.522    24.488    71.034    -8.084     3.493    55.983
   5      20.685   -25.190     4.505    -0.014    -0.582   -56.306
   6     -12.870   101.348   -88.479    68.480   -17.747    -8.175
   7      16.185   -10.073    -6.113    50.140   -15.101   -54.930
   8      65.136   -59.178    -5.958     3.132     0.432   -94.596
   9    -146.205    66.317    79.888   -14.546     5.846  -102.292
  10     -68.825    28.932    39.893    -6.424     6.264    25.909
  11      13.843   -18.886     5.042     4.331     2.912   -18.305
  12       6.422    13.676   -20.098    -4.606     1.029   -17.156
  13     -31.059   -14.155    45.214    82.960   -17.093     9.966
  14      40.555   -30.701    -9.854     2.193     6.983    28.140
  15    -136.533   341.717  -205.184    -8.997    19.576  -923.325
```

For an error bar it is repeated in LAK, on a 11×5×5 mesh of k-points. Its settings, its last cycles and its gradients are:

```
ENCUT = 600
LASPH = True
EDIFF = 3e-06
ISMEAR = 0
SIGMA = 0.1
ISPIN = 2
METAGGA = LAK
LEFG = True
LHYPERFINE = True
NGYROMAG = 1 1 1 1

       N       E                     dE             d eps       ncg     rms          rms(c)
DAV:  24     0.637891510084E+02   -0.10258E-04   -0.45105E-06 42136   0.935E-02    0.126E-02
DAV:  25     0.637891225588E+02   -0.28450E-04   -0.15557E-05 50160   0.971E-02    0.581E-03
DAV:  26     0.637891201723E+02   -0.23865E-05   -0.13322E-05 44696   0.595E-02
   1 F= 0.63789120E+02 E0= 0.63795523E+02  d E =-.128063E-01  mag=     1.3832

Electric field gradients (V/A^2)
---------------------------------------------------------------------
 ion       V_xx      V_yy      V_zz      V_xy      V_xz      V_yz
---------------------------------------------------------------------
   1      -3.078     3.782    -0.704    -0.617     1.750     8.520
   2      -3.384     3.826    -0.442    -0.657     1.507     6.762
   3       1.290    -3.860     2.570    -1.734     0.508   -19.432
   4     -87.325    21.916    65.410    -8.107     3.083    50.528
   5      17.136   -21.287     4.152    -0.244    -0.716   -51.821
   6     -11.076    89.224   -78.149    64.785   -17.026    -8.187
   7      16.497    -9.299    -7.197    48.586   -13.988   -50.413
   8      61.329   -55.466    -5.863     3.163     0.642   -85.357
   9    -139.536    64.794    74.742   -14.191     6.199   -99.211
  10     -61.521    25.691    35.831    -6.125     5.512    22.748
  11      14.726   -20.187     5.461     4.717     3.276   -17.989
  12       9.681     7.312   -16.993    -3.704     2.237   -19.947
  13     -34.823   -16.193    51.017    93.022   -19.327    12.039
  14      39.351   -28.049   -11.301     2.153     6.847    25.582
  15    -141.364   357.935  -216.571   -10.270    18.915  -944.922
```

In r²SCAN, every nucleus was given a gyromagnetic ratio of 1 MHz/T, so a coupling in MHz, times half of the cell's moment of 1.330 μB, is a field in tesla.

```
Fermi contact (isotropic) hyperfine coupling parameter (MHz)
 -------------------------------------------------------------
  ion      A_pw      A_1PS     A_1AE     A_1c      A_tot
 -------------------------------------------------------------
   1      -0.001    -0.001    -0.071     0.003    -0.071
   2       0.002     0.002     0.026    -0.003     0.026
   3      -0.009    -0.008     0.084    -0.013     0.084
   4      -0.286    -0.268     4.051    -0.410     4.033
   5      -0.098    -0.091     1.762    -0.137     1.755
   6      -0.303    -0.284     2.619    -0.455     2.600
   7      -0.213    -0.199     2.729    -0.307     2.714
   8      -0.227    -0.212     2.609    -0.336     2.594
   9      -0.168    -0.157     3.813    -0.224     3.802
  10      -0.049    -0.045     0.731    -0.069     0.728
  11       4.570     4.563     6.893    -8.915     6.901
  12       6.793     6.783     7.958   -13.290     7.968
  13      12.459    12.448    10.752   -24.521    10.764
  14       0.974     0.973     0.895    -1.922     0.896
  15      -0.060    -0.054     3.811     0.113     3.806

Dipolar hyperfine coupling parameters (MHz)
 ---------------------------------------------------------------------
  ion      A_xx      A_yy      A_zz      A_xy      A_xz      A_yz
 ---------------------------------------------------------------------
   1      -0.017    -0.001     0.019     0.003     0.001    -0.002
   2      -0.029     0.008     0.021    -0.001    -0.002     0.023
   3      -0.073     0.030     0.043     0.014    -0.005     0.035
   4      -3.054    -2.431     5.485     0.080     0.360     2.092
   5       0.982    -0.820    -0.162     0.035     0.207     0.208
   6      -0.293     3.602    -3.310     3.892    -0.501    -0.664
   7       1.107     0.915    -2.022     3.019    -0.837    -0.818
   8       2.760    -1.427    -1.333    -0.289    -0.243    -0.370
   9      -1.669    -1.104     2.773    -0.080    -0.188     1.652
  10       0.094    -0.250     0.157    -0.071    -0.134     0.221
  11      -0.329     0.587    -0.258     0.378     0.474    -2.889
  12       0.381     0.518    -0.899    -0.029     0.869    -2.651
  13      -5.732    -2.647     8.379    17.676    -3.673     2.304
  14       0.528    -0.834     0.306     0.194     0.363     0.471
  15       1.436    -2.235     0.799     0.631     0.235     1.531
```

In LAK, every nucleus was given a gyromagnetic ratio of 1 MHz/T, so a coupling in MHz, times half of the cell's moment of 1.383 μB, is a field in tesla.

```
Fermi contact (isotropic) hyperfine coupling parameter (MHz)
 -------------------------------------------------------------
  ion      A_pw      A_1PS     A_1AE     A_1c      A_tot
 -------------------------------------------------------------
   1      -0.002    -0.002    -0.091     0.006    -0.091
   2       0.002     0.002     0.019    -0.003     0.019
   3      -0.009    -0.008     0.141    -0.012     0.141
   4      -0.258    -0.248     5.311    -0.374     5.301
   5      -0.088    -0.085     2.129    -0.125     2.125
   6      -0.266    -0.255     4.020    -0.402     4.009
   7      -0.188    -0.180     3.574    -0.274     3.566
   8      -0.208    -0.200     3.910    -0.309     3.901
   9      -0.154    -0.148     4.437    -0.208     4.431
  10      -0.044    -0.042     0.940    -0.063     0.939
  11       4.669     4.653     8.409    -9.063     8.425
  12       6.929     6.908    10.038   -13.503    10.059
  13      13.277    13.253    11.591   -26.147    11.614
  14       1.385     1.382     0.760    -2.732     0.764
  15      -0.089    -0.081     6.945     0.178     6.937

Dipolar hyperfine coupling parameters (MHz)
 ---------------------------------------------------------------------
  ion      A_xx      A_yy      A_zz      A_xy      A_xz      A_yz
 ---------------------------------------------------------------------
   1      -0.017    -0.002     0.020     0.003     0.001    -0.001
   2      -0.029     0.010     0.019    -0.001    -0.002     0.023
   3      -0.076     0.046     0.030     0.011    -0.003     0.044
   4      -2.749    -2.163     4.912     0.063     0.310     1.876
   5       0.940    -0.756    -0.184     0.017     0.193     0.161
   6      -0.214     3.113    -2.899     3.522    -0.479    -0.614
   7       1.037     0.787    -1.824     2.733    -0.726    -0.720
   8       2.652    -1.387    -1.265    -0.274    -0.220    -0.368
   9      -1.465    -1.034     2.499    -0.073    -0.176     1.480
  10       0.139    -0.247     0.108    -0.057    -0.136     0.180
  11      -0.256     0.375    -0.119     0.417     0.507    -2.849
  12       0.886    -0.327    -0.559     0.067     0.976    -2.948
  13      -5.914    -2.678     8.592    18.135    -3.808     2.393
  14       0.964    -1.130     0.166     0.189     0.351     1.061
  15       3.439    -3.320    -0.118     0.782     0.189     1.764
```

At Cu3, atom 13 of the table, the tensor's principal values are 46.52, 61.92 and -108.44 V/Å². As 1 V/Å² is 10²⁰ V/m², Vzz = -10.844×10²¹ V/m², and η = |4.652 − (6.192)|/10.844 = 0.14. Its coupling is C_Q = eQVzz/h = 0.02418 × (-220) × (-10.844) = 57.685 MHz.

| Site | Atoms | Vzz (10²¹ V/m²) | η |
| --- | --- | --- | --- |
| Na1 | 1 | +1.100 ± 0.062 | 0.53 ± <0.01 |
| Na2 | 1 | +0.905 ± 0.026 | 0.43 ± <0.01 |
| Cl1 | 1 | -2.159 ± 0.120 | 0.84 ± 0.05 |
| Cl2 | 1 | +10.840 ± 0.971 | 0.78 ± 0.01 |
| Cl3 | 1 | -6.857 ± 0.664 | 0.40 ± 0.05 |
| Cl4 | 1 | +13.441 ± 1.230 | 0.38 ± 0.03 |
| Cl5 | 1 | +8.131 ± 0.445 | 0.78 ± 0.01 |
| Cl6 | 1 | -13.087 ± 1.128 | 0.02 ± 0.01 |
| Cl7 | 1 | +17.625 ± 0.648 | 0.67 ± 0.01 |
| Cl8 | 1 | -6.986 ± 0.737 | 0.74 ± 0.01 |
| Cu1 | 1 | -2.941 ± 0.076 | 0.04 ± 0.02 |
| Cu2 | 1 | -2.730 ± 0.089 | 0.63 ± 0.19 |
| Cu3 | 1 | -10.844 ± 1.346 | 0.14 ± 0.01 |
| Cu4 | 1 | -5.034 ± 0.369 | 0.67 ± 0.08 |
| Te1 | 1 | +103.154 ± 2.708 | 0.73 ± <0.01 |

| Site | Nucleus | C_Q (MHz) | Lines with no applied or hyperfine field (MHz) |
| --- | --- | --- | --- |
| Na1 | ²³Na | +2.77 ± 0.16 | 1.45 |
| Na2 | ²³Na | +2.28 ± 0.06 | 1.17 |
| Cl1 | ³⁵Cl | +4.27 ± 0.24 | 2.37 |
| Cl2 | ³⁵Cl | -21.41 ± 1.92 | 11.74 |
| Cl3 | ³⁵Cl | +13.55 ± 1.31 | 6.95 |
| Cl4 | ³⁵Cl | -26.55 ± 2.43 | 13.59 |
| Cl5 | ³⁵Cl | -16.06 ± 0.88 | 8.80 |
| Cl6 | ³⁵Cl | +25.85 ± 2.23 | 12.93 |
| Cl7 | ³⁵Cl | -34.8 ± 1.3 | 18.7 |
| Cl8 | ³⁵Cl | +13.80 ± 1.46 | 7.51 |
| Cu1 | ⁶³Cu | +15.65 ± 0.41 | 7.83 |
| Cu2 | ⁶³Cu | +14.52 ± 0.48 | 7.73 |
| Cu3 | ⁶³Cu | +57.7 ± 7.2 | 28.9 |
| Cu4 | ⁶³Cu | +26.78 ± 1.96 | 14.36 |

A contact field is the valence coupling A_tot and the core's A_1c together. The table's values are r²SCAN's, but for its last column. At Cu3 the field is (10.764 + (-24.521)) × 0.665 = -9.15 T. A negative field opposes the cell's net magnetic moment. Moments are those inside a sphere round each atom.

| Site | Moment (μB) | Valence part (T) | Core part (T) | Contact field (T) | Largest dipolar part (T) | Contact field in LAK (T) |
| --- | --- | --- | --- | --- | --- | --- |
| Na1 | +0.000 | -0.05 | +0.00 | -0.05 ± 0.01 | +0.01 | -0.06 |
| Na2 | +0.000 | +0.02 | +0.00 | +0.02 ± <0.01 | +0.03 | +0.01 |
| Cl1 | +0.002 | +0.06 | -0.01 | +0.05 ± 0.04 | -0.05 | +0.09 |
| Cl2 | +0.066 | +2.68 | -0.27 | +2.41 ± 1.00 | +4.00 | +3.41 |
| Cl3 | +0.022 | +1.17 | -0.09 | +1.08 ± 0.31 | +0.68 | +1.38 |
| Cl4 | +0.069 | +1.73 | -0.30 | +1.43 ± 1.07 | +4.04 | +2.49 |
| Cl5 | +0.049 | +1.80 | -0.20 | +1.60 ± 0.68 | +2.83 | +2.28 |
| Cl6 | +0.051 | +1.72 | -0.22 | +1.50 ± 0.98 | +1.86 | +2.48 |
| Cl7 | +0.040 | +2.53 | -0.15 | +2.38 ± 0.54 | +2.25 | +2.92 |
| Cl8 | +0.011 | +0.48 | -0.05 | +0.44 ± 0.17 | -0.23 | +0.61 |
| Cu1 | +0.173 | +4.59 | -5.93 | -1.34 ± 0.90 | +2.05 | -0.44 |
| Cu2 | +0.257 | +5.30 | -8.83 | -3.54 ± 1.16 | -2.04 | -2.38 |
| Cu3 | +0.459 | +7.16 | -16.30 | -9.15 ± 0.91 | -14.97 | -10.05 |
| Cu4 | +0.036 | +0.60 | -1.28 | -0.68 ± 0.68 | -0.67 | -1.36 |
| Te1 | +0.015 | +2.53 | +0.08 | +2.61 ± 2.32 | -1.95 | +4.92 |

### CuCl2, a competing phase

Within 0.02 Å its space group is C2/m, and its cell of 3 atoms has these vectors in Å, which fix x, y and z: a₁ = (0.0000, -3.3003, 0.0000); a₂ = (-3.3645, 1.6501, -0.0174); a₃ = (-0.2568, 1.6501, -5.7148). Each atom's number in VASP's tables for this cell (a supercell has its own), its site and its fractional coordinates are:

```
  1 Cl1   0.27402 0.28554 0.26249
  2 Cl1   0.72598 0.71446 0.73751
  3 Cu1   0.00000 0.50000 0.50000
```

| Site | Atoms in the cell | Neighbours (within 1.2 times either atom's nearest, as they are or scaled by covalent radii, with no atom but hydrogen between; a cation among anions lists only those) |
| --- | --- | --- |
| Cl1 | 2 | 2 Cu at 2.28 Å |
| Cu1 | 1 | 4 Cl at 2.28 Å |

The main run is in r²SCAN, on a 8×7×4 mesh of k-points. Its settings, its last cycles and its gradients are:

```
ENCUT = 600
LASPH = True
EDIFF = 6e-07
ISMEAR = 0
SIGMA = 0.03
ISPIN = 2
METAGGA = R2SCAN
LEFG = True
LHYPERFINE = True
NGYROMAG = 1 1

       N       E                     dE             d eps       ncg     rms          rms(c)
DAV:  17    -0.251792124713E+02    0.11656E-05   -0.84156E-07 10192   0.323E-02    0.459E-03
DAV:  18    -0.251792086350E+02    0.38363E-05   -0.17794E-06 12560   0.642E-02    0.249E-03
DAV:  19    -0.251792089907E+02   -0.35568E-06   -0.28965E-07  8048   0.135E-02
   1 F= -.25179209E+02 E0= -.25179209E+02  d E =-.138137E-47  mag=     1.0000

Electric field gradients (V/A^2)
---------------------------------------------------------------------
 ion       V_xx      V_yy      V_zz      V_xy      V_xz      V_yz
---------------------------------------------------------------------
   1     -64.056    68.778    -4.722     0.000    63.267     0.000
   2     -64.056    68.778    -4.722     0.000    63.267     0.000
   3     -73.334    56.823    16.511    -0.009    77.145    -0.014
```

For an error bar it is repeated in LAK, on a 8×7×4 mesh of k-points. Its settings, its last cycles and its gradients are:

```
ENCUT = 600
LASPH = True
EDIFF = 6e-07
ISMEAR = 0
SIGMA = 0.03
ISPIN = 2
METAGGA = LAK
LEFG = True
LHYPERFINE = True
NGYROMAG = 1 1

       N       E                     dE             d eps       ncg     rms          rms(c)
DAV:  21     0.100484106377E+02    0.90031E-06   -0.11820E-07  7768   0.129E-02    0.105E-03
DAV:  22     0.100484098807E+02   -0.75693E-06   -0.74579E-08  7416   0.771E-03    0.499E-04
DAV:  23     0.100484102736E+02    0.39282E-06   -0.40062E-08  7016   0.687E-03
   1 F= 0.10048410E+02 E0= 0.10048410E+02  d E =-.315625E-55  mag=     1.0000

Electric field gradients (V/A^2)
---------------------------------------------------------------------
 ion       V_xx      V_yy      V_zz      V_xy      V_xz      V_yz
---------------------------------------------------------------------
   1     -59.155    65.178    -6.023     0.000    57.751     0.000
   2     -59.155    65.178    -6.023     0.000    57.751     0.000
   3     -80.706    63.239    17.467    -0.008    85.082    -0.013
```

In r²SCAN, every nucleus was given a gyromagnetic ratio of 1 MHz/T, so a coupling in MHz, times half of the cell's moment of 1.000 μB, is a field in tesla.

```
Fermi contact (isotropic) hyperfine coupling parameter (MHz)
 -------------------------------------------------------------
  ion      A_pw      A_1PS     A_1AE     A_1c      A_tot
 -------------------------------------------------------------
   1      -0.969    -0.906    13.941    -1.381    13.878
   2      -0.969    -0.906    13.941    -1.381    13.878
   3      21.543    21.527    10.269   -42.641    10.285

Dipolar hyperfine coupling parameters (MHz)
 ---------------------------------------------------------------------
  ion      A_xx      A_yy      A_zz      A_xy      A_xz      A_yz
 ---------------------------------------------------------------------
   1      -6.245     4.675     1.570    -0.000     6.848    -0.000
   2      -6.245     4.675     1.570    -0.000     6.848    -0.000
   3     -24.908    19.945     4.964    -0.000    25.754     0.000
```

In LAK, every nucleus was given a gyromagnetic ratio of 1 MHz/T, so a coupling in MHz, times half of the cell's moment of 1.000 μB, is a field in tesla.

```
Fermi contact (isotropic) hyperfine coupling parameter (MHz)
 -------------------------------------------------------------
  ion      A_pw      A_1PS     A_1AE     A_1c      A_tot
 -------------------------------------------------------------
   1      -0.874    -0.838    18.004    -1.262    17.968
   2      -0.874    -0.838    18.004    -1.262    17.968
   3      23.370    23.342     8.408   -46.344     8.436

Dipolar hyperfine coupling parameters (MHz)
 ---------------------------------------------------------------------
  ion      A_xx      A_yy      A_zz      A_xy      A_xz      A_yz
 ---------------------------------------------------------------------
   1      -5.705     4.554     1.151     0.000     6.054     0.000
   2      -5.705     4.554     1.151     0.000     6.054     0.000
   3     -25.799    20.625     5.173    -0.000    26.618     0.000
```

At Cu1, atom 3 of the table, the tensor's principal values are 56.82, 60.86 and -117.68 V/Å². As 1 V/Å² is 10²⁰ V/m², Vzz = -11.768×10²¹ V/m², and η = |5.682 − (6.086)|/11.768 = 0.03. Its coupling is C_Q = eQVzz/h = 0.02418 × (-220) × (-11.768) = 62.602 MHz.

| Site | Atoms | Vzz (10²¹ V/m²) | η |
| --- | --- | --- | --- |
| Cl1 | 2 | -10.427 ± 0.811 | 0.32 ± 0.04 |
| Cu1 | 1 | -11.768 ± 1.216 | 0.03 ± 0.01 |

| Site | Nucleus | C_Q (MHz) | Lines with no applied or hyperfine field (MHz) |
| --- | --- | --- | --- |
| Cl1 | ³⁵Cl | +20.60 ± 1.60 | 10.47 |
| Cu1 | ⁶³Cu | +62.6 ± 6.5 | 31.3 |

A contact field is the valence coupling A_tot and the core's A_1c together. The table's values are r²SCAN's, but for its last column. At Cu1 the field is (10.285 + (-42.641)) × 0.500 = -16.18 T. A negative field opposes the cell's net magnetic moment. Moments are those inside a sphere round each atom.

| Site | Moment (μB) | Valence part (T) | Core part (T) | Contact field (T) | Largest dipolar part (T) | Contact field in LAK (T) |
| --- | --- | --- | --- | --- | --- | --- |
| Cl1 | +0.171 | +6.94 | -0.69 | +6.25 ± 2.10 | -5.11 | +8.35 |
| Cu1 | +0.582 | +5.14 | -21.32 | -16.18 ± 2.78 | -19.87 | -18.95 |

### NaCl, a competing phase

Within 0.02 Å its space group is Fm-3m, and its cell of 2 atoms has these vectors in Å, which fix x, y and z: a₁ = (0.0000, 2.7758, 2.7758); a₂ = (2.7758, 0.0000, 2.7758); a₃ = (2.7758, 2.7758, 0.0000). Each atom's number in VASP's tables for this cell (a supercell has its own), its site and its fractional coordinates are:

```
  1 Na1   0.00000 0.00000 0.00000
  2 Cl1   0.50000 0.50000 0.50000
```

| Site | Atoms in the cell | Neighbours (within 1.2 times either atom's nearest, as they are or scaled by covalent radii, with no atom but hydrogen between; a cation among anions lists only those) |
| --- | --- | --- |
| Na1 | 1 | 6 Cl at 2.78 Å |
| Cl1 | 1 | 6 Na at 2.78 Å |

The main run is in r²SCAN, on a 7×7×7 mesh of k-points. Its settings, its last cycles and its gradients are:

```
ENCUT = 600
LASPH = True
EDIFF = 4e-07
ISMEAR = 0
SIGMA = 0.03
METAGGA = R2SCAN
LEFG = True

       N       E                     dE             d eps       ncg     rms          rms(c)
DAV:   7    -0.137950136227E+02   -0.16869E-05   -0.25936E-08   640   0.132E-03    0.198E-03
DAV:   8    -0.137950161306E+02   -0.25079E-05   -0.38473E-08   448   0.151E-03    0.479E-04
DAV:   9    -0.137950160781E+02    0.52550E-07   -0.12665E-09   352   0.282E-04
   1 F= -.13795016E+02 E0= -.13795016E+02  d E =-.590247E-26

Electric field gradients (V/A^2)
---------------------------------------------------------------------
 ion       V_xx      V_yy      V_zz      V_xy      V_xz      V_yz
---------------------------------------------------------------------
   1       0.000     0.000    -0.000    -0.001    -0.001    -0.001
   2      -0.000    -0.000     0.000     0.001     0.001     0.001
```

For an error bar it is repeated in LAK, on a 7×7×7 mesh of k-points. Its settings, its last cycles and its gradients are:

```
ENCUT = 600
LASPH = True
EDIFF = 4e-07
ISMEAR = 0
SIGMA = 0.03
METAGGA = LAK
LEFG = True

       N       E                     dE             d eps       ncg     rms          rms(c)
DAV:   8    -0.444564243424E+01    0.13988E-05   -0.34944E-08   528   0.143E-03    0.991E-04
DAV:   9    -0.444564117619E+01    0.12581E-05   -0.40587E-09   352   0.482E-04    0.265E-04
DAV:  10    -0.444564112826E+01    0.47927E-07   -0.39615E-10   416   0.145E-04
   1 F= -.44456411E+01 E0= -.44456411E+01  d E =-.292950E-34

Electric field gradients (V/A^2)
---------------------------------------------------------------------
 ion       V_xx      V_yy      V_zz      V_xy      V_xz      V_yz
---------------------------------------------------------------------
   1       0.000     0.000    -0.000    -0.000    -0.000    -0.000
   2      -0.000    -0.000     0.000     0.001     0.001     0.001
```

Every gradient is under 0.005×10²¹ V/m², which is the numerical noise.

| Site | Atoms | Vzz (10²¹ V/m²) | η |
| --- | --- | --- | --- |
| Na1 | 1 | +0.000 ± <0.001 | none |
| Cl1 | 1 | +0.000 ± <0.001 | none |

### CuCl, a competing phase

Within 0.02 Å its space group is F-43m, and its cell of 2 atoms has these vectors in Å, which fix x, y and z: a₁ = (0.0000, 2.6601, 2.6601); a₂ = (2.6601, 0.0000, 2.6601); a₃ = (2.6601, 2.6601, 0.0000). Each atom's number in VASP's tables for this cell (a supercell has its own), its site and its fractional coordinates are:

```
  1 Cl1   0.75000 0.75000 0.75000
  2 Cu1   0.00000 0.00000 0.00000
```

| Site | Atoms in the cell | Neighbours (within 1.2 times either atom's nearest, as they are or scaled by covalent radii, with no atom but hydrogen between; a cation among anions lists only those) |
| --- | --- | --- |
| Cl1 | 1 | 4 Cu at 2.30 Å |
| Cu1 | 1 | 4 Cl at 2.30 Å |

The main run is in r²SCAN, on a 8×8×8 mesh of k-points. Its settings, its last cycles and its gradients are:

```
ENCUT = 600
LASPH = True
EDIFF = 4e-07
ISMEAR = 0
SIGMA = 0.03
METAGGA = R2SCAN
LEFG = True

       N       E                     dE             d eps       ncg     rms          rms(c)
DAV:   8    -0.179949662432E+02    0.28820E-05   -0.56525E-07  1984   0.246E-02    0.281E-04
DAV:   9    -0.179949648550E+02    0.13882E-05   -0.61164E-08  1424   0.179E-03    0.233E-04
DAV:  10    -0.179949651328E+02   -0.27774E-06   -0.12371E-08  1520   0.371E-03
   1 F= -.17994965E+02 E0= -.17994965E+02  d E =-.125531-119

Electric field gradients (V/A^2)
---------------------------------------------------------------------
 ion       V_xx      V_yy      V_zz      V_xy      V_xz      V_yz
---------------------------------------------------------------------
   1       0.000     0.000    -0.000    -0.001    -0.001    -0.001
   2       0.000     0.000    -0.000     0.006     0.006     0.006
```

For an error bar it is repeated in LAK, on a 8×8×8 mesh of k-points. Its settings, its last cycles and its gradients are:

```
ENCUT = 600
LASPH = True
EDIFF = 4e-07
ISMEAR = 0
SIGMA = 0.03
METAGGA = LAK
LEFG = True

       N       E                     dE             d eps       ncg     rms          rms(c)
DAV:  10     0.106641807098E+02   -0.55862E-06   -0.19243E-08  1584   0.128E-03    0.377E-04
DAV:  11     0.106641811771E+02    0.46735E-06   -0.30929E-09  1440   0.761E-04    0.698E-05
DAV:  12     0.106641813568E+02    0.17972E-06   -0.12731E-09  1328   0.766E-04
   1 F= 0.10664181E+02 E0= 0.10664181E+02  d E =-.706854E-84

Electric field gradients (V/A^2)
---------------------------------------------------------------------
 ion       V_xx      V_yy      V_zz      V_xy      V_xz      V_yz
---------------------------------------------------------------------
   1       0.000     0.000    -0.000    -0.001    -0.001    -0.001
   2       0.000     0.000    -0.000     0.005     0.005     0.005
```

Every gradient is under 0.005×10²¹ V/m², which is the numerical noise.

| Site | Atoms | Vzz (10²¹ V/m²) | η |
| --- | --- | --- | --- |
| Cl1 | 1 | +0.000 ± <0.001 | none |
| Cu1 | 1 | +0.001 ± <0.001 | none |

### CuTe2Cl, a competing phase

Within 0.02 Å its space group is P21/c, and its cell of 16 atoms has these vectors in Å, which fix x, y and z: a₁ = (0.0000, -4.9831, 0.0000); a₂ = (-8.1670, 0.0000, -0.0026); a₃ = (-2.5661, 0.0000, -10.7357). Each atom's number in VASP's tables for this cell (a supercell has its own), its site and its fractional coordinates are:

```
  1 Cl1   0.10406 0.21188 0.37687
  2 Cl1   0.60406 0.28812 0.12313
  3 Cl1   0.89594 0.78812 0.62313
  4 Cl1   0.39594 0.71188 0.87687
  5 Cu1   0.85518 0.07652 0.25133
  6 Cu1   0.35518 0.42348 0.24867
  7 Cu1   0.14482 0.92348 0.74867
  8 Cu1   0.64482 0.57652 0.75133
  9 Te1   0.20586 0.94084 0.14097
 10 Te1   0.70586 0.55916 0.35903
 11 Te1   0.79414 0.05916 0.85903
 12 Te1   0.29414 0.44084 0.64097
 13 Te2   0.00990 0.62960 0.13497
 14 Te2   0.50990 0.87040 0.36503
 15 Te2   0.99010 0.37040 0.86503
 16 Te2   0.49010 0.12960 0.63497
```

| Site | Atoms in the cell | Neighbours (within 1.2 times either atom's nearest, as they are or scaled by covalent radii, with no atom but hydrogen between; a cation among anions lists only those) |
| --- | --- | --- |
| Cl1 | 4 | 2 Cu at 2.32 Å |
| Cu1 | 4 | 2 Cl at 2.32 Å; 2 Te at 2.53 Å |
| Te1 | 4 | 1 Cu at 2.53 Å; 2 Te at 2.74–2.84 Å |
| Te2 | 4 | 1 Cu at 2.53 Å; 2 Te at 2.74–2.84 Å |

The main run is in r²SCAN, on a 5×3×2 mesh of k-points. Its settings, its last cycles and its gradients are:

```
ENCUT = 600
LASPH = True
EDIFF = 3.2e-06
ISMEAR = 0
SIGMA = 0.03
METAGGA = R2SCAN
LEFG = True

       N       E                     dE             d eps       ncg     rms          rms(c)
DAV:  10    -0.276673135545E+03   -0.15623E-04   -0.29740E-06  1744   0.528E-02    0.153E-03
DAV:  11    -0.276673140999E+03   -0.54541E-05   -0.18724E-06  1584   0.484E-02    0.118E-03
DAV:  12    -0.276673142913E+03   -0.19139E-05   -0.12874E-06  1536   0.226E-02
   1 F= -.27667314E+03 E0= -.27667314E+03  d E =-.193919E-13

Electric field gradients (V/A^2)
---------------------------------------------------------------------
 ion       V_xx      V_yy      V_zz      V_xy      V_xz      V_yz
---------------------------------------------------------------------
   1       9.786    -6.914    -2.872    56.849    -1.704    11.336
   2       9.786    -6.914    -2.872   -56.849    -1.704   -11.336
   3       9.786    -6.914    -2.872    56.849    -1.704    11.336
   4       9.786    -6.914    -2.872   -56.849    -1.704   -11.336
   5     -11.513     9.993     1.520     1.663     0.969   -20.516
   6     -11.513     9.993     1.520    -1.663     0.969    20.516
   7     -11.513     9.993     1.520     1.663     0.969   -20.516
   8     -11.513     9.993     1.520    -1.663     0.969    20.516
   9     227.741  -216.220   -11.520   334.534   -46.003   446.562
  10     227.741  -216.220   -11.520  -334.534   -46.003  -446.562
  11     227.741  -216.220   -11.520   334.534   -46.003   446.562
  12     227.741  -216.220   -11.520  -334.534   -46.003  -446.562
  13     179.704  -193.089    13.385   333.056    66.125  -485.396
  14     179.704  -193.089    13.385  -333.056    66.125   485.396
  15     179.704  -193.089    13.385   333.056    66.125  -485.396
  16     179.704  -193.089    13.385  -333.056    66.125   485.396
```

For an error bar it is repeated in LAK, on a 5×3×2 mesh of k-points. Its settings, its last cycles and its gradients are:

```
ENCUT = 600
LASPH = True
EDIFF = 3.2e-06
ISMEAR = 0
SIGMA = 0.03
METAGGA = LAK
LEFG = True

       N       E                     dE             d eps       ncg     rms          rms(c)
DAV:  16     0.289167651083E+03    0.88269E-05   -0.68084E-05  2936   0.729E-02    0.432E-02
DAV:  17     0.289167647043E+03   -0.40397E-05   -0.17993E-06  1536   0.335E-02    0.440E-02
DAV:  18     0.289167649098E+03    0.20544E-05   -0.11208E-06  1536   0.274E-02
   1 F= 0.28916765E+03 E0= 0.28916765E+03  d E =-.342099E-26

Electric field gradients (V/A^2)
---------------------------------------------------------------------
 ion       V_xx      V_yy      V_zz      V_xy      V_xz      V_yz
---------------------------------------------------------------------
   1       7.589    -5.107    -2.482    53.198    -1.711     9.106
   2       7.589    -5.107    -2.482   -53.198    -1.711    -9.106
   3       7.589    -5.107    -2.482    53.198    -1.711     9.106
   4       7.589    -5.107    -2.482   -53.198    -1.711    -9.106
   5     -11.988    10.287     1.701     1.680     0.854   -18.040
   6     -11.988    10.287     1.701    -1.680     0.854    18.040
   7     -11.988    10.287     1.701     1.680     0.854   -18.040
   8     -11.988    10.287     1.701    -1.680     0.854    18.040
   9     232.250  -217.799   -14.451   329.786   -50.457   453.343
  10     232.250  -217.799   -14.451  -329.786   -50.457  -453.343
  11     232.250  -217.799   -14.451   329.786   -50.457   453.343
  12     232.250  -217.799   -14.451  -329.786   -50.457  -453.343
  13     182.037  -192.809    10.773   327.076    71.967  -493.434
  14     182.037  -192.809    10.773  -327.076    71.967   493.434
  15     182.037  -192.809    10.773   327.076    71.967  -493.434
  16     182.037  -192.809    10.773  -327.076    71.967   493.434
```

At Cu1, atom 5 of the table, the tensor's principal values are -10.79, -15.93 and 26.72 V/Å². As 1 V/Å² is 10²⁰ V/m², Vzz = 2.672×10²¹ V/m², and η = |-1.079 − (-1.593)|/2.672 = 0.19. Its coupling is C_Q = eQVzz/h = 0.02418 × (-220) × (2.672) = -14.213 MHz.

| Site | Atoms | Vzz (10²¹ V/m²) | η |
| --- | --- | --- | --- |
| Cl1 | 4 | +5.950 ± 0.429 | 0.94 ± <0.01 |
| Cu1 | 4 | +2.672 ± 0.216 | 0.19 ± 0.05 |
| Te1 | 4 | -66.916 ± 0.640 | 0.49 ± 0.02 |
| Te2 | 4 | -69.239 ± 0.638 | 0.47 ± 0.02 |

| Site | Nucleus | C_Q (MHz) | Lines with no applied or hyperfine field (MHz) |
| --- | --- | --- | --- |
| Cl1 | ³⁵Cl | -11.75 ± 0.85 | 6.69 |
| Cu1 | ⁶³Cu | -14.21 ± 1.15 | 7.15 |

### Mössbauer parameters from our DFT code

A Mössbauer spectrum senses three things at a nucleus. The electrons' density there moves the centre of the lines, which is the isomer shift. An electric field gradient splits them through the nucleus's quadrupole moment, and a magnetic field splits them through its magnetic moment.

The VASP runs don't give the electrons' total density at a nucleus, so a second plane-wave program, our DFT code, was given the same cell and atomic positions for S777 and CuTe2Cl. It was set to use r²SCAN and HSE06, a cutoff of 500 eV, Gaussian smearing and no spin–orbit coupling, with the atoms held still. Its PAW datasets are its own defaults, not VASP's. It was given no Hubbard U. Spins in S777 were collinear and started from the same moments as in VASP's runs for the field gradients. HSE06 wasn't run for S777, as this study leaves it out for a phase that is taken as a metal and has more than 12 atoms in its cell.

Our DFT code returns values at every nucleus. Those at Te, which this study treats as a Mössbauer element, are listed below, rounded and with the atoms numbered as in VASP's tables. The column 'density' is the electrons' density at the nucleus in e/Å³. The column 'spin' is the density of spin-up minus spin-down electrons there, inner shells included, in the same unit, and 'moment' is the atom's spin moment in μB. The last six columns are the Cartesian components of the electric field gradient in 10²¹ V/m².

```
S777, r²SCAN, 9×4×3 k-points, smearing of 0.1 eV
warnings on these values: gradients_without_spin_orbit, stability_check_not_made
atom site       density      spin  moment       xx       yy       zz       xy       xz       yz
  15 Te1    1467868.243    0.2965   0.008  -13.012   34.479  -21.468   -0.966    1.854  -94.937
```

```
CuTe2Cl, r²SCAN, 4×2×2 k-points, smearing of 0.03 eV
warnings on these values: gradients_without_spin_orbit
atom site       density       xx       yy       zz       xy       xz       yz
   9 Te1    1467849.475   23.527  -22.541   -0.986   34.626   -4.437   46.118
  10 Te1    1467849.475   23.527  -22.541   -0.986  -34.626   -4.437  -46.118
  11 Te1    1467849.475   23.527  -22.541   -0.986   34.626   -4.437   46.118
  12 Te1    1467849.475   23.527  -22.541   -0.986  -34.626   -4.437  -46.118
  13 Te2    1467853.669   18.740  -20.095    1.354   34.355    6.482  -50.099
  14 Te2    1467853.669   18.740  -20.095    1.354  -34.355    6.482   50.099
  15 Te2    1467853.669   18.740  -20.095    1.354   34.355    6.482  -50.099
  16 Te2    1467853.669   18.740  -20.095    1.354  -34.355    6.482   50.099

CuTe2Cl, HSE06, 4×2×2 k-points, smearing of 0.03 eV
warnings on these values: gradients_without_spin_orbit
atom site       density       xx       yy       zz       xy       xz       yz
   9 Te1    1466445.754   25.865  -25.379   -0.485   38.485   -6.658   51.742
  10 Te1    1466445.754   25.865  -25.379   -0.485  -38.485   -6.658  -51.742
  11 Te1    1466445.754   25.865  -25.379   -0.485   38.485   -6.658   51.742
  12 Te1    1466445.754   25.865  -25.379   -0.485  -38.485   -6.658  -51.742
  13 Te2    1466451.466   19.261  -22.981    3.720   37.991    9.105  -57.641
  14 Te2    1466451.466   19.261  -22.981    3.720  -37.991    9.105   57.641
  15 Te2    1466451.466   19.261  -22.981    3.720   37.991    9.105  -57.641
  16 Te2    1466451.466   19.261  -22.981    3.720  -37.991    9.105   57.641
```

The warning gradients_without_spin_orbit means that spin–orbit coupling, which was left out, can change the field gradients at and near heavy atoms. The warning stability_check_not_made means that the run didn't test whether a lower electronic state lies close to the one that it found.

Where a site has several atoms, its value is their mean. Where r²SCAN gives a and HSE06 gives b, the result is (a + b)/2 ± |a − b|/2. That ± shows how much the choice of functional matters. It leaves out any error that both runs share, such as from the structure or from the atoms' vibrations. A value that rests on one functional names it and has no ±, which doesn't make it more certain.

The isomer shift between two sites of one isotope is δ = α Δρ, where Δρ is the difference between the electrons' densities at their nuclei. The factor α depends on how the nucleus's size changes when it is excited, and can have either sign. These runs don't give α, so no shift is stated in mm/s, and whether a spectrometer would resolve two sites is left open. The ratios between one element's differences in density are still those between its differences in isomer shift. A measured line also moves with the atoms' vibrations (the second-order Doppler shift), which isn't included.

Nearly all of the density at a nucleus comes from the innermost shells, which bonding hardly changes, and its total depends on the functional. So a difference is only taken within one functional, from a calculated site that serves as the element's zero. The zero for Te is Te1 of CuTe2Cl. There r²SCAN's total minus HSE06's is 1467849.475 − 1466445.754 = +1403.721 e/Å³.

| Phase | Site | Atoms | r²SCAN | HSE06 | Density difference Δρ (e/Å³) |
| --- | --- | --- | --- | --- | --- |
| S777 | Te1 | 1 | 1467868.243 − 1467849.475 = +18.768 | none | +18.77 (r²SCAN) |
| CuTe2Cl | Te1 | 4 | 1467849.475 − 1467849.475 = +0.000 | 1466445.754 − 1466445.754 = +0.000 | 0 (by definition) |
| CuTe2Cl | Te2 | 4 | 1467853.669 − 1467849.475 = +4.194 | 1466451.466 − 1466445.754 = +5.712 | +4.95 ± 0.76 |

Between S777 and a competing phase, the two sites of Te in the table that an isomer shift would separate least are Te1 of S777 and Te2 of CuTe2Cl. Their difference is 1467868.243 − 1467853.669 = +14.574 e/Å³ in r²SCAN.

The field gradient sets the quadrupole splitting, and our DFT code's is a second program's value to set beside VASP's. Each atom's tensor above is diagonalised by itself, and the site's eigenvalues are named so that |Vzz| ≥ |Vyy| ≥ |Vxx|. The asymmetry is η = (Vxx − Vyy)/Vzz. The eigenvalues are in 10²¹ V/m².

| Phase | Site | Functional | Vxx | Vyy | Vzz | η |
| --- | --- | --- | --- | --- | --- | --- |
| S777 | Te1 | r²SCAN | -13.032 | -92.477 | +105.508 | (-13.032 − (-92.477))/105.508 = 0.753 |
| CuTe2Cl | Te1 | r²SCAN | +17.357 | +51.744 | -69.101 | (17.357 − 51.744)/(-69.101) = 0.498 |
| CuTe2Cl | Te1 | HSE06 | +21.232 | +56.625 | -77.856 | (21.232 − 56.625)/(-77.856) = 0.455 |
| CuTe2Cl | Te2 | r²SCAN | +18.793 | +52.617 | -71.411 | (18.793 − 52.617)/(-71.411) = 0.474 |
| CuTe2Cl | Te2 | HSE06 | +22.767 | +58.734 | -81.501 | (22.767 − 58.734)/(-81.501) = 0.441 |

Taken together, the runs give these gradients.

| Phase | Site | Atoms | Vzz (10²¹ V/m²) | η |
| --- | --- | --- | --- | --- |
| S777 | Te1 | 1 | +105.51 (r²SCAN) | 0.75 (r²SCAN) |
| CuTe2Cl | Te1 | 4 | -73.48 ± 4.38 | 0.48 ± 0.02 |
| CuTe2Cl | Te2 | 4 | -76.46 ± 5.05 | 0.46 ± 0.02 |

A spin density s at the nucleus makes the Fermi contact field B = (2/3) μ₀ μB s, which splits the lines magnetically while the spins are ordered. With SciPy's physical constants, 1 e/Å³ gives (2/3) × 1.25664×10⁻⁶ T m/A × 9.27401×10⁻²⁴ A m² × 10³⁰ m⁻³ = 7.769 T. No site here shows a moment of at least 0.5 μB on each atom in every run to give its field a direction, so only the size of s is used, and the field is written with no sign.

| Phase | Site | Atoms | Cell's starting spins | r²SCAN | Contact field (T) |
| --- | --- | --- | --- | --- | --- |
| S777 | Te1 | 1 | parallel | 7.769 × 0.2965 = 2.30 | 2.3 (r²SCAN) |

This is only the contact part of the hyperfine field. A measured splitting also holds the orbital and dipolar parts, which aren't included here. There is no row for CuTe2Cl, which ran without spin.

### Pictures

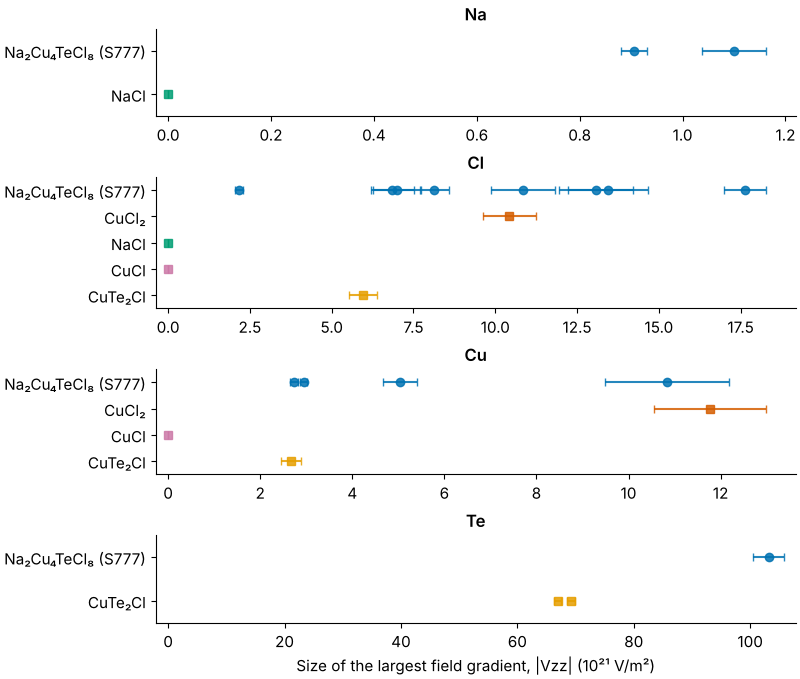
The size of the largest principal field gradient, |Vzz|, at each site of Na2Cu4TeCl8 (S777), as circles, and of its competing phases, as squares, in VASP's r²SCAN. A bar is the change to LAK. Each element has its own scale.

Each is the whole time from the start to the converged result. Like runs can differ several times over from one machine to another.

```
Our DFT code, r²SCAN, densities at the nuclei, Na2Cu4TeCl8 (S777), 15 atoms, 500 eV, 9×4×3 k-points: 1.6 min on 16 virtual CPU cores (Intel(R) Xeon(R) Processor @ 2.30GHz)
Our DFT code, r²SCAN, densities at the nuclei, CuTe2Cl, 16 atoms, 500 eV, 4×2×2 k-points: 0.10 min on 16 virtual CPU cores (Intel(R) Xeon(R) Processor)
Our DFT code, HSE06, densities at the nuclei, CuTe2Cl, 16 atoms, 500 eV, 4×2×2 k-points: 2.1 min on 16 virtual CPU cores (Intel(R) Xeon(R) Processor @ 2.30GHz)
```

Further known sources of error: the PAW files or their frozen cores.

## Core-level photoemission of Na2Cu4TeCl8, polymorph S777

A core electron's binding energy is the cost of taking it out, and has two parts. The first is the depth of its level in the ground state, which follows the electrostatic potential at the atom. The second is the energy that the other electrons gain as they screen the hole. The second's change between crystals can outweigh the first's, so both are calculated. What the hole adds to the depth is E(hole) − E(ground) + the level in that supercell + the images' correction, or in a metal less the Fermi level in place of that correction. Softer PAW files move the zero of all levels, so a supercell's level differs from that in the crystal's own cell.

The depths come from the crystal's own cell, in r²SCAN at a cutoff of 500 eV, on the structure that r²SCAN+rVV10 relaxed. They are repeated in LAK, a meta-GGA of another design, for an error bar. A level includes exchange and correlation, and feels the potential over its own shell, so its shifts differ from shell to shell, and from those of the electrostatic potential at the core. The holes are made one at a time in supercells, in the same functional at 450 eV with the atoms held, and with softer PAW files for the atoms that only screen. They are made on sites that are picked to differ in depth and in neighbours, and each other site takes the screening of the one that is most like it in both.

Every energy with a hole holds a constant of that atom's PAW file, so the sums below aren't binding energies, and only their differences between crystals or sites have meaning. Each crystal's energies are counted from its own valence top, or from its Fermi level if it has no gap. A spectrometer counts from the Fermi level, whose place in a gap depends on the sample, so a measurement would shift all of one insulator's lines together, and their spacings are the safer test. Spin–orbit partners, multiplets and satellites aren't calculated.

Polymorph S777 has the space group P1 and 15 atoms in its cell. Taken as metals: Na2Cu4TeCl8.

Spins in S777 are parallel (ferromagnetic), as relaxed, which need not be the lowest order; in CuCl2 are parallel (ferromagnetic), as relaxed, which need not be the lowest order. No phase here has a Hubbard U.

For reference, CuCl2, NaCl, CuCl and CuTe2Cl are relaxed in the same way and put through the same calculation. They made up the lowest mixture of competing phases at 0 K in the learned potential of the structure search. DFT may favour another mixture, so a sample that split could hold other phases, with other spectra.

### Na2Cu4TeCl8, polymorph S777

Within 0.02 Å its space group is P1, and its cell of 15 atoms has these vectors in Å, which fix x, y and z: a₁ = (3.7314, 0.0117, -0.0033); a₂ = (-0.3081, 8.9473, -0.0131); a₃ = (-1.8299, -0.6480, 9.7374). Each atom's number in VASP's tables for this cell (a supercell has its own), its site and its fractional coordinates are:

(This output is printed above, under “Field gradients and hyperfine fields at the nuclei of Na2Cu4TeCl8, polymorph S777”.)

(This table is printed above, under “Field gradients and hyperfine fields at the nuclei of Na2Cu4TeCl8, polymorph S777”.)

The ground state in r²SCAN, on a 9×4×4 mesh, where the Fermi level is at 2.2792 eV. Its core levels, by atom, are:

```
       N       E                     dE             d eps       ncg     rms          rms(c)
DAV:  26    -0.139075671693E+03   -0.79690E-06   -0.15463E-06 18944   0.238E-02
   1 F= -.13907567E+03 E0= -.13907038E+03  d E =-.105897E-01  mag=     1.3267

the core state eigenenergies are
   1-  1s  -1044.2208  2s    -53.4035
   2-  1s  -1044.3047  2s    -53.4831
   3-  1s  -2774.3391  2s   -252.4089  2p   -191.2949
   4-  1s  -2775.8144  2s   -253.8313  2p   -192.7221
   5-  1s  -2776.5272  2s   -254.5006  2p   -193.3954
   6-  1s  -2775.7329  2s   -253.7473  2p   -192.6384
   7-  1s  -2775.7787  2s   -253.7801  2p   -192.6724
   8-  1s  -2776.3408  2s   -254.3019  2p   -193.1975
   9-  1s  -2776.3235  2s   -254.3261  2p   -193.2185
  10-  1s  -2775.9279  2s   -253.9343  2p   -192.8259
  11-  1s  -8906.0930  2s  -1076.3498  2p   -932.0053
  12-  1s  -8906.3414  2s  -1076.6154  2p   -932.2690
  13-  1s  -8907.3157  2s  -1077.6377  2p   -933.2860
  14-  1s  -8906.8746  2s  -1077.2702  2p   -932.9154
  15-  1s -31739.2646  2s  -4888.6169  2p  -4394.2435  3s   -979.2658  3p   -817.3664
       3d   -572.7534  4s   -166.4166  4p   -115.6977  4d    -41.1152
```

The ground state in LAK, on a 9×4×4 mesh, where the Fermi level is at 2.5150 eV. Its core levels, by atom, are:

```
       N       E                     dE             d eps       ncg     rms          rms(c)
DAV:  25     0.638204632526E+02   -0.18322E-05   -0.26615E-06 19376   0.337E-02
   1 F= 0.63820463E+02 E0= 0.63824633E+02  d E =-.833891E-02  mag=     1.3308

the core state eigenenergies are
   1-  1s  -1045.7954  2s    -54.9569
   2-  1s  -1045.8532  2s    -55.0115
   3-  1s  -2779.1721  2s   -255.0675  2p   -193.8058
   4-  1s  -2780.5631  2s   -256.4319  2p   -195.1721
   5-  1s  -2781.2109  2s   -257.0456  2p   -195.7884
   6-  1s  -2780.4633  2s   -256.3351  2p   -195.0751
   7-  1s  -2780.5020  2s   -256.3682  2p   -195.1086
   8-  1s  -2781.0391  2s   -256.8609  2p   -195.6047
   9-  1s  -2781.1189  2s   -256.9743  2p   -195.7153
  10-  1s  -2780.6807  2s   -256.5343  2p   -195.2757
  11-  1s  -8917.4438  2s  -1081.6024  2p   -937.9861
  12-  1s  -8917.7369  2s  -1081.9161  2p   -938.2976
  13-  1s  -8918.9648  2s  -1083.2177  2p   -939.5905
  14-  1s  -8918.2620  2s  -1082.5520  2p   -938.9286
  15-  1s -31762.8152  2s  -4901.8573  2p  -4408.5615  3s   -984.4565  3p   -822.6921
       3d   -578.7241  4s   -168.9019  4p   -118.0854  4d    -43.0043
```

A level's depth is the Fermi level less its own energy:

| Site | Shell | Depth in r²SCAN (eV) | Depth in LAK (eV) |
| --- | --- | --- | --- |
| Na1 | 1s | 1046.500 | 1048.310 |
| Na2 | 1s | 1046.584 | 1048.368 |
| Cl1 | 2p | 193.574 | 196.321 |
| Cl2 | 2p | 195.001 | 197.687 |
| Cl3 | 2p | 195.675 | 198.303 |
| Cl4 | 2p | 194.918 | 197.590 |
| Cl5 | 2p | 194.952 | 197.624 |
| Cl6 | 2p | 195.477 | 198.120 |
| Cl7 | 2p | 195.498 | 198.230 |
| Cl8 | 2p | 195.105 | 197.791 |
| Cu1 | 2p | 934.284 | 940.501 |
| Cu2 | 2p | 934.548 | 940.813 |
| Cu3 | 2p | 935.565 | 942.106 |
| Cu4 | 2p | 935.195 | 941.444 |
| Te1 | 3d | 575.033 | 581.239 |

Its holes are made in a supercell of 45 atoms, in which a hole's images lie at least 9.8 Å away. It has no gap, so the electron stays in the cell, at the Fermi level.

A hole in Na1's 1s shell, on a 4×3×3 mesh, with a net moment of 4 μB before it. The settings with the hole are below, and then the last cycles without it and with it.

```
ENCUT = 450
LREAL = Auto
NBANDS = 187
ISMEAR = 0
SIGMA = 0.1
ISPIN = 2
NELECT = 331.0
METAGGA = R2SCAN
ICORELEVEL = 2
CLNT = 1
CLN = 1
CLL = 0
CLZ = 1

       N       E                     dE             d eps       ncg     rms          rms(c)
DAV:  22    -0.417162667653E+03    0.29248E-04   -0.61311E-04 17850   0.253E-01    0.537E-02
DAV:  23    -0.417162671209E+03   -0.35558E-05   -0.13737E-04 12255   0.932E-02
   1 F= -.41716267E+03 E0= -.41714638E+03  d E =-.325734E-01  mag=     3.9787
the core state eigenenergies are
   1-  1s  -1043.9992  2s    -53.1781

       N       E                     dE             d eps       ncg     rms          rms(c)
DAV:  19    -0.599169600858E+03    0.10113E-03   -0.62575E-05 11385   0.467E-02    0.144E-02
DAV:  20    -0.599169587844E+03    0.13013E-04   -0.30797E-05  9945   0.428E-02
   1 F= -.59916959E+03 E0= -.59913997E+03  d E =-.592363E-01  mag=     2.9991
```

VASP's list of core levels for the supercell without the hole has it at -1043.9992 eV, and that run has its Fermi level at 2.4884 eV. So the hole adds (-599.140) − (-417.146) + (-1043.999) − (2.488) = -1228.481 eV to the level's depth.

A hole in Na2's 1s shell, on a 4×3×3 mesh, with a net moment of 4 μB before it. The settings with the hole are below, and then the last cycles without it and with it.

```
ENCUT = 450
LREAL = Auto
NBANDS = 187
ISMEAR = 0
SIGMA = 0.1
ISPIN = 2
NELECT = 331.0
METAGGA = R2SCAN
ICORELEVEL = 2
CLNT = 1
CLN = 1
CLL = 0
CLZ = 1

       N       E                     dE             d eps       ncg     rms          rms(c)
DAV:  22    -0.417163343629E+03    0.30276E-04   -0.46373E-04 18660   0.241E-01    0.612E-02
DAV:  23    -0.417163348869E+03   -0.52398E-05   -0.14143E-04 11895   0.104E-01
   1 F= -.41716335E+03 E0= -.41714708E+03  d E =-.325448E-01  mag=     3.9788
the core state eigenenergies are
   1-  1s  -1044.0871  2s    -53.2619

       N       E                     dE             d eps       ncg     rms          rms(c)
DAV:  21    -0.599035357463E+03    0.64047E-04   -0.17863E-05 10320   0.220E-02    0.686E-03
DAV:  22    -0.599035387333E+03   -0.29870E-04   -0.87091E-06 10530   0.196E-02
   1 F= -.59903539E+03 E0= -.59901029E+03  d E =-.502020E-01  mag=     3.0003
```

VASP's list of core levels for the supercell without the hole has it at -1044.0871 eV, and that run has its Fermi level at 2.4888 eV. So the hole adds (-599.010) − (-417.147) + (-1044.087) − (2.489) = -1228.439 eV to the level's depth.

A hole in Cl1's 2p shell, on a 4×3×3 mesh, with a net moment of 4 μB before it. The settings with the hole are below, and then the last cycles without it and with it.

```
ENCUT = 450
LREAL = Auto
NBANDS = 184
ISMEAR = 0
SIGMA = 0.1
ISPIN = 2
METAGGA = R2SCAN
ICORELEVEL = 2
CLNT = 2
CLN = 2
CLL = 1
CLZ = 1
NELECT = 325.0

       N       E                     dE             d eps       ncg     rms          rms(c)
DAV:  22    -0.417206870346E+03    0.14165E-04   -0.58031E-04 20160   0.242E-01    0.737E-02
DAV:  23    -0.417206865057E+03    0.52886E-05   -0.19295E-04 14235   0.141E-01
   1 F= -.41720687E+03 E0= -.41719059E+03  d E =-.325562E-01  mag=     3.9787
the core state eigenenergies are
   7-  1s  -2774.1129  2s   -252.1792  2p   -191.0656

       N       E                     dE             d eps       ncg     rms          rms(c)
DAV:  17    -0.503535874233E+03   -0.46512E-04   -0.14639E-04 13350   0.120E-01    0.280E-02
DAV:  18    -0.503535878814E+03   -0.45806E-05   -0.36630E-05  9120   0.461E-02
   1 F= -.50353588E+03 E0= -.50350952E+03  d E =-.527194E-01  mag=     3.0003
```

VASP's list of core levels for the supercell without the hole has it at -191.0656 eV, and that run has its Fermi level at 2.4911 eV. So the hole adds (-503.510) − (-417.191) + (-191.066) − (2.491) = -279.876 eV to the level's depth.

A hole in Cl2's 2p shell, on a 4×3×3 mesh, with a net moment of 4 μB before it. The settings with the hole are below, and then the last cycles without it and with it.

```
ENCUT = 450
LREAL = Auto
NBANDS = 184
ISMEAR = 0
SIGMA = 0.1
ISPIN = 2
METAGGA = R2SCAN
ICORELEVEL = 2
CLNT = 2
CLN = 2
CLL = 1
CLZ = 1
NELECT = 325.0

       N       E                     dE             d eps       ncg     rms          rms(c)
DAV:  21    -0.417201934662E+03   -0.25853E-05   -0.14781E-03 20760   0.383E-01    0.994E-02
DAV:  22    -0.417201918246E+03    0.16416E-04   -0.30340E-04 16440   0.157E-01
   1 F= -.41720192E+03 E0= -.41718564E+03  d E =-.325598E-01  mag=     3.9787
the core state eigenenergies are
   7-  1s  -2775.5829  2s   -253.5981  2p   -192.4890

       N       E                     dE             d eps       ncg     rms          rms(c)
DAV:  21    -0.503054905643E+03   -0.55183E-04   -0.14805E-04 14235   0.105E-01    0.116E-01
DAV:  22    -0.503054900029E+03    0.56142E-05   -0.42174E-04 20250   0.136E-01
   1 F= -.50305490E+03 E0= -.50302422E+03  d E =-.613696E-01  mag=     2.6216
```

VASP's list of core levels for the supercell without the hole has it at -192.4890 eV, and that run has its Fermi level at 2.4905 eV. So the hole adds (-503.024) − (-417.186) + (-192.489) − (2.491) = -280.818 eV to the level's depth.

A hole in Cl3's 2p shell, on a 4×3×3 mesh, with a net moment of 4 μB before it. The settings with the hole are below, and then the last cycles without it and with it.

```
ENCUT = 450
LREAL = Auto
NBANDS = 184
ISMEAR = 0
SIGMA = 0.1
ISPIN = 2
METAGGA = R2SCAN
ICORELEVEL = 2
CLNT = 2
CLN = 2
CLL = 1
CLZ = 1
NELECT = 325.0

       N       E                     dE             d eps       ncg     rms          rms(c)
DAV:  22    -0.417202304914E+03    0.18093E-04   -0.61295E-04 19530   0.259E-01    0.791E-02
DAV:  23    -0.417202298638E+03    0.62759E-05   -0.21251E-04 14355   0.141E-01
   1 F= -.41720230E+03 E0= -.41718601E+03  d E =-.325711E-01  mag=     3.9786
the core state eigenenergies are
   7-  1s  -2776.3010  2s   -254.2749  2p   -193.1696

       N       E                     dE             d eps       ncg     rms          rms(c)
DAV:  17    -0.502631471580E+03   -0.46732E-04   -0.25119E-04 15285   0.172E-01    0.483E-02
DAV:  18    -0.502631499039E+03   -0.27459E-04   -0.96352E-05  9795   0.873E-02
   1 F= -.50263150E+03 E0= -.50260823E+03  d E =-.465320E-01  mag=     3.0008
```

VASP's list of core levels for the supercell without the hole has it at -193.1696 eV, and that run has its Fermi level at 2.4907 eV. So the hole adds (-502.608) − (-417.186) + (-193.170) − (2.491) = -281.083 eV to the level's depth.

A hole in Cl4's 2p shell, on a 4×3×3 mesh, with a net moment of 4 μB before it. The settings with the hole are below, and then the last cycles without it and with it.

```
ENCUT = 450
LREAL = Auto
NBANDS = 184
ISMEAR = 0
SIGMA = 0.1
ISPIN = 2
METAGGA = R2SCAN
ICORELEVEL = 2
CLNT = 2
CLN = 2
CLL = 1
CLZ = 1
NELECT = 325.0

       N       E                     dE             d eps       ncg     rms          rms(c)
DAV:  22    -0.417200923130E+03    0.18166E-04   -0.63014E-04 19995   0.247E-01    0.708E-02
DAV:  23    -0.417200925388E+03   -0.22578E-05   -0.16967E-04 12150   0.126E-01
   1 F= -.41720093E+03 E0= -.41718466E+03  d E =-.325385E-01  mag=     3.9787
the core state eigenenergies are
   7-  1s  -2775.4977  2s   -253.5115  2p   -192.4026

       N       E                     dE             d eps       ncg     rms          rms(c)
DAV:  23    -0.503275937003E+03   -0.97119E-04   -0.18779E-04 13530   0.169E-01    0.694E-02
DAV:  24    -0.503275942907E+03   -0.59040E-05   -0.28203E-04 18540   0.263E-01
   1 F= -.50327594E+03 E0= -.50324649E+03  d E =-.589108E-01  mag=     3.0001
```

VASP's list of core levels for the supercell without the hole has it at -192.4026 eV, and that run has its Fermi level at 2.4910 eV. So the hole adds (-503.246) − (-417.185) + (-192.403) − (2.491) = -280.955 eV to the level's depth.

A hole in Cl5's 2p shell, on a 4×3×3 mesh, with a net moment of 4 μB before it. The settings with the hole are below, and then the last cycles without it and with it.

```
ENCUT = 450
LREAL = Auto
NBANDS = 184
ISMEAR = 0
SIGMA = 0.1
ISPIN = 2
METAGGA = R2SCAN
ICORELEVEL = 2
CLNT = 2
CLN = 2
CLL = 1
CLZ = 1
NELECT = 325.0

       N       E                     dE             d eps       ncg     rms          rms(c)
DAV:  22    -0.417199566738E+03    0.19589E-04   -0.63528E-04 19995   0.279E-01    0.915E-02
DAV:  23    -0.417199558334E+03    0.84035E-05   -0.27457E-04 16170   0.152E-01
   1 F= -.41719956E+03 E0= -.41718328E+03  d E =-.325556E-01  mag=     3.9785
the core state eigenenergies are
   7-  1s  -2775.5282  2s   -253.5297  2p   -192.4219

       N       E                     dE             d eps       ncg     rms          rms(c)
DAV:  19    -0.503286119843E+03    0.54871E-04   -0.50299E-04 15510   0.242E-01    0.556E-02
DAV:  20    -0.503286120702E+03   -0.85905E-06   -0.14498E-04  9645   0.107E-01
   1 F= -.50328612E+03 E0= -.50325571E+03  d E =-.608250E-01  mag=     2.9990
```

VASP's list of core levels for the supercell without the hole has it at -192.4219 eV, and that run has its Fermi level at 2.4909 eV. So the hole adds (-503.256) − (-417.183) + (-192.422) − (2.491) = -280.985 eV to the level's depth.

A hole in Cl6's 2p shell, on a 4×3×3 mesh, with a net moment of 4 μB before it. The settings with the hole are below, and then the last cycles without it and with it.

```
ENCUT = 450
LREAL = Auto
NBANDS = 184
ISMEAR = 0
SIGMA = 0.1
ISPIN = 2
METAGGA = R2SCAN
ICORELEVEL = 2
CLNT = 2
CLN = 2
CLL = 1
CLZ = 1
NELECT = 325.0

       N       E                     dE             d eps       ncg     rms          rms(c)
DAV:  21    -0.417199992506E+03    0.29491E-04   -0.62866E-04 17790   0.232E-01    0.996E-02
DAV:  22    -0.417199978429E+03    0.14077E-04   -0.36198E-04 16380   0.206E-01
   1 F= -.41719998E+03 E0= -.41718371E+03  d E =-.325395E-01  mag=     3.9779
the core state eigenenergies are
   7-  1s  -2776.1112  2s   -254.0731  2p   -192.9686

       N       E                     dE             d eps       ncg     rms          rms(c)
DAV:  14    -0.502798688223E+03   -0.82382E-04   -0.17480E-03 22620   0.318E-01    0.926E-02
DAV:  15    -0.502798674217E+03    0.14007E-04   -0.28574E-04 16425   0.163E-01
   1 F= -.50279867E+03 E0= -.50278768E+03  d E =-.219801E-01  mag=     2.9996
```

VASP's list of core levels for the supercell without the hole has it at -192.9686 eV, and that run has its Fermi level at 2.4910 eV. So the hole adds (-502.788) − (-417.184) + (-192.969) − (2.491) = -281.064 eV to the level's depth.

A hole in Cl7's 2p shell, on a 4×3×3 mesh, with a net moment of 4 μB before it. The settings with the hole are below, and then the last cycles without it and with it.

```
ENCUT = 450
LREAL = Auto
NBANDS = 184
ISMEAR = 0
SIGMA = 0.1
ISPIN = 2
METAGGA = R2SCAN
ICORELEVEL = 2
CLNT = 2
CLN = 2
CLL = 1
CLZ = 1
NELECT = 325.0

       N       E                     dE             d eps       ncg     rms          rms(c)
DAV:  21    -0.417199524927E+03    0.86140E-04   -0.12177E-03 19125   0.412E-01    0.108E-01
DAV:  22    -0.417199514893E+03    0.10034E-04   -0.44479E-04 19095   0.183E-01
   1 F= -.41719951E+03 E0= -.41718321E+03  d E =-.326010E-01  mag=     3.9776
the core state eigenenergies are
   7-  1s  -2776.0929  2s   -254.0946  2p   -192.9871

       N       E                     dE             d eps       ncg     rms          rms(c)
DAV:  16    -0.502894702510E+03    0.93730E-05   -0.75940E-04 21690   0.263E-01    0.108E-01
DAV:  17    -0.502894673883E+03    0.28627E-04   -0.41735E-04 19740   0.183E-01
   1 F= -.50289467E+03 E0= -.50286591E+03  d E =-.575344E-01  mag=     3.0017
```

VASP's list of core levels for the supercell without the hole has it at -192.9871 eV, and that run has its Fermi level at 2.4903 eV. So the hole adds (-502.866) − (-417.183) + (-192.987) − (2.490) = -281.160 eV to the level's depth.

A hole in Cl8's 2p shell, on a 4×3×3 mesh, with a net moment of 4 μB before it. The settings with the hole are below, and then the last cycles without it and with it.

```
ENCUT = 450
LREAL = Auto
NBANDS = 184
ISMEAR = 0
SIGMA = 0.1
ISPIN = 2
METAGGA = R2SCAN
ICORELEVEL = 2
CLNT = 2
CLN = 2
CLL = 1
CLZ = 1
NELECT = 325.0

       N       E                     dE             d eps       ncg     rms          rms(c)
DAV:  21    -0.417202435963E+03    0.15793E-04   -0.12468E-03 20820   0.315E-01    0.732E-02
DAV:  22    -0.417202437279E+03   -0.13159E-05   -0.21446E-04 15585   0.113E-01
   1 F= -.41720244E+03 E0= -.41718615E+03  d E =-.325758E-01  mag=     3.9785
the core state eigenenergies are
   7-  1s  -2775.6999  2s   -253.7047  2p   -192.5964

       N       E                     dE             d eps       ncg     rms          rms(c)
DAV:  15    -0.502716907809E+03   -0.35364E-04   -0.99855E-04 22440   0.223E-01    0.979E-02
DAV:  16    -0.502716928941E+03   -0.21132E-04   -0.37901E-04 14520   0.230E-01
   1 F= -.50271693E+03 E0= -.50269453E+03  d E =-.448069E-01  mag=     3.0013
```

VASP's list of core levels for the supercell without the hole has it at -192.5964 eV, and that run has its Fermi level at 2.4907 eV. So the hole adds (-502.695) − (-417.186) + (-192.596) − (2.491) = -280.596 eV to the level's depth.

A hole in Cu1's 2p shell, on a 4×3×3 mesh, with a net moment of 4 μB before it. The settings with the hole are below, and then the last cycles without it and with it.

```
ENCUT = 450
LREAL = Auto
NBANDS = 188
ISMEAR = 0
SIGMA = 0.1
ISPIN = 2
NELECT = 333.0
METAGGA = R2SCAN
ICORELEVEL = 2
CLNT = 3
CLN = 2
CLL = 1
CLZ = 1

       N       E                     dE             d eps       ncg     rms          rms(c)
DAV:  23    -0.417193211525E+03    0.10676E-04   -0.45989E-04 22395   0.246E-01    0.387E-02
DAV:  24    -0.417193211865E+03   -0.33955E-06   -0.46852E-05  9855   0.923E-02
   1 F= -.41719321E+03 E0= -.41717695E+03  d E =-.325317E-01  mag=     3.9791
the core state eigenenergies are
  31-  1s  -8906.2625  2s  -1076.3641  2p   -932.0402

       N       E                     dE             d eps       ncg     rms          rms(c)
DAV:  17    -0.104923165988E+04   -0.21773E-04   -0.16359E-03 25710   0.321E-01    0.109E-01
DAV:  18    -0.104923165984E+04    0.40673E-07   -0.34684E-04 18300   0.228E-01
   1 F= -.10492317E+04 E0= -.10492108E+04  d E =-.416409E-01  mag=     3.0011
```

VASP's list of core levels for the supercell without the hole has it at -932.0402 eV, and that run has its Fermi level at 2.4991 eV. So the hole adds (-1049.211) − (-417.177) + (-932.040) − (2.499) = -1566.573 eV to the level's depth.

A hole in Cu2's 2p shell, on a 4×3×3 mesh, with a net moment of 4 μB before it. The settings with the hole are below, and then the last cycles without it and with it.

```
ENCUT = 450
LREAL = Auto
NBANDS = 188
ISMEAR = 0
SIGMA = 0.1
ISPIN = 2
NELECT = 333.0
METAGGA = R2SCAN
ICORELEVEL = 2
CLNT = 3
CLN = 2
CLL = 1
CLZ = 1

       N       E                     dE             d eps       ncg     rms          rms(c)
DAV:  22    -0.417195268043E+03   -0.49050E-05   -0.78847E-04 21495   0.217E-01    0.738E-02
DAV:  23    -0.417195256383E+03    0.11660E-04   -0.15679E-04 13440   0.166E-01
   1 F= -.41719526E+03 E0= -.41717910E+03  d E =-.323221E-01  mag=     3.9789
the core state eigenenergies are
  31-  1s  -8906.5168  2s  -1076.6350  2p   -932.3093

       N       E                     dE             d eps       ncg     rms          rms(c)
DAV:  17    -0.104936231580E+04   -0.18759E-04   -0.71911E-04 19740   0.393E-01    0.874E-02
DAV:  18    -0.104936231510E+04    0.69253E-06   -0.18046E-04 14640   0.121E-01
   1 F= -.10493623E+04 E0= -.10493446E+04  d E =-.354218E-01  mag=     2.9976
```

VASP's list of core levels for the supercell without the hole has it at -932.3093 eV, and that run has its Fermi level at 2.4998 eV. So the hole adds (-1049.345) − (-417.179) + (-932.309) − (2.500) = -1566.975 eV to the level's depth.

A hole in Cu3's 2p shell, on a 4×3×3 mesh, with a net moment of 4 μB before it. The settings with the hole are below, and then the last cycles without it and with it.

```
ENCUT = 450
LREAL = Auto
NBANDS = 188
ISMEAR = 0
SIGMA = 0.1
ISPIN = 2
NELECT = 333.0
METAGGA = R2SCAN
ICORELEVEL = 2
CLNT = 3
CLN = 2
CLL = 1
CLZ = 1

       N       E                     dE             d eps       ncg     rms          rms(c)
DAV:  22    -0.417206880541E+03    0.13888E-04   -0.63336E-04 18300   0.203E-01    0.743E-02
DAV:  23    -0.417206879259E+03    0.12821E-05   -0.19849E-04 15195   0.188E-01
   1 F= -.41720688E+03 E0= -.41719087E+03  d E =-.320259E-01  mag=     3.9794
the core state eigenenergies are
  31-  1s  -8907.4695  2s  -1077.6355  2p   -933.3044

       N       E                     dE             d eps       ncg     rms          rms(c)
DAV:  17    -0.104950098212E+04    0.58016E-04   -0.15597E-03 26550   0.269E-01    0.871E-02
DAV:  18    -0.104950099285E+04   -0.10725E-04   -0.18539E-04 14055   0.937E-02
   1 F= -.10495010E+04 E0= -.10494861E+04  d E =-.298359E-01  mag=     2.9907
```

VASP's list of core levels for the supercell without the hole has it at -933.3044 eV, and that run has its Fermi level at 2.5019 eV. So the hole adds (-1049.486) − (-417.191) + (-933.304) − (2.502) = -1568.102 eV to the level's depth.

A hole in Cu4's 2p shell, on a 4×3×3 mesh, with a net moment of 4 μB before it. The settings with the hole are below, and then the last cycles without it and with it.

```
ENCUT = 450
LREAL = Auto
NBANDS = 188
ISMEAR = 0
SIGMA = 0.1
ISPIN = 2
NELECT = 333.0
METAGGA = R2SCAN
ICORELEVEL = 2
CLNT = 3
CLN = 2
CLL = 1
CLZ = 1

       N       E                     dE             d eps       ncg     rms          rms(c)
DAV:  23    -0.417196265732E+03    0.31967E-05   -0.49151E-04 22170   0.215E-01    0.653E-02
DAV:  24    -0.417196268431E+03   -0.26987E-05   -0.11420E-04 10860   0.143E-01
   1 F= -.41719627E+03 E0= -.41717987E+03  d E =-.327883E-01  mag=     3.9774
the core state eigenenergies are
  31-  1s  -8907.0329  2s  -1077.2714  2p   -932.9373

       N       E                     dE             d eps       ncg     rms          rms(c)
DAV:  15    -0.104854228489E+04    0.24942E-03   -0.80681E-04 21540   0.333E-01    0.173E-01
DAV:  16    -0.104854224787E+04    0.37021E-04   -0.38489E-04 17190   0.229E-01
   1 F= -.10485422E+04 E0= -.10485134E+04  d E =-.577210E-01  mag=     3.0962
```

VASP's list of core levels for the supercell without the hole has it at -932.9373 eV, and that run has its Fermi level at 2.5001 eV. So the hole adds (-1048.513) − (-417.180) + (-932.937) − (2.500) = -1566.771 eV to the level's depth.

A hole in Te1's 3d shell, on a 4×3×3 mesh, with a net moment of 4 μB before it. The settings with the hole are below, and then the last cycles without it and with it.

```
ENCUT = 450
LREAL = Auto
NBANDS = 184
ISMEAR = 0
SIGMA = 0.1
ISPIN = 2
METAGGA = R2SCAN
ICORELEVEL = 2
CLNT = 4
CLN = 3
CLL = 2
CLZ = 1
NELECT = 325.0

       N       E                     dE             d eps       ncg     rms          rms(c)
DAV:  21    -0.417221983125E+03    0.73682E-05   -0.10572E-03 19605   0.295E-01    0.982E-02
DAV:  22    -0.417221968211E+03    0.14915E-04   -0.36415E-04 16785   0.203E-01
   1 F= -.41722197E+03 E0= -.41720569E+03  d E =-.325639E-01  mag=     3.9787
the core state eigenenergies are
  43-  1s -31739.0360  2s  -4888.3882  2p  -4394.0148  3s   -979.0366  3p   -817.1372
       3d   -572.5243  4s   -166.1867  4p   -115.4677  4d    -40.8849

       N       E                     dE             d eps       ncg     rms          rms(c)
DAV:  19    -0.381529409592E+03   -0.11252E-03   -0.78968E-04 21270   0.176E-01    0.492E-02
DAV:  20    -0.381529443733E+03   -0.34141E-04   -0.11264E-04 11595   0.843E-02
   1 F= -.38152944E+03 E0= -.38150167E+03  d E =-.555529E-01  mag=     3.0438
```

VASP's list of core levels for the supercell without the hole has it at -572.5243 eV, and that run has its Fermi level at 2.4980 eV. So the hole adds (-381.502) − (-417.206) + (-572.524) − (2.498) = -539.318 eV to the level's depth.

| Site | Depth (eV) | Hole taken from | What it adds (eV) | Sum (eV) |
| --- | --- | --- | --- | --- |
| Na1 | 1046.500 | Na1 | -1228.481 | -181.981 |
| Na2 | 1046.584 | Na2 | -1228.439 | -181.855 |
| Cl1 | 193.574 | Cl1 | -279.876 | -86.302 |
| Cl2 | 195.001 | Cl2 | -280.818 | -85.817 |
| Cl3 | 195.675 | Cl3 | -281.083 | -85.408 |
| Cl4 | 194.918 | Cl4 | -280.955 | -86.038 |
| Cl5 | 194.952 | Cl5 | -280.985 | -86.034 |
| Cl6 | 195.477 | Cl6 | -281.064 | -85.587 |
| Cl7 | 195.498 | Cl7 | -281.160 | -85.662 |
| Cl8 | 195.105 | Cl8 | -280.596 | -85.490 |
| Cu1 | 934.284 | Cu1 | -1566.573 | -632.289 |
| Cu2 | 934.548 | Cu2 | -1566.975 | -632.426 |
| Cu3 | 935.565 | Cu3 | -1568.102 | -632.536 |
| Cu4 | 935.195 | Cu4 | -1566.771 | -631.576 |
| Te1 | 575.033 | Te1 | -539.318 | 35.714 |

### CuCl2, a competing phase

Within 0.02 Å its space group is C2/m, and its cell of 3 atoms has these vectors in Å, which fix x, y and z: a₁ = (0.0000, -3.3003, 0.0000); a₂ = (-3.3645, 1.6501, -0.0174); a₃ = (-0.2568, 1.6501, -5.7148). Each atom's number in VASP's tables for this cell (a supercell has its own), its site and its fractional coordinates are:

```
  1 Cl1   0.27402 0.28554 0.26249
  2 Cl1   0.72598 0.71446 0.73751
  3 Cu1   0.00000 0.50000 0.50000
```

| Site | Atoms in the cell | Neighbours (within 1.2 times either atom's nearest, as they are or scaled by covalent radii, with no atom but hydrogen between; a cation among anions lists only those) |
| --- | --- | --- |
| Cl1 | 2 | 2 Cu at 2.28 Å |
| Cu1 | 1 | 4 Cl at 2.28 Å |

The ground state in r²SCAN, on a 8×7×4 mesh, where the highest filled level is at 1.3743 and the lowest empty one at 2.0896 eV. Its core levels, by atom, are:

```
       N       E                     dE             d eps       ncg     rms          rms(c)
DAV:  17    -0.251462013897E+02    0.38944E-06   -0.26935E-06 14560   0.560E-02
   1 F= -.25146201E+02 E0= -.25146201E+02  d E =-.789694E-46  mag=     1.0000

the core state eigenenergies are
   1-  1s  -2776.1216  2s   -254.1268  2p   -193.0188
   2-  1s  -2776.1216  2s   -254.1268  2p   -193.0188
   3-  1s  -8908.2266  2s  -1078.6522  2p   -934.2917
```

The ground state in LAK, on a 8×7×4 mesh, where the highest filled level is at 1.3619 and the lowest empty one at 2.3871 eV. Its core levels, by atom, are:

```
       N       E                     dE             d eps       ncg     rms          rms(c)
DAV:  20     0.100723371283E+02    0.53772E-06   -0.10869E-07  8336   0.130E-02
   1 F= 0.10072337E+02 E0= 0.10072337E+02  d E =-.183217E-58  mag=     1.0000

the core state eigenenergies are
   1-  1s  -2780.8346  2s   -256.7000  2p   -195.4403
   2-  1s  -2780.8346  2s   -256.7000  2p   -195.4403
   3-  1s  -8919.8935  2s  -1084.2552  2p   -940.6184
```

A level's depth is the highest filled level less its own energy:

| Site | Shell | Depth in r²SCAN (eV) | Depth in LAK (eV) |
| --- | --- | --- | --- |
| Cl1 | 2p | 194.393 | 196.802 |
| Cu1 | 2p | 935.666 | 941.980 |

Its holes are made in a supercell of 27 atoms, in which a hole's images lie at least 8.8 Å away. The electron leaves the cell, whose charge a uniform background cancels.

The charge's images are screened by the electrons' permittivity, which r²SCAN gives, for independent particles and at zero frequency, as:

```
  frequency dependent      REAL DIELECTRIC FUNCTION (independent particle, no local field effects) density-density
     E(ev)        X           Y           Z          XY          YZ          ZX
  --------------------------------------------------------------------------------------------------------------
    0.000000    3.860803    5.693675    4.594067   -0.000000   -0.000000    0.608958
```

With it, Ewald's sum for a point charge in this supercell gives 0.537 eV, which the images have taken off the hole's energy and is added back.

A hole in Cl1's 2p shell, on a 3×3×3 mesh, with a net moment of 9 μB before it. The net moment is held, since making a hole flips no spin. The settings with the hole are below, and then the last cycles without it and with it.

```
ENCUT = 450
LREAL = Auto
NBANDS = 125
ISMEAR = 0
SIGMA = 0.03
ISPIN = 2
METAGGA = R2SCAN
ICORELEVEL = 2
CLNT = 1
CLN = 2
CLL = 1
CLZ = 1
NELECT = 225.0
NUPDOWN = 9

       N       E                     dE             d eps       ncg     rms          rms(c)
DAV:  16    -0.225903259739E+03   -0.14147E-03   -0.66506E-05  5000   0.977E-02    0.242E-02
DAV:  17    -0.225903278247E+03   -0.18508E-04   -0.38853E-05  4528   0.556E-02
   1 F= -.22590328E+03 E0= -.22590328E+03  d E =-.233102E-21  mag=     9.0000
the core state eigenenergies are
   1-  1s  -2775.9136  2s   -253.9187  2p   -192.8107

       N       E                     dE             d eps       ncg     rms          rms(c)
DAV:  14    -0.314273126941E+03   -0.78953E-04   -0.28964E-04  9480   0.993E-02    0.357E-02
DAV:  15    -0.314273126868E+03    0.72934E-07   -0.32588E-05  4728   0.487E-02
   1 F= -.31427313E+03 E0= -.31427313E+03  d E =-.470293E-11  mag=     9.0000
```

VASP's list of core levels for the supercell without the hole has it at -192.8107 eV. So the hole adds (-314.273) − (-225.903) + (-192.811) + 0.537 = -280.643 eV to the level's depth.

A hole in Cu1's 2p shell, on a 3×3×3 mesh, with a net moment of 9 μB before it. The atom's own moment goes from 0.58 to 0.00 μB. The net moment is held, since making a hole flips no spin. The hole pulls an empty level down to the valence top or below it, and the gap, which is negative if an empty level of one spin lies under a filled one of the other, goes from 0.67 to -0.35 eV. Electrons flow into that level, and the charge may spread. The settings with the hole are below, and then the last cycles without it and with it.

```
ENCUT = 450
LREAL = Auto
NBANDS = 129
ISMEAR = 0
SIGMA = 0.1
ISPIN = 2
NELECT = 233.0
METAGGA = R2SCAN
ICORELEVEL = 2
CLNT = 2
CLN = 2
CLL = 1
CLZ = 1
NUPDOWN = 9

       N       E                     dE             d eps       ncg     rms          rms(c)
DAV:  17    -0.225939330668E+03   -0.54363E-04   -0.61341E-05  4688   0.106E-01    0.169E-02
DAV:  18    -0.225939335062E+03   -0.43946E-05   -0.37078E-05  4368   0.157E-01
   1 F= -.22593934E+03 E0= -.22593934E+03  d E =-.674704E-07  mag=     9.0000
the core state eigenenergies are
  19-  1s  -8908.3742  2s  -1078.6424  2p   -934.3026

       N       E                     dE             d eps       ncg     rms          rms(c)
DAV:  14    -0.859360716746E+03   -0.79406E-04   -0.54737E-04 12328   0.231E-01    0.550E-02
DAV:  15    -0.859360728135E+03   -0.11390E-04   -0.13859E-04  7072   0.238E-01
   1 F= -.85936073E+03 E0= -.85932777E+03  d E =-.659220E-01  mag=     9.0000
```

VASP's list of core levels for the supercell without the hole has it at -934.3026 eV. So the hole adds (-859.328) − (-225.939) + (-934.303) + 0.537 = -1567.154 eV to the level's depth.

| Site | Depth (eV) | Hole taken from | What it adds (eV) | Sum (eV) |
| --- | --- | --- | --- | --- |
| Cl1 | 194.393 | Cl1 | -280.643 | -86.250 |
| Cu1 | 935.666 | Cu1 | -1567.154 | -631.488 |

### NaCl, a competing phase

Within 0.02 Å its space group is Fm-3m, and its cell of 2 atoms has these vectors in Å, which fix x, y and z: a₁ = (0.0000, 2.7758, 2.7758); a₂ = (2.7758, 0.0000, 2.7758); a₃ = (2.7758, 2.7758, 0.0000). Each atom's number in VASP's tables for this cell (a supercell has its own), its site and its fractional coordinates are:

```
  1 Na1   0.00000 0.00000 0.00000
  2 Cl1   0.50000 0.50000 0.50000
```

| Site | Atoms in the cell | Neighbours (within 1.2 times either atom's nearest, as they are or scaled by covalent radii, with no atom but hydrogen between; a cation among anions lists only those) |
| --- | --- | --- |
| Na1 | 1 | 6 Cl at 2.78 Å |
| Cl1 | 1 | 6 Na at 2.78 Å |

The ground state in r²SCAN, on a 7×7×7 mesh, where the highest filled level is at -1.0535 and the lowest empty one at 5.0819 eV. Its core levels, by atom, are:

```
       N       E                     dE             d eps       ncg     rms          rms(c)
DAV:   8    -0.137903104329E+02    0.25616E-06   -0.85076E-09   448   0.825E-04
   1 F= -.13790310E+02 E0= -.13790310E+02  d E =-.148734E-22

the core state eigenenergies are
   1-  1s  -1045.6525  2s    -54.8199
   2-  1s  -2776.3074  2s   -254.3676  2p   -193.2544
```

The ground state in LAK, on a 7×7×7 mesh, where the highest filled level is at -1.1450 and the lowest empty one at 5.1224 eV. Its core levels, by atom, are:

```
       N       E                     dE             d eps       ncg     rms          rms(c)
DAV:   9    -0.445222402771E+01    0.19432E-06   -0.21510E-09   416   0.276E-04
   1 F= -.44522240E+01 E0= -.44522240E+01  d E =-.213831E-33

the core state eigenenergies are
   1-  1s  -1047.3194  2s    -56.4704
   2-  1s  -2781.2465  2s   -257.1308  2p   -195.8700
```

A level's depth is the highest filled level less its own energy:

| Site | Shell | Depth in r²SCAN (eV) | Depth in LAK (eV) |
| --- | --- | --- | --- |
| Na1 | 1s | 1044.599 | 1046.174 |
| Cl1 | 2p | 192.201 | 194.725 |

Its holes are made in a supercell of 26 atoms, in which a hole's images lie at least 8.8 Å away. The electron leaves the cell, whose charge a uniform background cancels.

The charge's images are screened by the electrons' permittivity, which r²SCAN gives, for independent particles and at zero frequency, as:

```
  frequency dependent      REAL DIELECTRIC FUNCTION (independent particle, no local field effects) density-density
     E(ev)        X           Y           Z          XY          YZ          ZX
  --------------------------------------------------------------------------------------------------------------
    0.000000    2.571841    2.571841    2.571841    0.000000    0.000000    0.000000
```

With it, Ewald's sum for a point charge in this supercell gives 0.982 eV, which the images have taken off the hole's energy and is added back.

A hole in Na1's 1s shell, on a 3×3×3 mesh. The settings with the hole are below, and then the last cycles without it and with it.

```
ENCUT = 450
LREAL = Auto
NBANDS = 63
ISMEAR = 0
SIGMA = 0.03
NELECT = 110.0
METAGGA = R2SCAN
ICORELEVEL = 2
CLNT = 1
CLN = 1
CLL = 0
CLZ = 1

       N       E                     dE             d eps       ncg     rms          rms(c)
DAV:   6    -0.179694628144E+03    0.39939E-04   -0.14876E-05   568   0.212E-02    0.149E-02
DAV:   7    -0.179694625895E+03    0.22498E-05   -0.31337E-06   528   0.104E-02
   1 F= -.17969463E+03 E0= -.17969463E+03  d E =-.312671E-21
the core state eigenenergies are
   1-  1s  -1045.2795  2s    -54.4421

       N       E                     dE             d eps       ncg     rms          rms(c)
DAV:  15    -0.363232370598E+03   -0.62649E-04   -0.73965E-05   680   0.215E-02    0.302E-02
DAV:  16    -0.363232373754E+03   -0.31560E-05   -0.24220E-05   696   0.216E-02
   1 F= -.36323237E+03 E0= -.36323237E+03  d E =-.412772E-33
```

VASP's list of core levels for the supercell without the hole has it at -1045.2795 eV. So the hole adds (-363.232) − (-179.695) + (-1045.280) + 0.982 = -1227.835 eV to the level's depth.

A hole in Cl1's 2p shell, on a 3×3×3 mesh. The settings with the hole are below, and then the last cycles without it and with it.

```
ENCUT = 450
LREAL = Auto
NBANDS = 60
ISMEAR = 0
SIGMA = 0.03
METAGGA = R2SCAN
ICORELEVEL = 2
CLNT = 2
CLN = 2
CLL = 1
CLZ = 1
NELECT = 104.0

       N       E                     dE             d eps       ncg     rms          rms(c)
DAV:   5    -0.179734265539E+03    0.95876E-04   -0.84825E-05   676   0.377E-02    0.277E-02
DAV:   6    -0.179734267053E+03   -0.15138E-05   -0.92104E-06   524   0.134E-02
   1 F= -.17973427E+03 E0= -.17973427E+03  d E =-.380646E-16
the core state eigenenergies are
  14-  1s  -2775.9369  2s   -253.9931  2p   -192.8803

       N       E                     dE             d eps       ncg     rms          rms(c)
DAV:  11    -0.267201979901E+03   -0.16847E-03   -0.25102E-04   864   0.669E-02    0.229E-02
DAV:  12    -0.267201987534E+03   -0.76332E-05   -0.49036E-05   576   0.282E-02
   1 F= -.26720199E+03 E0= -.26720199E+03  d E =-.378680E-18
```

VASP's list of core levels for the supercell without the hole has it at -192.8803 eV. So the hole adds (-267.202) − (-179.734) + (-192.880) + 0.982 = -279.366 eV to the level's depth.

| Site | Depth (eV) | Hole taken from | What it adds (eV) | Sum (eV) |
| --- | --- | --- | --- | --- |
| Na1 | 1044.599 | Na1 | -1227.835 | -183.236 |
| Cl1 | 192.201 | Cl1 | -279.366 | -87.165 |

### CuCl, a competing phase

Within 0.02 Å its space group is F-43m, and its cell of 2 atoms has these vectors in Å, which fix x, y and z: a₁ = (0.0000, 2.6601, 2.6601); a₂ = (2.6601, 0.0000, 2.6601); a₃ = (2.6601, 2.6601, 0.0000). Each atom's number in VASP's tables for this cell (a supercell has its own), its site and its fractional coordinates are:

```
  1 Cl1   0.75000 0.75000 0.75000
  2 Cu1   0.00000 0.00000 0.00000
```

| Site | Atoms in the cell | Neighbours (within 1.2 times either atom's nearest, as they are or scaled by covalent radii, with no atom but hydrogen between; a cation among anions lists only those) |
| --- | --- | --- |
| Cl1 | 1 | 4 Cu at 2.30 Å |
| Cu1 | 1 | 4 Cl at 2.30 Å |

The ground state in r²SCAN, on a 8×8×8 mesh, where the highest filled level is at 4.0250 and the lowest empty one at 5.0479 eV. Its core levels, by atom, are:

```
       N       E                     dE             d eps       ncg     rms          rms(c)
DAV:   9    -0.179736552284E+02   -0.21727E-06   -0.23144E-08  1424   0.138E-03
   1 F= -.17973655E+02 E0= -.17973655E+02  d E =-.332945E-29

the core state eigenenergies are
   1-  1s  -2776.0077  2s   -253.9236  2p   -192.8230
   2-  1s  -8904.4946  2s  -1074.6850  2p   -930.3474
```

The ground state in LAK, on a 8×8×8 mesh, where the highest filled level is at 4.2717 and the lowest empty one at 5.5441 eV. Its core levels, by atom, are:

```
       N       E                     dE             d eps       ncg     rms          rms(c)
DAV:  11     0.106852103048E+02   -0.37144E-06   -0.96770E-09  1392   0.103E-03
   1 F= 0.10685210E+02 E0= 0.10685210E+02  d E =-.139012E-14

the core state eigenenergies are
   1-  1s  -2780.6133  2s   -256.4023  2p   -195.1487
   2-  1s  -8915.7829  2s  -1079.8743  2p   -936.2640
```

A level's depth is the highest filled level less its own energy:

| Site | Shell | Depth in r²SCAN (eV) | Depth in LAK (eV) |
| --- | --- | --- | --- |
| Cl1 | 2p | 196.848 | 199.420 |
| Cu1 | 2p | 934.372 | 940.536 |

Its holes are made in a supercell of 26 atoms, in which a hole's images lie at least 8.4 Å away. The electron leaves the cell, whose charge a uniform background cancels.

The charge's images are screened by the electrons' permittivity, which r²SCAN gives, for independent particles and at zero frequency, as:

```
  frequency dependent      REAL DIELECTRIC FUNCTION (independent particle, no local field effects) density-density
     E(ev)        X           Y           Z
  ------------------------------------------------
    0.000000    4.704281    4.704281    4.704281
```

Only the diagonal is shown and used.

With it, Ewald's sum for a point charge in this supercell gives 0.560 eV, which the images have taken off the hole's energy and is added back.

A hole in Cl1's 2p shell, on a 3×3×3 mesh. The settings with the hole are below, and then the last cycles without it and with it.

```
ENCUT = 450
LREAL = Auto
NBANDS = 125
ISMEAR = 0
SIGMA = 0.03
METAGGA = R2SCAN
ICORELEVEL = 2
CLNT = 1
CLN = 2
CLL = 1
CLZ = 1
NELECT = 234.0

       N       E                     dE             d eps       ncg     rms          rms(c)
DAV:   9    -0.233460565855E+03    0.13501E-03   -0.86213E-04  2056   0.389E-01    0.497E-02
DAV:  10    -0.233460567224E+03   -0.13689E-05   -0.10555E-04  1320   0.147E-01
   1 F= -.23346057E+03 E0= -.23346057E+03  d E =-.177793E-11
the core state eigenenergies are
   1-  1s  -2775.8201  2s   -253.7366  2p   -192.6360

       N       E                     dE             d eps       ncg     rms          rms(c)
DAV:  12    -0.321906077425E+03    0.35137E-04   -0.23029E-04  1488   0.246E-01    0.345E-02
DAV:  13    -0.321906067893E+03    0.95322E-05   -0.97903E-05  1256   0.199E-01
   1 F= -.32190607E+03 E0= -.32190607E+03  d E =-.697394E-12
```

VASP's list of core levels for the supercell without the hole has it at -192.6360 eV. So the hole adds (-321.906) − (-233.461) + (-192.636) + 0.560 = -280.521 eV to the level's depth.

A hole in Cu1's 2p shell, on a 3×3×3 mesh. The settings with the hole are below, and then the last cycles without it and with it.

```
ENCUT = 450
LREAL = Auto
NBANDS = 129
ISMEAR = 0
SIGMA = 0.03
NELECT = 242.0
METAGGA = R2SCAN
ICORELEVEL = 2
CLNT = 2
CLN = 2
CLL = 1
CLZ = 1

       N       E                     dE             d eps       ncg     rms          rms(c)
DAV:   9    -0.233450500223E+03    0.17548E-04   -0.33697E-04  2000   0.412E-01    0.262E-02
DAV:  10    -0.233450497166E+03    0.30567E-05   -0.77647E-05  1096   0.275E-01
   1 F= -.23345050E+03 E0= -.23345050E+03  d E =-.123373E-69
the core state eigenenergies are
  14-  1s  -8904.6650  2s  -1074.6993  2p   -930.3823

       N       E                     dE             d eps       ncg     rms          rms(c)
DAV:  14    -0.868908337902E+03   -0.26482E-04   -0.23884E-04  1616   0.131E-01    0.373E-02
DAV:  15    -0.868908327068E+03    0.10834E-04   -0.59326E-05  1024   0.581E-02
   1 F= -.86890833E+03 E0= -.86890833E+03  d E =-.212141E-35
```

VASP's list of core levels for the supercell without the hole has it at -930.3823 eV. So the hole adds (-868.908) − (-233.450) + (-930.382) + 0.560 = -1565.280 eV to the level's depth.

| Site | Depth (eV) | Hole taken from | What it adds (eV) | Sum (eV) |
| --- | --- | --- | --- | --- |
| Cl1 | 196.848 | Cl1 | -280.521 | -83.673 |
| Cu1 | 934.372 | Cu1 | -1565.280 | -630.907 |

### CuTe2Cl, a competing phase

Within 0.02 Å its space group is P21/c, and its cell of 16 atoms has these vectors in Å, which fix x, y and z: a₁ = (0.0000, -4.9831, 0.0000); a₂ = (-8.1670, 0.0000, -0.0026); a₃ = (-2.5661, 0.0000, -10.7357). Each atom's number in VASP's tables for this cell (a supercell has its own), its site and its fractional coordinates are:

(This output is printed above, under “Field gradients and hyperfine fields at the nuclei of Na2Cu4TeCl8, polymorph S777”.)

(This table is printed above, under “Field gradients and hyperfine fields at the nuclei of Na2Cu4TeCl8, polymorph S777”.)

The ground state in r²SCAN, on a 5×3×2 mesh, where the highest filled level is at 4.1980 and the lowest empty one at 4.8201 eV. Its core levels, by atom, are:

```
       N       E                     dE             d eps       ncg     rms          rms(c)
DAV:  10    -0.276693531592E+03    0.27985E-05   -0.30605E-05  2344   0.118E-01
   1 F= -.27669353E+03 E0= -.27669353E+03  d E =-.313005E-29

the core state eigenenergies are
   1-  1s  -2773.9335  2s   -251.9154  2p   -190.8094
   2-  1s  -2773.9335  2s   -251.9154  2p   -190.8094
   3-  1s  -2773.9335  2s   -251.9154  2p   -190.8094
   4-  1s  -2773.9335  2s   -251.9154  2p   -190.8094
   5-  1s  -8904.4908  2s  -1074.8361  2p   -930.4859
   6-  1s  -8904.4908  2s  -1074.8361  2p   -930.4859
   7-  1s  -8904.4908  2s  -1074.8361  2p   -930.4859
   8-  1s  -8904.4908  2s  -1074.8361  2p   -930.4859
   9-  1s -31737.1828  2s  -4886.5563  2p  -4392.1804  3s   -977.2269  3p   -815.3273
       3d   -570.7130  4s   -164.4112  4p   -113.6961  4d    -39.1319
  10-  1s -31737.1828  2s  -4886.5563  2p  -4392.1804  3s   -977.2269  3p   -815.3273
       3d   -570.7130  4s   -164.4112  4p   -113.6961  4d    -39.1319
  11-  1s -31737.1828  2s  -4886.5563  2p  -4392.1804  3s   -977.2269  3p   -815.3273
       3d   -570.7130  4s   -164.4112  4p   -113.6961  4d    -39.1319
  12-  1s -31737.1828  2s  -4886.5563  2p  -4392.1804  3s   -977.2269  3p   -815.3273
       3d   -570.7130  4s   -164.4112  4p   -113.6961  4d    -39.1319
  13-  1s -31737.2535  2s  -4886.6234  2p  -4392.2480  3s   -977.2886  3p   -815.3891
       3d   -570.7752  4s   -164.4644  4p   -113.7484  4d    -39.1810
  14-  1s -31737.2535  2s  -4886.6234  2p  -4392.2480  3s   -977.2886  3p   -815.3891
       3d   -570.7752  4s   -164.4644  4p   -113.7484  4d    -39.1810
  15-  1s -31737.2535  2s  -4886.6234  2p  -4392.2480  3s   -977.2886  3p   -815.3891
       3d   -570.7752  4s   -164.4644  4p   -113.7484  4d    -39.1810
  16-  1s -31737.2535  2s  -4886.6234  2p  -4392.2480  3s   -977.2886  3p   -815.3891
       3d   -570.7752  4s   -164.4644  4p   -113.7484  4d    -39.1810
```

The ground state in LAK, on a 5×3×2 mesh, where the highest filled level is at 4.5108 and the lowest empty one at 5.2163 eV. Its core levels, by atom, are:

```
       N       E                     dE             d eps       ncg     rms          rms(c)
DAV:  13     0.289064320708E+03   -0.10778E-05   -0.27463E-06  1504   0.303E-02
   1 F= 0.28906432E+03 E0= 0.28906432E+03  d E =-.423455E-46

the core state eigenenergies are
   1-  1s  -2778.4969  2s   -254.3434  2p   -193.0853
   2-  1s  -2778.4969  2s   -254.3434  2p   -193.0853
   3-  1s  -2778.4969  2s   -254.3434  2p   -193.0853
   4-  1s  -2778.4969  2s   -254.3434  2p   -193.0853
   5-  1s  -8915.7448  2s  -1079.9842  2p   -936.3647
   6-  1s  -8915.7448  2s  -1079.9842  2p   -936.3647
   7-  1s  -8915.7448  2s  -1079.9842  2p   -936.3647
   8-  1s  -8915.7448  2s  -1079.9842  2p   -936.3647
   9-  1s -31760.5684  2s  -4899.6349  2p  -4406.3364  3s   -982.2614  3p   -820.4970
       3d   -576.5269  4s   -166.7533  4p   -115.9422  4d    -40.8782
  10-  1s -31760.5684  2s  -4899.6349  2p  -4406.3364  3s   -982.2614  3p   -820.4970
       3d   -576.5269  4s   -166.7533  4p   -115.9422  4d    -40.8782
  11-  1s -31760.5684  2s  -4899.6349  2p  -4406.3364  3s   -982.2614  3p   -820.4970
       3d   -576.5269  4s   -166.7533  4p   -115.9422  4d    -40.8782
  12-  1s -31760.5684  2s  -4899.6349  2p  -4406.3364  3s   -982.2614  3p   -820.4970
       3d   -576.5269  4s   -166.7533  4p   -115.9422  4d    -40.8782
  13-  1s -31760.6484  2s  -4899.7107  2p  -4406.4129  3s   -982.3311  3p   -820.5666
       3d   -576.5971  4s   -166.8124  4p   -116.0004  4d    -40.9330
  14-  1s -31760.6484  2s  -4899.7107  2p  -4406.4129  3s   -982.3311  3p   -820.5666
       3d   -576.5971  4s   -166.8124  4p   -116.0004  4d    -40.9330
  15-  1s -31760.6484  2s  -4899.7107  2p  -4406.4129  3s   -982.3311  3p   -820.5666
       3d   -576.5971  4s   -166.8124  4p   -116.0004  4d    -40.9330
  16-  1s -31760.6484  2s  -4899.7107  2p  -4406.4129  3s   -982.3311  3p   -820.5666
       3d   -576.5971  4s   -166.8124  4p   -116.0004  4d    -40.9330
```

A level's depth is the highest filled level less its own energy:

| Site | Shell | Depth in r²SCAN (eV) | Depth in LAK (eV) |
| --- | --- | --- | --- |
| Cl1 | 2p | 195.007 | 197.596 |
| Cu1 | 2p | 934.684 | 940.875 |
| Te1 | 3d | 574.911 | 581.038 |
| Te2 | 3d | 574.973 | 581.108 |

Its holes are made in a supercell of 32 atoms, in which a hole's images lie at least 9.6 Å away. The electron leaves the cell, whose charge a uniform background cancels.

The charge's images are screened by the electrons' permittivity, which r²SCAN gives, for independent particles and at zero frequency, as:

```
  frequency dependent      REAL DIELECTRIC FUNCTION (independent particle, no local field effects) density-density
     E(ev)        X           Y           Z          XY          YZ          ZX
  --------------------------------------------------------------------------------------------------------------
    0.000000   12.372991    9.764964   10.588640    0.000000    0.000000   -0.712535
```

With it, Ewald's sum for a point charge in this supercell gives 0.196 eV, which the images have taken off the hole's energy and is added back.

A hole in Cl1's 2p shell, on a 3×3×2 mesh. The settings with the hole are below, and then the last cycles without it and with it.

```
ENCUT = 450
LREAL = Auto
NBANDS = 128
ISMEAR = 0
SIGMA = 0.03
METAGGA = R2SCAN
ICORELEVEL = 2
CLNT = 1
CLN = 2
CLL = 1
CLZ = 1
NELECT = 240.0

       N       E                     dE             d eps       ncg     rms          rms(c)
DAV:  12    -0.553038305639E+03   -0.18629E-04   -0.64951E-04  3824   0.265E-01    0.562E-02
DAV:  13    -0.553038280276E+03    0.25364E-04   -0.57158E-05  1544   0.121E-01
   1 F= -.55303828E+03 E0= -.55303828E+03  d E =-.242907E-20
the core state eigenenergies are
   1-  1s  -2773.8564  2s   -251.8409  2p   -190.7347

       N       E                     dE             d eps       ncg     rms          rms(c)
DAV:  14    -0.643425223418E+03   -0.10527E-03   -0.10453E-03  3912   0.163E-01    0.605E-02
DAV:  15    -0.643425206203E+03    0.17214E-04   -0.72382E-05  1552   0.769E-02
   1 F= -.64342521E+03 E0= -.64342521E+03  d E =-.456296E-12
```

VASP's list of core levels for the supercell without the hole has it at -190.7347 eV. So the hole adds (-643.425) − (-553.038) + (-190.735) + 0.196 = -280.926 eV to the level's depth.

A hole in Cu1's 2p shell, on a 3×3×2 mesh. The settings with the hole are below, and then the last cycles without it and with it.

```
ENCUT = 450
LREAL = Auto
NBANDS = 132
ISMEAR = 0
SIGMA = 0.03
NELECT = 248.0
METAGGA = R2SCAN
ICORELEVEL = 2
CLNT = 2
CLN = 2
CLL = 1
CLZ = 1

       N       E                     dE             d eps       ncg     rms          rms(c)
DAV:  18    -0.553034867791E+03   -0.46160E-05   -0.43536E-04  3756   0.113E-01    0.883E-02
DAV:  19    -0.553034897515E+03   -0.29725E-04   -0.31103E-05  1640   0.305E-01
   1 F= -.55303490E+03 E0= -.55303490E+03  d E =-.102211E-11
the core state eigenenergies are
   9-  1s  -8904.8135  2s  -1075.0065  2p   -930.6763

       N       E                     dE             d eps       ncg     rms          rms(c)
DAV:  14    -0.118889183349E+04   -0.99059E-05   -0.77630E-04  4488   0.223E-01    0.135E-01
DAV:  15    -0.118889180413E+04    0.29365E-04   -0.11441E-04  2152   0.144E-01
   1 F= -.11888918E+04 E0= -.11888918E+04  d E =-.526769E-33
```

VASP's list of core levels for the supercell without the hole has it at -930.6763 eV. So the hole adds (-1188.892) − (-553.035) + (-930.676) + 0.196 = -1566.337 eV to the level's depth.

A hole in Te1's 3d shell, on a 3×3×2 mesh. The settings with the hole are below, and then the last cycles without it and with it.

```
ENCUT = 450
LREAL = Auto
NBANDS = 128
ISMEAR = 0
SIGMA = 0.03
METAGGA = R2SCAN
ICORELEVEL = 2
CLNT = 3
CLN = 3
CLL = 2
CLZ = 1
NELECT = 240.0

       N       E                     dE             d eps       ncg     rms          rms(c)
DAV:  12    -0.553057002589E+03   -0.17450E-04   -0.53777E-04  3728   0.266E-01    0.504E-02
DAV:  13    -0.553056984237E+03    0.18352E-04   -0.47717E-05  1528   0.683E-02
   1 F= -.55305698E+03 E0= -.55305698E+03  d E =-.921996E-17
the core state eigenenergies are
  17-  1s -31737.1154  2s  -4886.4892  2p  -4392.1132  3s   -977.1599  3p   -815.2604
       3d   -570.6460  4s   -164.3447  4p   -113.6296  4d    -39.0657

       N       E                     dE             d eps       ncg     rms          rms(c)
DAV:  12    -0.521805458929E+03   -0.11959E-03   -0.24396E-03  3944   0.402E-01    0.112E-01
DAV:  13    -0.521805444673E+03    0.14255E-04   -0.24563E-04  2760   0.121E-01
   1 F= -.52180544E+03 E0= -.52180544E+03  d E =-.118951E-16
```

VASP's list of core levels for the supercell without the hole has it at -570.6460 eV. So the hole adds (-521.805) − (-553.057) + (-570.646) + 0.196 = -539.198 eV to the level's depth.

| Site | Depth (eV) | Hole taken from | What it adds (eV) | Sum (eV) |
| --- | --- | --- | --- | --- |
| Cl1 | 195.007 | Cl1 | -280.926 | -85.918 |
| Cu1 | 934.684 | Cu1 | -1566.337 | -631.653 |
| Te1 | 574.911 | Te1 | -539.198 | 35.713 |
| Te2 | 574.973 | Te1 | -539.198 | 35.775 |

### Shifts

The mean of Na's sums in NaCl, weighted by atoms, is -183.236 eV. So Na1's line lies at -181.981 − (-183.236) = +1.25 eV from it. The column without the hole is the same difference of the depths alone, and the error bar is how much that changes in LAK.

| Element | Reference | Mean of its sums (eV) |
| --- | --- | --- |
| Na | NaCl | -183.236 |
| Cl | CuCl2 | -86.250 |
| Cu | CuCl2 | -631.488 |
| Te | CuTe2Cl | 35.744 |

| Line | Phase | Site | Atoms | Reference | Shift (eV) | That shell's level, without the hole (eV) | Own hole |
| --- | --- | --- | --- | --- | --- | --- | --- |
| Na 1s | S777 | Na1 | 1 | NaCl | +1.25 ± 0.24 | +1.90 | yes |
| Na 1s | S777 | Na2 | 1 | NaCl | +1.38 ± 0.21 | +1.98 | yes |
| Cl 2p | S777 | Cl1 | 1 | CuCl2 | -0.05 ± 0.34 | -0.82 | yes |
| Cl 2p | S777 | Cl2 | 1 | CuCl2 | +0.43 ± 0.28 | +0.61 | yes |
| Cl 2p | S777 | Cl3 | 1 | CuCl2 | +0.84 ± 0.22 | +1.28 | yes |
| Cl 2p | S777 | Cl4 | 1 | CuCl2 | +0.21 ± 0.26 | +0.52 | yes |
| Cl 2p | S777 | Cl5 | 1 | CuCl2 | +0.22 ± 0.26 | +0.56 | yes |
| Cl 2p | S777 | Cl6 | 1 | CuCl2 | +0.66 ± 0.23 | +1.08 | yes |
| Cl 2p | S777 | Cl7 | 1 | CuCl2 | +0.59 ± 0.32 | +1.10 | yes |
| Cl 2p | S777 | Cl8 | 1 | CuCl2 | +0.76 ± 0.28 | +0.71 | yes |
| Cl 2p | NaCl | Cl1 | 1 | CuCl2 | -0.91 ± 0.12 | -2.19 | yes |
| Cl 2p | CuCl | Cl1 | 1 | CuCl2 | +2.58 ± 0.16 | +2.45 | yes |
| Cl 2p | CuTe2Cl | Cl1 | 4 | CuCl2 | +0.33 ± 0.18 | +0.61 | yes |
| Cu 2p | S777 | Cu1 | 1 | CuCl2 | -0.80 ± 0.63 | -1.38 | yes |
| Cu 2p | S777 | Cu2 | 1 | CuCl2 | -0.94 ± 0.59 | -1.12 | yes |
| Cu 2p | S777 | Cu3 | 1 | CuCl2 | -1.05 ± 0.76 | -0.10 | yes |
| Cu 2p | S777 | Cu4 | 1 | CuCl2 | -0.09 ± 0.60 | -0.47 | yes |
| Cu 2p | CuCl | Cu1 | 1 | CuCl2 | +0.58 ± 0.69 | -1.29 | yes |
| Cu 2p | CuTe2Cl | Cu1 | 4 | CuCl2 | -0.17 ± 0.66 | -0.98 | yes |
| Te 3d | S777 | Te1 | 1 | CuTe2Cl | -0.03 ± 0.08 | +0.09 | yes |
| Te 3d | CuTe2Cl | Te1 | 4 | CuTe2Cl | -0.03 ± <0.01 | -0.03 | yes |
| Te 3d | CuTe2Cl | Te2 | 4 | CuTe2Cl | +0.03 ± <0.01 | +0.03 | no |

Where a hole closes the gap in one of two crystals that are compared, that crystal's correction for images is added to the ± of that line's shifts and spacings, and where it does in both, the difference between their corrections is.

The spacing of two elements' lines needs no valence top, and no correction for images while both holes stay compact, so its change from a competing phase is the surer mark. Its error bar is how much the same change, taken from the depths alone, differs in LAK.

| Lines | Phase | Competing phase | Difference of the mean sums (eV) | The same in the competing phase (eV) | Change (eV) |
| --- | --- | --- | --- | --- | --- |
| Cl 2p − Na 1s | S777 | NaCl | 96.126 | 96.071 | +0.05 ± 0.06 |
| Cu 2p − Cl 2p | S777 | CuCl2 | -546.415 | -545.238 | -1.18 ± 0.81 |
| Cu 2p − Cl 2p | S777 | CuCl | -546.415 | -547.234 | +0.82 ± 0.04 |
| Cu 2p − Cl 2p | S777 | CuTe2Cl | -546.415 | -545.735 | -0.68 ± 0.03 |
| Te 3d − Cl 2p | S777 | CuTe2Cl | 121.507 | 121.662 | -0.16 ± 0.02 |
| Te 3d − Cu 2p | S777 | CuTe2Cl | 667.921 | 667.397 | +0.52 ± 0.05 |

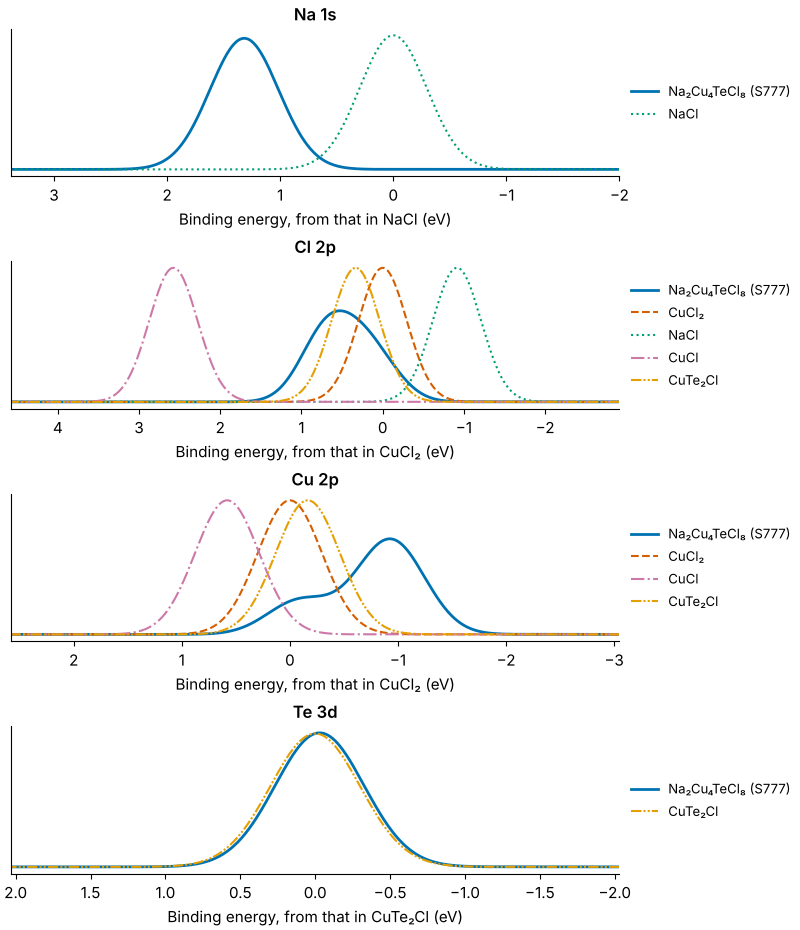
The core-level photoemission lines of Na2Cu4TeCl8 (S777) and of its competing phases, with a core hole, in r²SCAN. Each crystal's energies are counted from its own valence top, or Fermi level if it has no gap, so unless both are metals, an offset between two crystals' lines includes the difference between those zeros. Each panel's zero is the mean line of the phase that its axis names. Lines are drawn 0.7 eV wide, without spin–orbit partners or satellites.

Each is the whole time from the start to the converged result. Like runs can differ several times over from one machine to another.

```
```

## Valence photoemission of Na2Cu4TeCl8, polymorph S777

An X-ray ejects a valence electron from close to a nucleus, where its orbital is much as in the free atom. So the spectrum is the density of filled states, with each element's s, p, d and f parts weighted by that atomic shell's cross-section: I(E) = Σ (σ/s) × D(E), with s the share that is explained below. The weights fall at different rates as the photons harden, so two photon energies tell the orbitals apart.

The states are from r²SCAN, at a cutoff of 500 eV, on the structure that r²SCAN+rVV10 relaxed, and are repeated in LAK, a meta-GGA of another design, for an error bar. Their energies are Kohn–Sham levels, which put localised bands at too small a binding energy. Spin–orbit splitting, satellites, lifetimes and the angle of emission are left out. Spectra are broadened to 0.6 eV at half height.

A cross-section is for a whole electron, while D(E) counts only the part of each state that lies inside the atoms' spheres. So each cross-section is divided by the share of the free atom's orbital that lies inside the same sphere. That is rough where the share is small, as for a cation's empty outer shells.

Nothing bound by more than 34 eV is shown.

Polymorph S777 has the space group P1 and 15 atoms in its cell. Taken as metals: Na2Cu4TeCl8.

Spins in S777 are parallel (ferromagnetic), as relaxed, which need not be the lowest order; in CuCl2 are parallel (ferromagnetic), as relaxed, which need not be the lowest order. No phase here has a Hubbard U.

For reference, CuCl2, NaCl, CuCl and CuTe2Cl are relaxed in the same way and put through the same calculation. They made up the lowest mixture of competing phases at 0 K in the learned potential of the structure search. DFT may favour another mixture, so a sample that split could hold other phases, with other spectra.

The cross-sections are calculated for free atoms in their ground configurations, in the Hartree–Fock–Slater model, without relativity. For each electron of a shell l they are σ = (4π²αω/3)[l R(l − 1)² + (l + 1) R(l + 1)²]/(2l + 1), with R the radial dipole integral to the continuum. Each orbital is given the cross-section of the element's outermost shell of that kind. Where the filled s or p shell beneath is in the valence too, states within 6 eV of that deep band's peak are given the deep shell's cross-section instead. A d or f part with no such shell in the valence is mostly the neighbours' tails, and gets no weight.

| Shell | Level in the free atom (eV) | Barns per electron at 1.5 keV | Barns per electron at 6 keV | Radius set for the sphere (Å) | Share inside it |
| --- | --- | --- | --- | --- | --- |
| Na 3s | -5.1 | 85.5 | 2.13 | 1.45 | 0.228 |
| Na 3p | -3.0 | 5.25 | 0.0344 | 1.45 | 0.0663 |
| Na 2p | -36.3 | 423 | 2.74 | 1.45 | 0.999 |
| Cl 3s | -24.7 | 1230 | 44.4 | 1.1 | 0.851 |
| Cl 3p | -12.3 | 378 | 3.89 | 1.1 | 0.719 |
| Cu 4s | -6.9 | 288 | 15.4 | 1.32 | 0.382 |
| Cu 4p | -3.4 | 62.2 | 1.28 | 1.32 | 0.0978 |
| Cu 3d | -10.2 | 784 | 3.57 | 1.32 | 0.975 |
| Te 5s | -17.2 | 856 | 59 | 1.38 | 0.789 |
| Te 5p | -8.6 | 640 | 29.5 | 1.38 | 0.585 |

### Na2Cu4TeCl8, polymorph S777

In r²SCAN, on a 10×4×4 mesh, the Fermi level is at 2.8018 eV. The settings and the last cycles are below, and then, as a sample of VASP's projections, those of the highest filled band of spin up at the first k-point. The atoms are 2 Na, 8 Cl, 4 Cu, 1 Te, in that order.

```
ENCUT = 500
ISMEAR = 0
SIGMA = 0.1
ISPIN = 2
METAGGA = R2SCAN
LORBIT = 1
RWIGS = 1.45 1.1 1.32 1.38

       N       E                     dE             d eps       ncg     rms          rms(c)
DAV:  21    -0.139087540683E+03   -0.42431E-04   -0.10193E-04 35448   0.233E-01    0.279E-02
DAV:  22    -0.139087545742E+03   -0.50594E-05   -0.20961E-05 23328   0.142E-01
   1 F= -.13908755E+03 E0= -.13908055E+03  d E =-.139875E-01  mag=     1.3576

band    76 # energy    2.53533853 # occ.  0.99991771
ion      s     py     pz     px    dxy    dyz    dz2    dxz  x2-y2  fy3x2   fxyz   fyz2    fz3   fxz2   fzx2    fx3    tot
    1  0.000  0.000  0.000  0.000  0.000  0.000  0.000  0.000  0.000  0.000  0.000  0.000  0.000  0.000  0.000  0.000  0.000
    2  0.000  0.000  0.000  0.000  0.000  0.000  0.000  0.000  0.000  0.000  0.000  0.000  0.000  0.000  0.000  0.000  0.000
    3  0.000  0.000  0.000  0.000  0.000  0.000  0.000  0.000  0.000  0.000  0.000  0.000  0.000  0.000  0.000  0.000  0.000
    4  0.000  0.000  0.000  0.005  0.000  0.000  0.000  0.000  0.000  0.000  0.000  0.000  0.000  0.000  0.000  0.000  0.005
    5  0.000  0.000  0.000  0.074  0.000  0.000  0.000  0.001  0.000  0.000  0.000  0.000  0.000  0.000  0.000  0.000  0.076
    6  0.000  0.001  0.000  0.008  0.000  0.000  0.000  0.000  0.000  0.000  0.000  0.000  0.000  0.000  0.000  0.000  0.008
    7  0.000  0.000  0.000  0.000  0.000  0.000  0.000  0.000  0.000  0.000  0.000  0.000  0.000  0.000  0.000  0.000  0.000
    8  0.000  0.000  0.000  0.099  0.000  0.000  0.000  0.000  0.000  0.000  0.000  0.000  0.000  0.000  0.000  0.000  0.099
    9  0.000  0.000  0.000  0.000  0.000  0.000  0.000  0.000  0.000  0.000  0.000  0.000  0.000  0.000  0.000  0.000  0.000
   10  0.000  0.000  0.001  0.017  0.000  0.000  0.000  0.000  0.000  0.000  0.000  0.000  0.000  0.000  0.000  0.000  0.019
   11  0.000  0.000  0.000  0.003  0.000  0.000  0.000  0.389  0.001  0.000  0.000  0.000  0.000  0.000  0.000  0.000  0.394
   12  0.000  0.000  0.000  0.011  0.052  0.000  0.001  0.226  0.000  0.000  0.001  0.000  0.000  0.000  0.000  0.000  0.291
   13  0.000  0.000  0.000  0.000  0.002  0.000  0.000  0.000  0.001  0.000  0.000  0.000  0.000  0.000  0.000  0.000  0.003
   14  0.000  0.000  0.000  0.000  0.003  0.000  0.000  0.002  0.001  0.000  0.000  0.000  0.000  0.000  0.000  0.000  0.007
   15  0.000  0.000  0.000  0.001  0.000  0.000  0.000  0.000  0.000  0.000  0.000  0.000  0.000  0.000  0.000  0.000  0.002
tot    0.000  0.001  0.002  0.218  0.058  0.001  0.001  0.620  0.003  0.000  0.001  0.000  0.000  0.001  0.000  0.000  0.906
```

In LAK, on a 10×4×4 mesh, the Fermi level is at 3.0332 eV. The settings and the last cycles are below, and then, as a sample of VASP's projections, those of the highest filled band of spin up at the first k-point. The atoms are 2 Na, 8 Cl, 4 Cu, 1 Te, in that order.

```
ENCUT = 500
ISMEAR = 0
SIGMA = 0.1
ISPIN = 2
METAGGA = LAK
LORBIT = 1
RWIGS = 1.45 1.1 1.32 1.38

       N       E                     dE             d eps       ncg     rms          rms(c)
DAV:  23     0.638886987731E+02   -0.23683E-04   -0.45592E-05 27688   0.157E-01    0.106E-02
DAV:  24     0.638886940156E+02   -0.47574E-05   -0.19247E-05 22432   0.709E-02
   1 F= 0.63888694E+02 E0= 0.63894778E+02  d E =-.121687E-01  mag=     1.3796

band    76 # energy    2.68629448 # occ.  0.99999954
ion      s     py     pz     px    dxy    dyz    dz2    dxz  x2-y2  fy3x2   fxyz   fyz2    fz3   fxz2   fzx2    fx3    tot
    1  0.000  0.000  0.000  0.000  0.000  0.000  0.000  0.000  0.000  0.000  0.000  0.000  0.000  0.000  0.000  0.000  0.000
    2  0.000  0.000  0.000  0.000  0.000  0.000  0.000  0.000  0.000  0.000  0.000  0.000  0.000  0.000  0.000  0.000  0.000
    3  0.000  0.000  0.000  0.000  0.000  0.000  0.000  0.000  0.000  0.000  0.000  0.000  0.000  0.000  0.000  0.000  0.000
    4  0.000  0.000  0.000  0.005  0.000  0.000  0.000  0.000  0.000  0.000  0.000  0.000  0.000  0.000  0.000  0.000  0.005
    5  0.000  0.000  0.000  0.080  0.000  0.000  0.000  0.002  0.000  0.000  0.000  0.000  0.000  0.000  0.000  0.000  0.082
    6  0.000  0.000  0.000  0.005  0.000  0.000  0.000  0.000  0.000  0.000  0.000  0.000  0.000  0.000  0.000  0.000  0.006
    7  0.000  0.000  0.000  0.000  0.000  0.000  0.000  0.000  0.000  0.000  0.000  0.000  0.000  0.000  0.000  0.000  0.000
    8  0.000  0.000  0.000  0.083  0.000  0.000  0.000  0.000  0.000  0.000  0.000  0.000  0.000  0.000  0.000  0.000  0.083
    9  0.000  0.000  0.000  0.000  0.000  0.000  0.000  0.000  0.000  0.000  0.000  0.000  0.000  0.000  0.000  0.000  0.000
   10  0.000  0.000  0.001  0.013  0.000  0.000  0.000  0.000  0.000  0.000  0.000  0.000  0.000  0.000  0.000  0.000  0.015
   11  0.000  0.000  0.000  0.004  0.001  0.001  0.000  0.454  0.001  0.000  0.000  0.000  0.000  0.000  0.000  0.000  0.461
   12  0.000  0.000  0.000  0.009  0.043  0.000  0.001  0.195  0.000  0.000  0.000  0.000  0.000  0.000  0.000  0.000  0.249
   13  0.000  0.000  0.000  0.000  0.001  0.000  0.000  0.000  0.000  0.000  0.000  0.000  0.000  0.000  0.000  0.000  0.002
   14  0.000  0.000  0.000  0.000  0.003  0.000  0.000  0.002  0.001  0.000  0.000  0.000  0.000  0.000  0.000  0.000  0.006
   15  0.000  0.000  0.000  0.001  0.000  0.000  0.000  0.000  0.000  0.000  0.000  0.000  0.000  0.000  0.000  0.000  0.002
tot    0.000  0.001  0.001  0.201  0.048  0.001  0.001  0.653  0.002  0.000  0.001  0.000  0.000  0.001  0.000  0.000  0.911
```

The filled states of r²SCAN, per eV and atom, summed from VASP's projections with a Gaussian of standard deviation 0.15 eV, and the two spectra in barns per eV and atom, are below. Rows with next to no filled states are left out.

| Binding energy (eV) | Na s | Na p | Na d | Cl s | Cl p | Cl d | Cu s | Cu p | Cu d | Te s | Te p | At 1.5 keV | At 6 keV |
| --- | --- | --- | --- | --- | --- | --- | --- | --- | --- | --- | --- | --- | --- |
| -0.4 | 0.000 | 0.000 | 0.000 | 0.000 | 0.000 | 0.000 | 0.000 | 0.000 | 0.001 | 0.000 | 0.000 | 13.4 | 0.145 |
| -0.2 | 0.000 | 0.000 | 0.000 | 0.000 | 0.003 | 0.000 | 0.000 | 0.001 | 0.015 | 0.000 | 0.002 | 61 | 0.59 |
| 0.0 | 0.000 | 0.000 | 0.000 | 0.000 | 0.023 | 0.001 | 0.001 | 0.003 | 0.108 | 0.000 | 0.011 | 185 | 1.61 |
| 0.2 | 0.000 | 0.000 | 0.000 | 0.001 | 0.083 | 0.002 | 0.002 | 0.009 | 0.387 | 0.001 | 0.018 | 390 | 3.17 |
| 0.4 | 0.000 | 0.001 | 0.001 | 0.002 | 0.145 | 0.003 | 0.004 | 0.016 | 0.678 | 0.001 | 0.029 | 600 | 4.75 |
| 0.6 | 0.001 | 0.001 | 0.001 | 0.003 | 0.155 | 0.004 | 0.004 | 0.018 | 0.775 | 0.001 | 0.037 | 749 | 5.82 |
| 0.8 | 0.001 | 0.001 | 0.001 | 0.003 | 0.155 | 0.004 | 0.005 | 0.017 | 0.870 | 0.001 | 0.035 | 856 | 6.29 |
| 1.0 | 0.000 | 0.001 | 0.001 | 0.004 | 0.166 | 0.005 | 0.005 | 0.015 | 1.062 | 0.001 | 0.022 | 940 | 6.32 |
| 1.2 | 0.000 | 0.001 | 0.000 | 0.003 | 0.148 | 0.006 | 0.004 | 0.013 | 1.152 | 0.001 | 0.012 | 953 | 5.93 |
| 1.4 | 0.000 | 0.001 | 0.001 | 0.003 | 0.121 | 0.005 | 0.003 | 0.008 | 0.978 | 0.001 | 0.008 | 889 | 5.37 |
| 1.6 | 0.000 | 0.002 | 0.002 | 0.002 | 0.183 | 0.004 | 0.003 | 0.005 | 0.795 | 0.001 | 0.007 | 834 | 5.12 |
| 1.8 | 0.001 | 0.003 | 0.003 | 0.002 | 0.281 | 0.003 | 0.004 | 0.004 | 0.879 | 0.002 | 0.007 | 828 | 5.22 |
| 2.0 | 0.001 | 0.004 | 0.003 | 0.002 | 0.244 | 0.002 | 0.004 | 0.003 | 0.862 | 0.002 | 0.007 | 803 | 5.29 |
| 2.2 | 0.003 | 0.008 | 0.005 | 0.002 | 0.291 | 0.002 | 0.004 | 0.003 | 0.705 | 0.002 | 0.011 | 717 | 5.29 |
| 2.4 | 0.006 | 0.009 | 0.005 | 0.001 | 0.324 | 0.002 | 0.005 | 0.004 | 0.481 | 0.005 | 0.027 | 587 | 5.19 |
| 2.6 | 0.004 | 0.005 | 0.003 | 0.001 | 0.275 | 0.001 | 0.006 | 0.004 | 0.246 | 0.004 | 0.029 | 463 | 4.92 |
| 2.8 | 0.003 | 0.005 | 0.002 | 0.002 | 0.332 | 0.001 | 0.006 | 0.006 | 0.187 | 0.002 | 0.030 | 408 | 4.84 |
| 3.0 | 0.003 | 0.005 | 0.002 | 0.002 | 0.383 | 0.001 | 0.006 | 0.008 | 0.205 | 0.002 | 0.034 | 411 | 5.01 |
| 3.2 | 0.003 | 0.003 | 0.002 | 0.002 | 0.408 | 0.001 | 0.006 | 0.010 | 0.210 | 0.002 | 0.033 | 421 | 5.08 |
| 3.4 | 0.002 | 0.003 | 0.001 | 0.002 | 0.414 | 0.001 | 0.006 | 0.011 | 0.188 | 0.002 | 0.025 | 418 | 4.94 |
| 3.6 | 0.002 | 0.003 | 0.001 | 0.002 | 0.418 | 0.001 | 0.006 | 0.013 | 0.182 | 0.003 | 0.020 | 412 | 4.76 |
| 3.8 | 0.002 | 0.003 | 0.001 | 0.002 | 0.429 | 0.001 | 0.005 | 0.015 | 0.183 | 0.004 | 0.018 | 409 | 4.63 |
| 4.0 | 0.002 | 0.003 | 0.001 | 0.002 | 0.422 | 0.001 | 0.004 | 0.017 | 0.175 | 0.003 | 0.015 | 412 | 4.56 |
| 4.2 | 0.003 | 0.003 | 0.001 | 0.002 | 0.444 | 0.001 | 0.004 | 0.022 | 0.175 | 0.002 | 0.014 | 429 | 4.68 |
| 4.4 | 0.004 | 0.003 | 0.001 | 0.002 | 0.528 | 0.001 | 0.007 | 0.032 | 0.190 | 0.001 | 0.013 | 455 | 4.98 |
| 4.6 | 0.004 | 0.003 | 0.001 | 0.003 | 0.561 | 0.001 | 0.011 | 0.040 | 0.182 | 0.001 | 0.012 | 452 | 5.1 |
| 4.8 | 0.003 | 0.002 | 0.001 | 0.003 | 0.463 | 0.001 | 0.013 | 0.037 | 0.146 | 0.001 | 0.013 | 397 | 4.82 |
| 5.0 | 0.002 | 0.001 | 0.000 | 0.003 | 0.313 | 0.001 | 0.019 | 0.025 | 0.098 | 0.001 | 0.013 | 318 | 4.48 |
| 5.2 | 0.001 | 0.001 | 0.000 | 0.003 | 0.239 | 0.001 | 0.035 | 0.013 | 0.059 | 0.001 | 0.019 | 264 | 4.54 |
| 5.4 | 0.001 | 0.001 | 0.000 | 0.004 | 0.246 | 0.001 | 0.045 | 0.010 | 0.049 | 0.001 | 0.026 | 245 | 4.89 |
| 5.6 | 0.000 | 0.001 | 0.000 | 0.004 | 0.250 | 0.001 | 0.048 | 0.008 | 0.039 | 0.001 | 0.028 | 239 | 5.15 |
| 5.8 | 0.000 | 0.000 | 0.000 | 0.003 | 0.260 | 0.001 | 0.057 | 0.008 | 0.028 | 0.000 | 0.030 | 217 | 4.9 |
| 6.0 | 0.000 | 0.000 | 0.000 | 0.002 | 0.195 | 0.001 | 0.050 | 0.006 | 0.016 | 0.000 | 0.020 | 159 | 3.71 |
| 6.2 | 0.000 | 0.000 | 0.000 | 0.001 | 0.061 | 0.000 | 0.016 | 0.002 | 0.004 | 0.000 | 0.006 | 82.8 | 1.96 |
| 6.4 | 0.000 | 0.000 | 0.000 | 0.000 | 0.005 | 0.000 | 0.001 | 0.000 | 0.000 | 0.000 | 0.000 | 27.6 | 0.662 |
| 10.6 | 0.000 | 0.000 | 0.000 | 0.000 | 0.000 | 0.000 | 0.000 | 0.000 | 0.000 | 0.000 | 0.000 | 8.82 | 0.555 |
| 10.8 | 0.000 | 0.000 | 0.000 | 0.001 | 0.001 | 0.000 | 0.000 | 0.000 | 0.000 | 0.012 | 0.000 | 31 | 1.95 |
| 11.0 | 0.000 | 0.000 | 0.000 | 0.004 | 0.003 | 0.000 | 0.000 | 0.002 | 0.002 | 0.059 | 0.000 | 66.1 | 4.16 |
| 11.2 | 0.000 | 0.000 | 0.000 | 0.007 | 0.004 | 0.000 | 0.001 | 0.002 | 0.002 | 0.086 | 0.000 | 95 | 5.97 |
| 11.4 | 0.000 | 0.000 | 0.000 | 0.007 | 0.004 | 0.000 | 0.003 | 0.002 | 0.002 | 0.082 | 0.000 | 106 | 6.69 |
| 11.6 | 0.000 | 0.000 | 0.000 | 0.009 | 0.004 | 0.000 | 0.004 | 0.002 | 0.001 | 0.093 | 0.000 | 99.2 | 6.24 |
| 11.8 | 0.000 | 0.000 | 0.000 | 0.006 | 0.003 | 0.000 | 0.003 | 0.001 | 0.001 | 0.059 | 0.000 | 69.4 | 4.37 |
| 12.0 | 0.000 | 0.000 | 0.000 | 0.001 | 0.000 | 0.000 | 0.001 | 0.000 | 0.000 | 0.010 | 0.000 | 31.7 | 1.99 |
| 14.0 | 0.000 | 0.000 | 0.000 | 0.017 | 0.000 | 0.000 | 0.000 | 0.000 | 0.000 | 0.000 | 0.000 | 78.4 | 2.82 |
| 14.2 | 0.000 | 0.002 | 0.001 | 0.136 | 0.000 | 0.000 | 0.000 | 0.000 | 0.000 | 0.000 | 0.000 | 175 | 6.29 |
| 14.4 | 0.001 | 0.003 | 0.001 | 0.240 | 0.000 | 0.000 | 0.000 | 0.000 | 0.000 | 0.000 | 0.000 | 218 | 7.83 |
| 14.6 | 0.001 | 0.001 | 0.000 | 0.094 | 0.000 | 0.000 | 0.000 | 0.000 | 0.000 | 0.000 | 0.000 | 152 | 5.46 |
| 14.8 | 0.000 | 0.000 | 0.000 | 0.008 | 0.000 | 0.000 | 0.000 | 0.000 | 0.000 | 0.000 | 0.000 | 62.8 | 2.26 |
| 15.0 | 0.000 | 0.000 | 0.000 | 0.001 | 0.000 | 0.000 | 0.000 | 0.000 | 0.000 | 0.000 | 0.000 | 43.7 | 1.56 |
| 15.2 | 0.000 | 0.000 | 0.000 | 0.022 | 0.000 | 0.000 | 0.000 | 0.000 | 0.000 | 0.000 | 0.000 | 141 | 5.05 |
| 15.4 | 0.000 | 0.000 | 0.000 | 0.210 | 0.000 | 0.000 | 0.001 | 0.003 | 0.004 | 0.000 | 0.000 | 379 | 13.6 |
| 15.6 | 0.000 | 0.001 | 0.000 | 0.544 | 0.000 | 0.000 | 0.003 | 0.008 | 0.008 | 0.000 | 0.000 | 658 | 23.5 |
| 15.8 | 0.000 | 0.001 | 0.001 | 0.615 | 0.001 | 0.000 | 0.006 | 0.010 | 0.007 | 0.001 | 0.000 | 812 | 29.1 |
| 16.0 | 0.001 | 0.001 | 0.000 | 0.551 | 0.001 | 0.000 | 0.007 | 0.009 | 0.006 | 0.001 | 0.001 | 827 | 29.7 |
| 16.2 | 0.000 | 0.001 | 0.000 | 0.536 | 0.001 | 0.000 | 0.007 | 0.008 | 0.006 | 0.004 | 0.002 | 792 | 28.6 |
| 16.4 | 0.000 | 0.000 | 0.000 | 0.558 | 0.001 | 0.000 | 0.009 | 0.006 | 0.005 | 0.009 | 0.002 | 683 | 24.8 |
| 16.6 | 0.000 | 0.000 | 0.000 | 0.299 | 0.000 | 0.000 | 0.007 | 0.002 | 0.002 | 0.006 | 0.001 | 450 | 16.4 |
| 16.8 | 0.000 | 0.000 | 0.000 | 0.064 | 0.000 | 0.000 | 0.002 | 0.000 | 0.000 | 0.002 | 0.000 | 201 | 7.33 |
| 17.0 | 0.000 | 0.000 | 0.000 | 0.004 | 0.000 | 0.000 | 0.000 | 0.000 | 0.000 | 0.000 | 0.000 | 56.6 | 2.07 |
| 22.8 | 0.000 | 0.001 | 0.000 | 0.000 | 0.000 | 0.000 | 0.000 | 0.000 | 0.000 | 0.000 | 0.000 | 26.5 | 0.173 |
| 23.0 | 0.000 | 0.045 | 0.000 | 0.000 | 0.000 | 0.000 | 0.000 | 0.000 | 0.000 | 0.000 | 0.000 | 130 | 0.845 |
| 23.2 | 0.000 | 0.684 | 0.000 | 0.000 | 0.000 | 0.000 | 0.000 | 0.000 | 0.000 | 0.000 | 0.000 | 349 | 2.27 |
| 23.4 | 0.000 | 1.984 | 0.000 | 0.001 | 0.000 | 0.000 | 0.000 | 0.000 | 0.000 | 0.000 | 0.000 | 515 | 3.35 |
| 23.6 | 0.000 | 1.116 | 0.000 | 0.000 | 0.000 | 0.000 | 0.000 | 0.000 | 0.000 | 0.000 | 0.000 | 417 | 2.72 |
| 23.8 | 0.000 | 0.120 | 0.000 | 0.000 | 0.000 | 0.000 | 0.000 | 0.000 | 0.000 | 0.000 | 0.000 | 186 | 1.21 |
| 24.0 | 0.000 | 0.002 | 0.000 | 0.000 | 0.000 | 0.000 | 0.000 | 0.000 | 0.000 | 0.000 | 0.000 | 45.3 | 0.295 |

The peaks at 1.5 keV are below. A peak's place in LAK is the energy that has the same share of the electrons above it.

| Phase | Binding energy (eV) | In LAK (eV) | Height (b/eV per atom) | Made of |
| --- | --- | --- | --- | --- |
| S777 | 1.1 ± 0.1 | 1.2 | 958 | Cu d 88% |
| S777 | 11.4 ± <0.1 | 11.4 | 106 | Te s 84% |
| S777 | 14.4 ± 0.4 | 14.8 | 218 | Cl s 100% |
| S777 | 15.9 ± 0.4 | 16.3 | 831 | Cl s 98% |
| S777 | 23.4 ± 0.3 | 23.7 | 515 | Na p 100% |

### CuCl2, a competing phase

In r²SCAN, on a 9×8×5 mesh, the highest filled level is at 2.0264 eV. The settings and the last cycles are below, and then, as a sample of VASP's projections, those of the highest filled band of spin up at the first k-point. The atoms are 2 Cl, 1 Cu, in that order.

```
ENCUT = 500
ISMEAR = 0
SIGMA = 0.03
ISPIN = 2
METAGGA = R2SCAN
LORBIT = 1
RWIGS = 1.1 1.32

       N       E                     dE             d eps       ncg     rms          rms(c)
DAV:  16    -0.251594225130E+02    0.64665E-05   -0.10942E-05 23880   0.143E-01    0.646E-03
DAV:  17    -0.251594205096E+02    0.20033E-05   -0.12968E-06 13152   0.299E-02
   1 F= -.25159421E+02 E0= -.25159421E+02  d E =-.897469E-37  mag=     1.0000

band    17 # energy    1.96860359 # occ.  1.00000000
ion      s     py     pz     px    dxy    dyz    dz2    dxz  x2-y2  fy3x2   fxyz   fyz2    fz3   fxz2   fzx2    fx3    tot
    1  0.000  0.261  0.000  0.000  0.000  0.001  0.000  0.000  0.000  0.000  0.000  0.000  0.000  0.000  0.000  0.000  0.262
    2  0.000  0.261  0.000  0.000  0.000  0.001  0.000  0.000  0.000  0.000  0.000  0.000  0.000  0.000  0.000  0.000  0.262
    3  0.000  0.000  0.000  0.000  0.104  0.188  0.000  0.000  0.000  0.000  0.000  0.000  0.000  0.000  0.000  0.000  0.292
tot    0.000  0.523  0.000  0.000  0.105  0.189  0.000  0.000  0.000  0.000  0.000  0.000  0.000  0.000  0.000  0.000  0.817
```

In LAK, on a 9×8×5 mesh, the highest filled level is at 2.0145 eV. The settings and the last cycles are below, and then, as a sample of VASP's projections, those of the highest filled band of spin up at the first k-point. The atoms are 2 Cl, 1 Cu, in that order.

```
ENCUT = 500
ISMEAR = 0
SIGMA = 0.03
ISPIN = 2
METAGGA = LAK
LORBIT = 1
RWIGS = 1.1 1.32

       N       E                     dE             d eps       ncg     rms          rms(c)
DAV:  18     0.100765943798E+02    0.14285E-04   -0.13652E-06 13528   0.255E-02    0.834E-03
DAV:  19     0.100765944901E+02    0.11031E-06   -0.10813E-06 12232   0.475E-02
   1 F= 0.10076594E+02 E0= 0.10076594E+02  d E =-.306147E-46  mag=     1.0000

band    17 # energy    1.95586265 # occ.  1.00000000
ion      s     py     pz     px    dxy    dyz    dz2    dxz  x2-y2  fy3x2   fxyz   fyz2    fz3   fxz2   fzx2    fx3    tot
    1  0.000  0.263  0.000  0.000  0.000  0.000  0.000  0.000  0.000  0.000  0.000  0.000  0.000  0.000  0.000  0.000  0.264
    2  0.000  0.263  0.000  0.000  0.000  0.000  0.000  0.000  0.000  0.000  0.000  0.000  0.000  0.000  0.000  0.000  0.264
    3  0.000  0.000  0.000  0.000  0.100  0.185  0.000  0.000  0.000  0.000  0.000  0.000  0.000  0.000  0.000  0.000  0.286
tot    0.000  0.527  0.000  0.000  0.101  0.186  0.000  0.000  0.000  0.000  0.000  0.000  0.000  0.000  0.000  0.000  0.814
```

The filled states of r²SCAN, per eV and atom, summed from VASP's projections with a Gaussian of standard deviation 0.15 eV, and the two spectra in barns per eV and atom, are below. Rows with next to no filled states are left out.

| Binding energy (eV) | Cl s | Cl p | Cl d | Cu s | Cu p | Cu d | Cu f | At 1.5 keV | At 6 keV |
| --- | --- | --- | --- | --- | --- | --- | --- | --- | --- |
| -0.4 | 0.000 | 0.001 | 0.000 | 0.000 | 0.000 | 0.000 | 0.000 | 9.36 | 0.0712 |
| -0.2 | 0.000 | 0.013 | 0.000 | 0.000 | 0.000 | 0.007 | 0.000 | 42 | 0.316 |
| 0.0 | 0.000 | 0.071 | 0.000 | 0.000 | 0.000 | 0.046 | 0.000 | 134 | 0.994 |
| 0.2 | 0.001 | 0.204 | 0.001 | 0.002 | 0.001 | 0.185 | 0.000 | 308 | 2.25 |
| 0.4 | 0.003 | 0.400 | 0.002 | 0.007 | 0.002 | 0.467 | 0.001 | 508 | 3.67 |
| 0.6 | 0.003 | 0.440 | 0.002 | 0.009 | 0.002 | 0.570 | 0.002 | 621 | 4.45 |
| 0.8 | 0.002 | 0.394 | 0.001 | 0.007 | 0.002 | 0.490 | 0.002 | 639 | 4.52 |
| 1.0 | 0.002 | 0.385 | 0.001 | 0.007 | 0.003 | 0.526 | 0.002 | 643 | 4.45 |
| 1.2 | 0.002 | 0.337 | 0.001 | 0.007 | 0.006 | 0.561 | 0.002 | 686 | 4.62 |
| 1.4 | 0.002 | 0.318 | 0.002 | 0.008 | 0.012 | 0.685 | 0.003 | 806 | 5.27 |
| 1.6 | 0.003 | 0.377 | 0.003 | 0.009 | 0.024 | 0.983 | 0.005 | 1000 | 6.45 |
| 1.8 | 0.003 | 0.489 | 0.003 | 0.009 | 0.038 | 1.167 | 0.007 | 1200 | 7.75 |
| 2.0 | 0.004 | 0.567 | 0.004 | 0.012 | 0.046 | 1.293 | 0.008 | 1340 | 8.67 |
| 2.2 | 0.005 | 0.534 | 0.004 | 0.016 | 0.038 | 1.460 | 0.006 | 1340 | 8.69 |
| 2.4 | 0.005 | 0.456 | 0.004 | 0.012 | 0.027 | 1.171 | 0.005 | 1160 | 7.62 |
| 2.6 | 0.005 | 0.385 | 0.003 | 0.007 | 0.018 | 0.728 | 0.003 | 923 | 6.25 |
| 2.8 | 0.006 | 0.404 | 0.004 | 0.008 | 0.016 | 0.606 | 0.003 | 766 | 5.45 |
| 3.0 | 0.005 | 0.414 | 0.004 | 0.008 | 0.018 | 0.544 | 0.003 | 705 | 5.22 |
| 3.2 | 0.005 | 0.457 | 0.004 | 0.006 | 0.023 | 0.509 | 0.002 | 697 | 5.31 |
| 3.4 | 0.005 | 0.535 | 0.005 | 0.005 | 0.030 | 0.533 | 0.002 | 695 | 5.49 |
| 3.6 | 0.006 | 0.547 | 0.005 | 0.008 | 0.036 | 0.454 | 0.002 | 647 | 5.45 |
| 3.8 | 0.007 | 0.472 | 0.004 | 0.012 | 0.038 | 0.293 | 0.002 | 554 | 5.13 |
| 4.0 | 0.008 | 0.443 | 0.004 | 0.014 | 0.042 | 0.206 | 0.002 | 469 | 4.79 |
| 4.2 | 0.009 | 0.444 | 0.003 | 0.015 | 0.049 | 0.167 | 0.002 | 406 | 4.52 |
| 4.4 | 0.010 | 0.310 | 0.002 | 0.018 | 0.031 | 0.128 | 0.001 | 375 | 4.51 |
| 4.6 | 0.015 | 0.275 | 0.003 | 0.038 | 0.015 | 0.173 | 0.001 | 421 | 5.25 |
| 4.8 | 0.018 | 0.395 | 0.005 | 0.064 | 0.013 | 0.368 | 0.001 | 523 | 6.4 |
| 5.0 | 0.016 | 0.435 | 0.006 | 0.070 | 0.010 | 0.473 | 0.001 | 543 | 6.64 |
| 5.2 | 0.010 | 0.297 | 0.004 | 0.061 | 0.005 | 0.234 | 0.000 | 418 | 5.51 |
| 5.4 | 0.004 | 0.188 | 0.002 | 0.054 | 0.001 | 0.074 | 0.000 | 250 | 3.81 |
| 5.6 | 0.001 | 0.106 | 0.001 | 0.034 | 0.000 | 0.030 | 0.000 | 125 | 2.21 |
| 5.8 | 0.000 | 0.026 | 0.000 | 0.008 | 0.000 | 0.007 | 0.000 | 50.6 | 0.965 |
| 6.0 | 0.000 | 0.002 | 0.000 | 0.001 | 0.000 | 0.000 | 0.000 | 14.3 | 0.281 |
| 14.2 | 0.006 | 0.000 | 0.000 | 0.000 | 0.000 | 0.000 | 0.000 | 84.5 | 2.99 |
| 14.4 | 0.103 | 0.000 | 0.000 | 0.000 | 0.001 | 0.004 | 0.000 | 293 | 10.4 |
| 14.6 | 0.427 | 0.001 | 0.000 | 0.000 | 0.005 | 0.013 | 0.001 | 668 | 23.7 |
| 14.8 | 0.801 | 0.002 | 0.000 | 0.001 | 0.015 | 0.017 | 0.003 | 1090 | 38.6 |
| 15.0 | 1.052 | 0.003 | 0.000 | 0.005 | 0.022 | 0.019 | 0.004 | 1330 | 47.4 |
| 15.2 | 0.958 | 0.004 | 0.000 | 0.011 | 0.022 | 0.011 | 0.003 | 1270 | 45.5 |
| 15.4 | 0.654 | 0.004 | 0.000 | 0.016 | 0.014 | 0.006 | 0.002 | 1000 | 35.8 |
| 15.6 | 0.430 | 0.003 | 0.000 | 0.019 | 0.006 | 0.004 | 0.001 | 689 | 24.8 |
| 15.8 | 0.273 | 0.002 | 0.000 | 0.015 | 0.002 | 0.003 | 0.000 | 432 | 15.6 |
| 16.0 | 0.132 | 0.001 | 0.000 | 0.008 | 0.001 | 0.001 | 0.000 | 234 | 8.47 |
| 16.2 | 0.037 | 0.000 | 0.000 | 0.002 | 0.000 | 0.000 | 0.000 | 98.9 | 3.59 |
| 16.4 | 0.004 | 0.000 | 0.000 | 0.000 | 0.000 | 0.000 | 0.000 | 29.7 | 1.08 |

The peaks at 1.5 keV are below. A peak's place in LAK is the energy that has the same share of the electrons above it.

| Phase | Binding energy (eV) | In LAK (eV) | Height (b/eV per atom) | Made of |
| --- | --- | --- | --- | --- |
| CuCl2 | 2.1 ± 0.1 | 2.2 | 1360 | Cu d 77%, Cl p 20% |
| CuCl2 | 4.9 ± <0.1 | 4.9 | 552 | Cu d 51%, Cl p 36% |
| CuCl2 | 15.1 ± 0.2 | 15.3 | 1340 | Cl s 98% |

### NaCl, a competing phase

In r²SCAN, on a 9×9×9 mesh, the highest filled level is at -0.5686 eV. The settings and the last cycles are below, and then, as a sample of VASP's projections, those of the highest filled band at the first k-point. The atoms are 1 Na, 1 Cl, in that order.

```
ENCUT = 500
ISMEAR = 0
SIGMA = 0.03
METAGGA = R2SCAN
LORBIT = 1
RWIGS = 1.45 1.1

       N       E                     dE             d eps       ncg     rms          rms(c)
DAV:   6    -0.137932853681E+02    0.87034E-05   -0.96572E-07  1632   0.729E-03    0.323E-03
DAV:   7    -0.137932860340E+02   -0.66585E-06   -0.84765E-09   752   0.707E-04
   1 F= -.13793286E+02 E0= -.13793286E+02  d E =-.117035E-19

band     7 # energy   -0.56863717 # occ.  2.00000000
ion      s     py     pz     px    dxy    dyz    dz2    dxz  x2-y2    tot
    1  0.000  0.005  0.005  0.005  0.000  0.000  0.000  0.000  0.000  0.014
    2  0.000  0.218  0.218  0.218  0.000  0.000  0.000  0.000  0.000  0.653
tot    0.000  0.222  0.222  0.222  0.000  0.000  0.000  0.000  0.000  0.667
```

In LAK, on a 9×9×9 mesh, the highest filled level is at -0.6495 eV. The settings and the last cycles are below, and then, as a sample of VASP's projections, those of the highest filled band at the first k-point. The atoms are 1 Na, 1 Cl, in that order.

```
ENCUT = 500
ISMEAR = 0
SIGMA = 0.03
METAGGA = LAK
LORBIT = 1
RWIGS = 1.45 1.1

       N       E                     dE             d eps       ncg     rms          rms(c)
DAV:   8    -0.444307070592E+01    0.32820E-05   -0.13860E-08   816   0.952E-04    0.511E-04
DAV:   9    -0.444306922769E+01    0.14782E-05   -0.27462E-09   672   0.394E-04
   1 F= -.44430692E+01 E0= -.44430692E+01  d E =-.489540E-19

band     7 # energy   -0.64945043 # occ.  2.00000000
ion      s     py     pz     px    dxy    dyz    dz2    dxz  x2-y2    tot
    1  0.000  0.005  0.005  0.005  0.000  0.000  0.000  0.000  0.000  0.014
    2  0.000  0.218  0.218  0.218  0.000  0.000  0.000  0.000  0.000  0.653
tot    0.000  0.222  0.222  0.222  0.000  0.000  0.000  0.000  0.000  0.667
```

The filled states of r²SCAN, per eV and atom, summed from VASP's projections with a Gaussian of standard deviation 0.15 eV, and the two spectra in barns per eV and atom, are below. Rows with next to no filled states are left out.

| Binding energy (eV) | Na s | Na p | Na d | Cl s | Cl p | At 1.5 keV | At 6 keV |
| --- | --- | --- | --- | --- | --- | --- | --- |
| -0.4 | 0.000 | 0.000 | 0.000 | 0.000 | 0.001 | 18.6 | 0.192 |
| -0.2 | 0.000 | 0.001 | 0.000 | 0.000 | 0.040 | 86.6 | 0.893 |
| 0.0 | 0.000 | 0.005 | 0.006 | 0.000 | 0.326 | 257 | 2.65 |
| 0.2 | 0.001 | 0.015 | 0.024 | 0.000 | 1.032 | 504 | 5.21 |
| 0.4 | 0.004 | 0.032 | 0.038 | 0.001 | 1.589 | 682 | 7.06 |
| 0.6 | 0.008 | 0.042 | 0.027 | 0.001 | 1.431 | 671 | 6.98 |
| 0.8 | 0.010 | 0.035 | 0.014 | 0.002 | 0.934 | 523 | 5.48 |
| 1.0 | 0.011 | 0.027 | 0.007 | 0.002 | 0.588 | 375 | 4 |
| 1.2 | 0.016 | 0.020 | 0.006 | 0.002 | 0.460 | 312 | 3.41 |
| 1.4 | 0.030 | 0.022 | 0.007 | 0.003 | 0.557 | 333 | 3.7 |
| 1.6 | 0.050 | 0.036 | 0.009 | 0.004 | 0.821 | 352 | 3.93 |
| 1.8 | 0.041 | 0.022 | 0.006 | 0.002 | 0.562 | 279 | 3.12 |
| 2.0 | 0.018 | 0.004 | 0.002 | 0.000 | 0.184 | 150 | 1.68 |
| 2.2 | 0.004 | 0.000 | 0.000 | 0.000 | 0.031 | 53.4 | 0.604 |
| 2.4 | 0.000 | 0.000 | 0.000 | 0.000 | 0.002 | 12.6 | 0.143 |
| 12.4 | 0.000 | 0.000 | 0.000 | 0.004 | 0.000 | 168 | 6.06 |
| 12.6 | 0.000 | 0.001 | 0.001 | 0.163 | 0.000 | 629 | 22.6 |
| 12.8 | 0.002 | 0.010 | 0.006 | 1.123 | 0.000 | 1310 | 47.3 |
| 13.0 | 0.006 | 0.016 | 0.007 | 1.623 | 0.000 | 1560 | 56.3 |
| 13.2 | 0.005 | 0.006 | 0.002 | 0.670 | 0.000 | 1080 | 39 |
| 13.4 | 0.002 | 0.001 | 0.000 | 0.122 | 0.000 | 454 | 16.3 |
| 13.6 | 0.000 | 0.000 | 0.000 | 0.009 | 0.000 | 118 | 4.26 |
| 20.8 | 0.000 | 0.001 | 0.000 | 0.000 | 0.000 | 77.5 | 0.504 |
| 21.0 | 0.000 | 0.092 | 0.000 | 0.000 | 0.000 | 419 | 2.72 |
| 21.2 | 0.000 | 2.007 | 0.000 | 0.001 | 0.000 | 1220 | 7.96 |
| 21.4 | 0.000 | 7.472 | 0.000 | 0.002 | 0.001 | 1930 | 12.6 |
| 21.6 | 0.000 | 4.731 | 0.000 | 0.002 | 0.000 | 1650 | 10.7 |
| 21.8 | 0.000 | 0.510 | 0.000 | 0.000 | 0.000 | 761 | 4.95 |
| 22.0 | 0.000 | 0.009 | 0.000 | 0.000 | 0.000 | 190 | 1.23 |

The peaks at 1.5 keV are below. A peak's place in LAK is the energy that has the same share of the electrons above it.

| Phase | Binding energy (eV) | In LAK (eV) | Height (b/eV per atom) | Made of |
| --- | --- | --- | --- | --- |
| NaCl | 0.5 ± <0.1 | 0.5 | 701 | Cl p 99% |
| NaCl | 13.0 ± 0.2 | 13.2 | 1560 | Cl s 100% |
| NaCl | 21.4 ± 0.1 | 21.5 | 1930 | Na p 100% |

### CuCl, a competing phase

In r²SCAN, on a 9×9×9 mesh, the highest filled level is at 4.5746 eV. The settings and the last cycles are below, and then, as a sample of VASP's projections, those of the highest filled band at the first k-point. The atoms are 1 Cl, 1 Cu, in that order.

```
ENCUT = 500
ISMEAR = 0
SIGMA = 0.03
METAGGA = R2SCAN
LORBIT = 1
RWIGS = 1.1 1.32

       N       E                     dE             d eps       ncg     rms          rms(c)
DAV:   8    -0.179764193929E+02    0.22368E-05   -0.62647E-07  1984   0.210E-02    0.539E-04
DAV:   9    -0.179764173998E+02    0.19931E-05   -0.11522E-07  1456   0.288E-03
   1 F= -.17976417E+02 E0= -.17976417E+02  d E =-.112902E-78

band    13 # energy    4.57461402 # occ.  2.00000000
ion      s     py     pz     px    dxy    dyz    dz2    dxz  x2-y2  fy3x2   fxyz   fyz2    fz3   fxz2   fzx2    fx3    tot
    1  0.000  0.092  0.000  0.092  0.000  0.001  0.000  0.001  0.000  0.000  0.000  0.000  0.000  0.000  0.000  0.000  0.186
    2  0.000  0.003  0.000  0.003  0.000  0.371  0.000  0.371  0.000  0.001  0.000  0.000  0.000  0.000  0.000  0.001  0.751
tot    0.000  0.095  0.000  0.095  0.000  0.372  0.000  0.372  0.000  0.001  0.000  0.000  0.000  0.000  0.000  0.001  0.937
```

In LAK, on a 9×9×9 mesh, the highest filled level is at 4.8182 eV. The settings and the last cycles are below, and then, as a sample of VASP's projections, those of the highest filled band at the first k-point. The atoms are 1 Cl, 1 Cu, in that order.

```
ENCUT = 500
ISMEAR = 0
SIGMA = 0.03
METAGGA = LAK
LORBIT = 1
RWIGS = 1.1 1.32

       N       E                     dE             d eps       ncg     rms          rms(c)
DAV:   9     0.106897432709E+02    0.39396E-05   -0.13764E-07  1888   0.366E-03    0.255E-03
DAV:  10     0.106897432571E+02   -0.13758E-07   -0.40730E-08  1600   0.333E-03
   1 F= 0.10689743E+02 E0= 0.10689743E+02  d E =-.509637E-46

band    13 # energy    4.81823119 # occ.  2.00000000
ion      s     py     pz     px    dxy    dyz    dz2    dxz  x2-y2  fy3x2   fxyz   fyz2    fz3   fxz2   fzx2    fx3    tot
    1  0.000  0.017  0.137  0.017  0.001  0.000  0.000  0.000  0.000  0.000  0.000  0.000  0.000  0.000  0.000  0.000  0.173
    2  0.000  0.001  0.005  0.001  0.603  0.077  0.000  0.077  0.000  0.000  0.000  0.000  0.002  0.000  0.000  0.000  0.766
tot    0.000  0.018  0.142  0.018  0.604  0.077  0.000  0.077  0.000  0.000  0.000  0.000  0.002  0.000  0.000  0.000  0.939
```

The filled states of r²SCAN, per eV and atom, summed from VASP's projections with a Gaussian of standard deviation 0.15 eV, and the two spectra in barns per eV and atom, are below. Rows with next to no filled states are left out.

| Binding energy (eV) | Cl s | Cl p | Cl d | Cu s | Cu p | Cu d | Cu f | At 1.5 keV | At 6 keV |
| --- | --- | --- | --- | --- | --- | --- | --- | --- | --- |
| -0.4 | 0.000 | 0.000 | 0.000 | 0.000 | 0.000 | 0.001 | 0.000 | 16.3 | 0.0902 |
| -0.2 | 0.000 | 0.005 | 0.000 | 0.000 | 0.000 | 0.021 | 0.000 | 74 | 0.414 |
| 0.0 | 0.000 | 0.033 | 0.000 | 0.000 | 0.002 | 0.157 | 0.000 | 226 | 1.27 |
| 0.2 | 0.002 | 0.087 | 0.001 | 0.002 | 0.008 | 0.481 | 0.001 | 509 | 2.85 |
| 0.4 | 0.003 | 0.138 | 0.003 | 0.004 | 0.017 | 0.937 | 0.002 | 922 | 5.11 |
| 0.6 | 0.006 | 0.187 | 0.006 | 0.007 | 0.031 | 1.651 | 0.002 | 1400 | 7.63 |
| 0.8 | 0.008 | 0.186 | 0.009 | 0.009 | 0.038 | 2.248 | 0.002 | 1770 | 9.51 |
| 1.0 | 0.010 | 0.122 | 0.009 | 0.011 | 0.031 | 2.332 | 0.001 | 1970 | 10.4 |
| 1.2 | 0.009 | 0.062 | 0.011 | 0.012 | 0.020 | 2.283 | 0.001 | 2210 | 11.3 |
| 1.4 | 0.005 | 0.036 | 0.021 | 0.016 | 0.015 | 3.283 | 0.001 | 2650 | 13 |
| 1.6 | 0.002 | 0.020 | 0.037 | 0.011 | 0.010 | 4.405 | 0.001 | 2810 | 13.5 |
| 1.8 | 0.001 | 0.010 | 0.035 | 0.005 | 0.010 | 3.123 | 0.000 | 2190 | 10.4 |
| 2.0 | 0.000 | 0.003 | 0.012 | 0.001 | 0.004 | 0.890 | 0.000 | 1130 | 5.32 |
| 2.2 | 0.000 | 0.000 | 0.001 | 0.000 | 0.000 | 0.071 | 0.000 | 366 | 1.72 |
| 2.4 | 0.000 | 0.000 | 0.000 | 0.000 | 0.000 | 0.001 | 0.000 | 71.5 | 0.337 |
| 5.0 | 0.000 | 0.025 | 0.000 | 0.000 | 0.002 | 0.009 | 0.000 | 185 | 1.7 |
| 5.2 | 0.000 | 0.444 | 0.001 | 0.001 | 0.030 | 0.148 | 0.004 | 554 | 5.15 |
| 5.4 | 0.000 | 1.650 | 0.003 | 0.005 | 0.123 | 0.502 | 0.013 | 957 | 9.11 |
| 5.6 | 0.001 | 1.579 | 0.003 | 0.015 | 0.131 | 0.418 | 0.012 | 1010 | 9.95 |
| 5.8 | 0.001 | 0.758 | 0.002 | 0.024 | 0.066 | 0.168 | 0.005 | 732 | 7.75 |
| 6.0 | 0.002 | 0.511 | 0.001 | 0.029 | 0.044 | 0.098 | 0.003 | 467 | 5.5 |
| 6.2 | 0.002 | 0.370 | 0.001 | 0.027 | 0.031 | 0.068 | 0.002 | 334 | 4.56 |
| 6.4 | 0.003 | 0.277 | 0.001 | 0.039 | 0.017 | 0.045 | 0.002 | 321 | 5.33 |
| 6.6 | 0.005 | 0.496 | 0.001 | 0.112 | 0.022 | 0.050 | 0.005 | 400 | 7.61 |
| 6.8 | 0.005 | 0.736 | 0.002 | 0.177 | 0.034 | 0.058 | 0.007 | 448 | 8.95 |
| 7.0 | 0.003 | 0.498 | 0.001 | 0.123 | 0.025 | 0.033 | 0.005 | 354 | 7.2 |
| 7.2 | 0.001 | 0.149 | 0.000 | 0.037 | 0.008 | 0.008 | 0.001 | 183 | 3.76 |
| 7.4 | 0.000 | 0.017 | 0.000 | 0.004 | 0.001 | 0.001 | 0.000 | 60.7 | 1.26 |
| 7.6 | 0.000 | 0.000 | 0.000 | 0.000 | 0.000 | 0.000 | 0.000 | 12.6 | 0.263 |
| 17.0 | 0.005 | 0.000 | 0.000 | 0.000 | 0.000 | 0.000 | 0.000 | 153 | 5.42 |
| 17.2 | 0.151 | 0.000 | 0.000 | 0.001 | 0.004 | 0.004 | 0.000 | 563 | 20 |
| 17.4 | 0.949 | 0.000 | 0.000 | 0.009 | 0.026 | 0.021 | 0.003 | 1190 | 42.5 |
| 17.6 | 1.439 | 0.000 | 0.000 | 0.023 | 0.036 | 0.028 | 0.006 | 1490 | 53.3 |
| 17.8 | 0.785 | 0.000 | 0.000 | 0.024 | 0.016 | 0.012 | 0.004 | 1160 | 41.6 |
| 18.0 | 0.275 | 0.000 | 0.000 | 0.014 | 0.003 | 0.002 | 0.002 | 599 | 21.5 |
| 18.2 | 0.059 | 0.000 | 0.000 | 0.004 | 0.000 | 0.000 | 0.000 | 216 | 7.82 |
| 18.4 | 0.004 | 0.000 | 0.000 | 0.000 | 0.000 | 0.000 | 0.000 | 55 | 2 |

The peaks at 1.5 keV are below. A peak's place in LAK is the energy that has the same share of the electrons above it.

| Phase | Binding energy (eV) | In LAK (eV) | Height (b/eV per atom) | Made of |
| --- | --- | --- | --- | --- |
| CuCl | 1.6 ± 0.1 | 1.5 | 2810 | Cu d 99% |
| CuCl | 5.5 ± 0.1 | 5.6 | 1040 | Cl p 65%, Cu d 28% |
| CuCl | 17.6 ± 0.4 | 18.0 | 1490 | Cl s 97% |

### CuTe2Cl, a competing phase

In r²SCAN, on a 6×4×3 mesh, the highest filled level is at 4.3645 eV. The settings and the last cycles are below, and then, as a sample of VASP's projections, those of the highest filled band at the first k-point. The atoms are 4 Cl, 4 Cu, 8 Te, in that order.

```
ENCUT = 500
ISMEAR = 0
SIGMA = 0.03
METAGGA = R2SCAN
LORBIT = 1
RWIGS = 1.1 1.32 1.38

       N       E                     dE             d eps       ncg     rms          rms(c)
DAV:   9    -0.276592819065E+03   -0.24124E-04   -0.71085E-05  4648   0.956E-02    0.211E-02
DAV:  10    -0.276592831011E+03   -0.11946E-04   -0.19825E-05  3672   0.563E-02
   1 F= -.27659283E+03 E0= -.27659283E+03  d E =-.343791E-41

band    76 # energy    4.14536733 # occ.  2.00000000
ion      s     py     pz     px    dxy    dyz    dz2    dxz  x2-y2  fy3x2   fxyz   fyz2    fz3   fxz2   fzx2    fx3    tot
    1  0.000  0.000  0.026  0.005  0.000  0.000  0.000  0.000  0.000  0.000  0.000  0.000  0.000  0.000  0.000  0.000  0.032
    2  0.000  0.000  0.026  0.005  0.000  0.000  0.000  0.000  0.000  0.000  0.000  0.000  0.000  0.000  0.000  0.000  0.032
    3  0.000  0.000  0.026  0.005  0.000  0.000  0.000  0.000  0.000  0.000  0.000  0.000  0.000  0.000  0.000  0.000  0.032
    4  0.000  0.000  0.026  0.005  0.000  0.000  0.000  0.000  0.000  0.000  0.000  0.000  0.000  0.000  0.000  0.000  0.032
    5  0.000  0.000  0.005  0.001  0.104  0.015  0.004  0.002  0.004  0.000  0.000  0.000  0.000  0.000  0.000  0.000  0.134
    6  0.000  0.000  0.005  0.001  0.104  0.015  0.004  0.002  0.004  0.000  0.000  0.000  0.000  0.000  0.000  0.000  0.134
    7  0.000  0.000  0.005  0.001  0.104  0.015  0.004  0.002  0.004  0.000  0.000  0.000  0.000  0.000  0.000  0.000  0.134
    8  0.000  0.000  0.005  0.001  0.104  0.015  0.004  0.002  0.004  0.000  0.000  0.000  0.000  0.000  0.000  0.000  0.134
    9  0.000  0.020  0.005  0.002  0.000  0.000  0.000  0.000  0.000  0.000  0.000  0.000  0.000  0.000  0.000  0.000  0.027
   10  0.000  0.020  0.005  0.002  0.000  0.000  0.000  0.000  0.000  0.000  0.000  0.000  0.000  0.000  0.000  0.000  0.027
   11  0.000  0.020  0.005  0.002  0.000  0.000  0.000  0.000  0.000  0.000  0.000  0.000  0.000  0.000  0.000  0.000  0.027
   12  0.000  0.020  0.005  0.002  0.000  0.000  0.000  0.000  0.000  0.000  0.000  0.000  0.000  0.000  0.000  0.000  0.027
   13  0.000  0.005  0.001  0.001  0.000  0.000  0.000  0.000  0.000  0.000  0.000  0.000  0.000  0.000  0.000  0.000  0.007
   14  0.000  0.005  0.001  0.001  0.000  0.000  0.000  0.000  0.000  0.000  0.000  0.000  0.000  0.000  0.000  0.000  0.007
   15  0.000  0.005  0.001  0.001  0.000  0.000  0.000  0.000  0.000  0.000  0.000  0.000  0.000  0.000  0.000  0.000  0.007
   16  0.000  0.005  0.001  0.001  0.000  0.000  0.000  0.000  0.000  0.000  0.000  0.000  0.000  0.000  0.000  0.000  0.007
tot    0.001  0.098  0.146  0.035  0.414  0.061  0.016  0.011  0.015  0.000  0.001  0.000  0.001  0.000  0.001  0.000  0.801
```

In LAK, on a 6×4×3 mesh, the highest filled level is at 4.6792 eV. The settings and the last cycles are below, and then, as a sample of VASP's projections, those of the highest filled band at the first k-point. The atoms are 4 Cl, 4 Cu, 8 Te, in that order.

```
ENCUT = 500
ISMEAR = 0
SIGMA = 0.03
METAGGA = LAK
LORBIT = 1
RWIGS = 1.1 1.32 1.38

       N       E                     dE             d eps       ncg     rms          rms(c)
DAV:   9     0.289261982252E+03    0.42482E-03   -0.74205E-04  8304   0.230E-01    0.282E-01
DAV:  10     0.289261976065E+03   -0.61868E-05   -0.20364E-05  3680   0.652E-02
   1 F= 0.28926198E+03 E0= 0.28926198E+03  d E =-.310249E-32

band    76 # energy    4.44370003 # occ.  2.00000000
ion      s     py     pz     px    dxy    dyz    dz2    dxz  x2-y2  fy3x2   fxyz   fyz2    fz3   fxz2   fzx2    fx3    tot
    1  0.000  0.000  0.024  0.005  0.000  0.000  0.000  0.000  0.000  0.000  0.000  0.000  0.000  0.000  0.000  0.000  0.030
    2  0.000  0.000  0.024  0.005  0.000  0.000  0.000  0.000  0.000  0.000  0.000  0.000  0.000  0.000  0.000  0.000  0.030
    3  0.000  0.000  0.024  0.005  0.000  0.000  0.000  0.000  0.000  0.000  0.000  0.000  0.000  0.000  0.000  0.000  0.030
    4  0.000  0.000  0.024  0.005  0.000  0.000  0.000  0.000  0.000  0.000  0.000  0.000  0.000  0.000  0.000  0.000  0.030
    5  0.000  0.000  0.005  0.001  0.107  0.015  0.004  0.003  0.003  0.000  0.000  0.000  0.000  0.000  0.000  0.000  0.138
    6  0.000  0.000  0.005  0.001  0.107  0.015  0.004  0.003  0.003  0.000  0.000  0.000  0.000  0.000  0.000  0.000  0.138
    7  0.000  0.000  0.005  0.001  0.107  0.015  0.004  0.003  0.003  0.000  0.000  0.000  0.000  0.000  0.000  0.000  0.138
    8  0.000  0.000  0.005  0.001  0.107  0.015  0.004  0.003  0.003  0.000  0.000  0.000  0.000  0.000  0.000  0.000  0.138
    9  0.000  0.019  0.006  0.002  0.000  0.000  0.000  0.000  0.000  0.000  0.000  0.000  0.000  0.000  0.000  0.000  0.027
   10  0.000  0.019  0.006  0.002  0.000  0.000  0.000  0.000  0.000  0.000  0.000  0.000  0.000  0.000  0.000  0.000  0.027
   11  0.000  0.019  0.006  0.002  0.000  0.000  0.000  0.000  0.000  0.000  0.000  0.000  0.000  0.000  0.000  0.000  0.027
   12  0.000  0.019  0.006  0.002  0.000  0.000  0.000  0.000  0.000  0.000  0.000  0.000  0.000  0.000  0.000  0.000  0.027
   13  0.000  0.004  0.001  0.001  0.000  0.000  0.000  0.000  0.000  0.000  0.000  0.000  0.000  0.000  0.000  0.000  0.007
   14  0.000  0.004  0.001  0.001  0.000  0.000  0.000  0.000  0.000  0.000  0.000  0.000  0.000  0.000  0.000  0.000  0.007
   15  0.000  0.004  0.001  0.001  0.000  0.000  0.000  0.000  0.000  0.000  0.000  0.000  0.000  0.000  0.000  0.000  0.007
   16  0.000  0.004  0.001  0.001  0.000  0.000  0.000  0.000  0.000  0.000  0.000  0.000  0.000  0.000  0.000  0.000  0.007
tot    0.001  0.094  0.140  0.034  0.429  0.061  0.016  0.011  0.014  0.000  0.001  0.000  0.001  0.000  0.001  0.000  0.803
```

The filled states of r²SCAN, per eV and atom, summed from VASP's projections with a Gaussian of standard deviation 0.15 eV, and the two spectra in barns per eV and atom, are below. Rows with next to no filled states are left out.

| Binding energy (eV) | Cl s | Cl p | Cu s | Cu p | Cu d | Te s | Te p | Te d | At 1.5 keV | At 6 keV |
| --- | --- | --- | --- | --- | --- | --- | --- | --- | --- | --- |
| -0.4 | 0.000 | 0.000 | 0.000 | 0.000 | 0.001 | 0.000 | 0.001 | 0.000 | 31.7 | 0.704 |
| -0.2 | 0.000 | 0.004 | 0.000 | 0.002 | 0.026 | 0.000 | 0.017 | 0.000 | 128 | 2.72 |
| 0.0 | 0.000 | 0.031 | 0.002 | 0.013 | 0.184 | 0.001 | 0.101 | 0.002 | 324 | 6.49 |
| 0.2 | 0.001 | 0.076 | 0.004 | 0.026 | 0.444 | 0.003 | 0.191 | 0.005 | 560 | 10.2 |
| 0.4 | 0.001 | 0.101 | 0.005 | 0.027 | 0.621 | 0.004 | 0.181 | 0.006 | 740 | 11.6 |
| 0.6 | 0.001 | 0.120 | 0.004 | 0.024 | 0.794 | 0.004 | 0.133 | 0.006 | 849 | 11.2 |
| 0.8 | 0.002 | 0.116 | 0.004 | 0.022 | 0.890 | 0.004 | 0.102 | 0.006 | 925 | 10.5 |
| 1.0 | 0.002 | 0.103 | 0.005 | 0.020 | 0.990 | 0.006 | 0.099 | 0.006 | 1010 | 10.5 |
| 1.2 | 0.002 | 0.078 | 0.005 | 0.014 | 1.152 | 0.008 | 0.104 | 0.006 | 1130 | 10.8 |
| 1.4 | 0.002 | 0.055 | 0.005 | 0.010 | 1.518 | 0.008 | 0.103 | 0.008 | 1180 | 10.6 |
| 1.6 | 0.001 | 0.028 | 0.003 | 0.005 | 1.274 | 0.006 | 0.070 | 0.006 | 1010 | 9.52 |
| 1.8 | 0.000 | 0.019 | 0.004 | 0.004 | 0.555 | 0.006 | 0.072 | 0.004 | 753 | 9.53 |
| 2.0 | 0.000 | 0.045 | 0.009 | 0.007 | 0.386 | 0.016 | 0.178 | 0.004 | 629 | 12 |
| 2.2 | 0.001 | 0.072 | 0.012 | 0.008 | 0.433 | 0.022 | 0.257 | 0.005 | 615 | 14.5 |
| 2.4 | 0.001 | 0.083 | 0.009 | 0.007 | 0.291 | 0.018 | 0.222 | 0.005 | 589 | 15.2 |
| 2.6 | 0.001 | 0.095 | 0.007 | 0.010 | 0.239 | 0.014 | 0.228 | 0.005 | 581 | 15.8 |
| 2.8 | 0.001 | 0.111 | 0.011 | 0.019 | 0.283 | 0.013 | 0.294 | 0.008 | 624 | 17.2 |
| 3.0 | 0.001 | 0.171 | 0.012 | 0.022 | 0.309 | 0.013 | 0.314 | 0.010 | 648 | 17.6 |
| 3.2 | 0.002 | 0.228 | 0.009 | 0.016 | 0.226 | 0.011 | 0.240 | 0.009 | 610 | 16.1 |
| 3.4 | 0.002 | 0.278 | 0.008 | 0.014 | 0.176 | 0.011 | 0.202 | 0.007 | 559 | 14.4 |
| 3.6 | 0.002 | 0.299 | 0.008 | 0.015 | 0.164 | 0.011 | 0.191 | 0.006 | 525 | 13.3 |
| 3.8 | 0.002 | 0.293 | 0.009 | 0.017 | 0.144 | 0.011 | 0.175 | 0.005 | 499 | 12.8 |
| 4.0 | 0.002 | 0.284 | 0.011 | 0.019 | 0.124 | 0.012 | 0.177 | 0.004 | 474 | 12.5 |
| 4.2 | 0.002 | 0.256 | 0.012 | 0.019 | 0.099 | 0.012 | 0.174 | 0.004 | 452 | 12.4 |
| 4.4 | 0.002 | 0.269 | 0.018 | 0.019 | 0.084 | 0.012 | 0.172 | 0.003 | 438 | 12.5 |
| 4.6 | 0.002 | 0.277 | 0.031 | 0.018 | 0.067 | 0.013 | 0.174 | 0.003 | 418 | 12.4 |
| 4.8 | 0.002 | 0.239 | 0.047 | 0.014 | 0.041 | 0.009 | 0.154 | 0.003 | 375 | 11.8 |
| 5.0 | 0.002 | 0.176 | 0.052 | 0.009 | 0.022 | 0.005 | 0.130 | 0.003 | 321 | 10.8 |
| 5.2 | 0.002 | 0.114 | 0.042 | 0.006 | 0.013 | 0.003 | 0.141 | 0.003 | 277 | 10 |
| 5.4 | 0.002 | 0.093 | 0.038 | 0.004 | 0.013 | 0.002 | 0.160 | 0.003 | 230 | 8.69 |
| 5.6 | 0.001 | 0.049 | 0.021 | 0.002 | 0.008 | 0.001 | 0.097 | 0.002 | 154 | 5.93 |
| 5.8 | 0.000 | 0.012 | 0.005 | 0.000 | 0.002 | 0.000 | 0.025 | 0.000 | 71.8 | 2.8 |
| 6.0 | 0.000 | 0.001 | 0.001 | 0.000 | 0.000 | 0.000 | 0.003 | 0.000 | 22 | 0.859 |
| 9.0 | 0.000 | 0.000 | 0.000 | 0.000 | 0.000 | 0.005 | 0.000 | 0.000 | 28.9 | 1.93 |
| 9.2 | 0.000 | 0.000 | 0.000 | 0.001 | 0.001 | 0.051 | 0.002 | 0.000 | 84.8 | 5.67 |
| 9.4 | 0.000 | 0.000 | 0.000 | 0.003 | 0.003 | 0.166 | 0.005 | 0.001 | 156 | 10.5 |
| 9.6 | 0.000 | 0.001 | 0.001 | 0.004 | 0.003 | 0.198 | 0.007 | 0.001 | 196 | 13.1 |
| 9.8 | 0.000 | 0.000 | 0.002 | 0.003 | 0.003 | 0.170 | 0.007 | 0.001 | 187 | 12.5 |
| 10.0 | 0.000 | 0.000 | 0.002 | 0.002 | 0.002 | 0.124 | 0.006 | 0.001 | 158 | 10.6 |
| 10.2 | 0.000 | 0.000 | 0.002 | 0.001 | 0.001 | 0.108 | 0.006 | 0.001 | 139 | 9.25 |
| 10.4 | 0.000 | 0.000 | 0.003 | 0.001 | 0.001 | 0.120 | 0.007 | 0.001 | 131 | 8.73 |
| 10.6 | 0.000 | 0.000 | 0.003 | 0.001 | 0.001 | 0.092 | 0.005 | 0.001 | 129 | 8.58 |
| 10.8 | 0.001 | 0.000 | 0.004 | 0.001 | 0.001 | 0.122 | 0.007 | 0.001 | 133 | 8.89 |
| 11.0 | 0.001 | 0.000 | 0.003 | 0.001 | 0.001 | 0.112 | 0.007 | 0.001 | 139 | 9.28 |
| 11.2 | 0.001 | 0.000 | 0.003 | 0.001 | 0.001 | 0.122 | 0.007 | 0.001 | 145 | 9.68 |
| 11.4 | 0.001 | 0.000 | 0.003 | 0.001 | 0.001 | 0.135 | 0.008 | 0.001 | 148 | 9.84 |
| 11.6 | 0.001 | 0.000 | 0.002 | 0.001 | 0.001 | 0.116 | 0.006 | 0.001 | 142 | 9.49 |
| 11.8 | 0.001 | 0.000 | 0.001 | 0.001 | 0.001 | 0.108 | 0.006 | 0.001 | 142 | 9.48 |
| 12.0 | 0.001 | 0.000 | 0.000 | 0.001 | 0.001 | 0.137 | 0.007 | 0.001 | 153 | 10.2 |
| 12.2 | 0.001 | 0.000 | 0.000 | 0.002 | 0.001 | 0.146 | 0.007 | 0.001 | 162 | 10.8 |
| 12.4 | 0.001 | 0.000 | 0.000 | 0.001 | 0.001 | 0.138 | 0.006 | 0.001 | 162 | 10.9 |
| 12.6 | 0.001 | 0.000 | 0.000 | 0.001 | 0.001 | 0.142 | 0.006 | 0.001 | 160 | 10.7 |
| 12.8 | 0.001 | 0.000 | 0.000 | 0.001 | 0.001 | 0.129 | 0.006 | 0.001 | 161 | 10.8 |
| 13.0 | 0.001 | 0.000 | 0.001 | 0.001 | 0.001 | 0.144 | 0.006 | 0.001 | 177 | 11.9 |
| 13.2 | 0.002 | 0.000 | 0.001 | 0.001 | 0.001 | 0.173 | 0.007 | 0.001 | 207 | 13.9 |
| 13.4 | 0.003 | 0.000 | 0.003 | 0.002 | 0.001 | 0.232 | 0.009 | 0.001 | 223 | 14.9 |
| 13.6 | 0.004 | 0.000 | 0.002 | 0.001 | 0.001 | 0.193 | 0.008 | 0.001 | 182 | 12.2 |
| 13.8 | 0.001 | 0.000 | 0.001 | 0.000 | 0.000 | 0.055 | 0.002 | 0.000 | 97.9 | 6.55 |
| 14.0 | 0.000 | 0.000 | 0.000 | 0.000 | 0.000 | 0.004 | 0.000 | 0.000 | 32.2 | 2.15 |
| 15.2 | 0.015 | 0.000 | 0.000 | 0.000 | 0.000 | 0.000 | 0.000 | 0.000 | 153 | 5.5 |
| 15.4 | 0.219 | 0.000 | 0.001 | 0.003 | 0.003 | 0.001 | 0.000 | 0.000 | 442 | 15.9 |
| 15.6 | 0.705 | 0.001 | 0.006 | 0.009 | 0.008 | 0.003 | 0.000 | 0.000 | 738 | 26.5 |
| 15.8 | 0.664 | 0.001 | 0.011 | 0.008 | 0.006 | 0.004 | 0.000 | 0.000 | 725 | 26.1 |
| 16.0 | 0.201 | 0.000 | 0.004 | 0.002 | 0.001 | 0.002 | 0.000 | 0.000 | 422 | 15.3 |
| 16.2 | 0.015 | 0.000 | 0.000 | 0.000 | 0.000 | 0.000 | 0.000 | 0.000 | 145 | 5.24 |

The peaks at 1.5 keV are below. A peak's place in LAK is the energy that has the same share of the electrons above it.

| Phase | Binding energy (eV) | In LAK (eV) | Height (b/eV per atom) | Made of |
| --- | --- | --- | --- | --- |
| CuTe2Cl | 1.4 ± <0.1 | 1.4 | 1180 | Cu d 87% |
| CuTe2Cl | 13.4 ± <0.1 | 13.4 | 223 | Te s 93% |
| CuTe2Cl | 15.7 ± 0.4 | 16.1 | 781 | Cl s 98% |

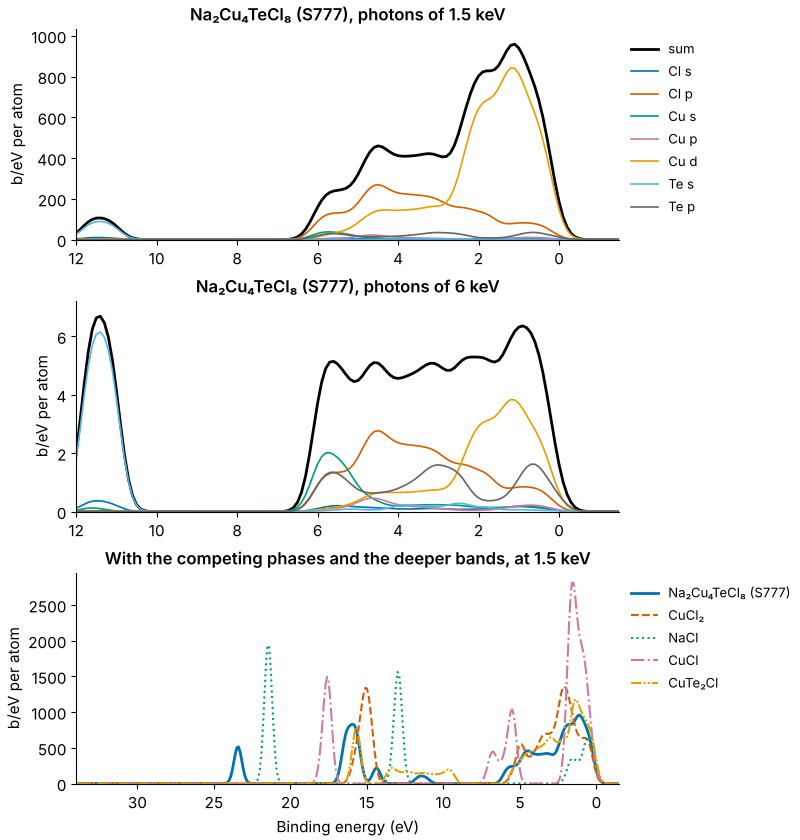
The valence photoemission of Na2Cu4TeCl8 (S777) in r²SCAN without spin–orbit coupling, by orbital at two photon energies, and beside its competing phases. Each crystal's energies are counted from its own valence top, or Fermi level if it has no gap, and lines are drawn 0.6 eV wide. The first two panels are scaled to the upper band, so a deeper peak may run off them.

Each is the whole time from the start to the converged result. Like runs can differ several times over from one machine to another.

```
```

## X-ray absorption at the K edges of Na2Cu4TeCl8, polymorph S777

At a K edge an X-ray lifts a 1s electron into the empty states that have p character at the same atom. The edge's place follows the atom's charge, and its shape the neighbours' arrangement, so it is a fingerprint of the site that needs no long-range order. An electron-loss spectrum at small angles has the same shape.

The hole pulls those states down, so it is put in. For each absorbing site a supercell is converged in r²SCAN at a cutoff of 450 eV, with the atoms held and one electron taken from that atom's 1s shell. With that density held, many more bands are found on a mesh at least as fine, and VASP sums the dipole transitions into the imaginary permittivity ε₂. It prints that multiplied by the factor CH_AMPLIFICATION, and the cross-section is σ = ωε₂V/c, with V the supercell's volume.

A transition's energy is the cost of making the hole, plus the empty level's own energy, which in a metal is counted from the Fermi level. That holds a constant of the absorber's PAW file, so only differences between crystals have meaning. The absorbing atom can have a fuller PAW file than the others, with its hole or without, so one supercell's energy and count of electrons can differ from one absorbing element to the next. The holes are made on sites that are picked to differ in the ground state's core levels and in neighbours, and each stands for the sites that are most like it in both. Quadrupole transitions, spin–orbit coupling, vibrations, multiplets and the hole's lifetime are left out.

Polymorph S777 has the space group P1 and 15 atoms in its cell. Taken as metals: Na2Cu4TeCl8.

Spins in S777 are parallel (ferromagnetic), as relaxed, which need not be the lowest order; in CuCl2 are parallel (ferromagnetic), as relaxed, which need not be the lowest order. No phase here has a Hubbard U.

For reference, CuCl2, NaCl, CuCl and CuTe2Cl are relaxed in the same way and put through the same calculation. They made up the lowest mixture of competing phases at 0 K in the learned potential of the structure search. DFT may favour another mixture, so a sample that split could hold other phases, with other spectra.

### Na2Cu4TeCl8, polymorph S777

Within 0.02 Å its space group is P1, and its cell of 15 atoms has these vectors in Å, which fix x, y and z: a₁ = (3.7314, 0.0117, -0.0033); a₂ = (-0.3081, 8.9473, -0.0131); a₃ = (-1.8299, -0.6480, 9.7374). Each atom's number in VASP's tables for this cell (a supercell has its own), its site and its fractional coordinates are:

(This output is printed above, under “Field gradients and hyperfine fields at the nuclei of Na2Cu4TeCl8, polymorph S777”.)

(This table is printed above, under “Field gradients and hyperfine fields at the nuclei of Na2Cu4TeCl8, polymorph S777”.)

Its holes are made in a supercell of 45 atoms, in which a hole's images lie at least 9.8 Å away. It has no gap, so the electron stays in the cell, at the Fermi level.

A hole in Na1's 1s shell, on a 4×3×3 mesh, with a net moment of 4 μB before it. The settings with the hole are below, and then the last cycles without it and with it.

(This output is printed above, under “Core-level photoemission of Na2Cu4TeCl8, polymorph S777”.)

The transitions use 720 bands on a 4×4×4 mesh, and are amplified 40000 times. These are VASP's rows round the strongest, with the energy in eV on its own scale and ε₂ along xx, yy and zz, cut of the off-diagonal columns, which aren't used:

```
   1041.239914132683      0.052034693237      0.496754429339      0.430038707624
   1041.265191604356      0.048579247356      0.554798191222      0.461888904598
   1041.290469076028      0.051683345710      0.550321684326      0.445365408750
   1041.315746547701      0.063870817293      0.552177737768      0.433229584247
   1041.341024019374      0.091345671145      0.610568539556      0.454085110098
   1041.366301491047      0.132766736857      0.689940584227      0.480969269643
   1041.391578962720      0.170684969364      0.728618640051      0.480657248147
   1041.416856434393      0.184357698138      0.698100391159      0.441234203583
   1041.442133906065      0.175378908769      0.605736181354      0.367280962414
   1041.467411377738      0.170213485461      0.499477536231      0.288784849447
   1041.492688849411      0.189043679938      0.439604590664      0.245026532280
   1041.517966321084      0.228391578498      0.439380115174      0.242627088997
   1041.543243792757      0.274460587434      0.458028884075      0.252094965194
```

In the strongest row the mean of xx, yy and zz is 0.46, so before any further broadening σ = 1041.4 eV × (0.46/40000) × 975 Å³/(ħc = 1973.3 eV Å) = 0.592 Mb, as 1 Å² is 100 Mb. The table's scale differs from the bands' by a constant, and on theirs that row is at 7.64 eV.

With the PAW file's arbitrary constant, the hole changes the energy by (-599.140) − (-417.146) = -181.994 eV, and the lowest empty level is at 2.922 eV, with the Fermi level at 2.939. So on the scale with that constant, which isn't the photon's energy, the transitions begin at -182.011 eV. This site stands for Na1.

A hole in Na2's 1s shell, on a 4×3×3 mesh, with a net moment of 4 μB before it. The settings with the hole are below, and then the last cycles without it and with it.

(This output is printed above, under “Core-level photoemission of Na2Cu4TeCl8, polymorph S777”.)

The transitions use 720 bands on a 4×4×4 mesh, and are amplified 40000 times. These are VASP's rows round the strongest, with the energy in eV on its own scale and ε₂ along xx, yy and zz, cut of the off-diagonal columns, which aren't used:

```
   1042.479825480106      0.287545013835      0.264712773736      0.386678426607
   1042.505120358740      0.267486663746      0.261908411945      0.390414227946
   1042.530415237373      0.269078672963      0.252955716211      0.386847799546
   1042.555710116007      0.275303270543      0.258731793141      0.385637755581
   1042.581004994641      0.278367258717      0.295967817213      0.403567294252
   1042.606299873274      0.283618548653      0.342736528315      0.441080234144
   1042.631594751908      0.292542807301      0.368503982701      0.456392240765
   1042.656889630542      0.291144528699      0.368311730713      0.413542436572
   1042.682184509175      0.261526785854      0.351120877315      0.342898522973
   1042.707479387809      0.211999124573      0.328963954171      0.296020748372
   1042.732774266443      0.175933571468      0.307895503720      0.275954414894
   1042.758069145076      0.167713174199      0.284026462220      0.260705209105
   1042.783364023710      0.179552717023      0.262028204046      0.247903695580
```

In the strongest row the mean of xx, yy and zz is 0.372, so before any further broadening σ = 1042.6 eV × (0.372/40000) × 975 Å³/(ħc = 1973.3 eV Å) = 0.48 Mb, as 1 Å² is 100 Mb. The table's scale differs from the bands' by a constant, and on theirs that row is at 8.88 eV.

With the PAW file's arbitrary constant, the hole changes the energy by (-599.010) − (-417.147) = -181.863 eV, and the lowest empty level is at 2.939 eV, with the Fermi level at 2.977. So on the scale with that constant, which isn't the photon's energy, the transitions begin at -181.902 eV. This site stands for Na2.

A hole in Cl1's 1s shell, on a 4×3×3 mesh, with a net moment of 4 μB before it. The settings with the hole are below, and then the last cycles without it and with it.

```
ENCUT = 450
LREAL = Auto
NBANDS = 184
ISMEAR = 0
SIGMA = 0.1
ISPIN = 2
METAGGA = R2SCAN
ICORELEVEL = 2
CLNT = 2
CLN = 1
CLL = 0
CLZ = 1
NELECT = 325.0

       N       E                     dE             d eps       ncg     rms          rms(c)
DAV:  22    -0.417206870346E+03    0.14165E-04   -0.58031E-04 20160   0.242E-01    0.737E-02
DAV:  23    -0.417206865057E+03    0.52889E-05   -0.19295E-04 14235   0.141E-01
   1 F= -.41720687E+03 E0= -.41719059E+03  d E =-.325562E-01  mag=     3.9787
the core state eigenenergies are
   7-  1s  -2774.1129  2s   -252.1792  2p   -191.0656

       N       E                     dE             d eps       ncg     rms          rms(c)
DAV:  16    -0.390695840784E+03   -0.27706E-03   -0.65675E-04 18540   0.158E-01    0.482E-02
DAV:  17    -0.390695870139E+03   -0.29355E-04   -0.10882E-04 13290   0.713E-02
   1 F= -.39069587E+03 E0= -.39066954E+03  d E =-.526529E-01  mag=     3.0005
```

The transitions use 720 bands on a 4×4×4 mesh, and are amplified 300000 times. These are VASP's rows round the strongest, with the energy in eV on its own scale and ε₂ along xx, yy and zz, cut of the off-diagonal columns, which aren't used:

```
   2760.423559652328      0.289546800840      0.345973479990      0.899436949059
   2760.446496734728      0.311622878595      0.289126220474      0.876594569891
   2760.469433817128      0.354562092903      0.254576295583      0.854323798095
   2760.492370899527      0.381116704568      0.257126020391      0.839171869238
   2760.515307981927      0.380547780088      0.283798898435      0.880569267193
   2760.538245064328      0.381621526381      0.307411963453      0.972823344683
   2760.561182146728      0.402719573610      0.307607274498      1.017052639498
   2760.584119229128      0.428462969556      0.287613818231      0.948736959263
   2760.607056311528      0.436950483071      0.264908601998      0.802798270914
   2760.629993393928      0.426425058711      0.251149727657      0.644374649213
   2760.652930476328      0.405753094454      0.248435060925      0.517029289086
   2760.675867558728      0.378054151347      0.258584856643      0.438377638907
   2760.698804641128      0.348041412844      0.285141152742      0.396890497779
```

In the strongest row the mean of xx, yy and zz is 0.576, so before any further broadening σ = 2760.6 eV × (0.576/300000) × 975 Å³/(ħc = 1973.3 eV Å) = 0.262 Mb, as 1 Å² is 100 Mb. The table's scale differs from the bands' by a constant, and on theirs that row is at 9.34 eV.

With the PAW file's arbitrary constant, the hole changes the energy by (-390.670) − (-417.191) = 26.521 eV, and the lowest empty level is at 2.976 eV, with the Fermi level at 3.008. So on the scale with that constant, which isn't the photon's energy, the transitions begin at 26.490 eV. This site stands for Cl1.

A hole in Cl2's 1s shell, on a 4×3×3 mesh, with a net moment of 4 μB before it. The settings with the hole are below, and then the last cycles without it and with it.

```
ENCUT = 450
LREAL = Auto
NBANDS = 184
ISMEAR = 0
SIGMA = 0.1
ISPIN = 2
METAGGA = R2SCAN
ICORELEVEL = 2
CLNT = 2
CLN = 1
CLL = 0
CLZ = 1
NELECT = 325.0

       N       E                     dE             d eps       ncg     rms          rms(c)
DAV:  21    -0.417201934661E+03   -0.25858E-05   -0.14781E-03 20760   0.383E-01    0.994E-02
DAV:  22    -0.417201918245E+03    0.16416E-04   -0.30340E-04 16440   0.157E-01
   1 F= -.41720192E+03 E0= -.41718564E+03  d E =-.325598E-01  mag=     3.9787
the core state eigenenergies are
   7-  1s  -2775.5829  2s   -253.5981  2p   -192.4890

       N       E                     dE             d eps       ncg     rms          rms(c)
DAV:  17    -0.390162030114E+03   -0.47119E-04   -0.42774E-04 17250   0.148E-01    0.401E-02
DAV:  18    -0.390162049199E+03   -0.19085E-04   -0.84841E-05 10725   0.916E-02
   1 F= -.39016205E+03 E0= -.39013367E+03  d E =-.567497E-01  mag=     2.1595
```

The transitions use 720 bands on a 4×4×4 mesh, and are amplified 300000 times. These are VASP's rows round the strongest, with the energy in eV on its own scale and ε₂ along xx, yy and zz, cut of the off-diagonal columns, which aren't used:

```
   2761.612415744484      0.366196828751      0.379268009555      0.246260851491
   2761.635321234217      0.328784999505      0.371801790717      0.203391420635
   2761.658226723950      0.289387307585      0.381248749756      0.189503209316
   2761.681132213683      0.276348552674      0.423882629108      0.208228536408
   2761.704037703416      0.300795571298      0.497010579935      0.243220166981
   2761.726943193150      0.349898085400      0.569000652883      0.269956944099
   2761.749848682883      0.390993715831      0.604522011923      0.277222909178
   2761.772754172615      0.393273148007      0.593104696493      0.268942588094
   2761.795659662348      0.359610939515      0.560022626586      0.255353872126
   2761.818565152082      0.322183829731      0.543084374053      0.247167957062
   2761.841470641815      0.300476096097      0.546454229634      0.252501716478
   2761.864376131548      0.287205826741      0.539622545095      0.274083972813
   2761.887281621281      0.274922303777      0.504262140239      0.305591117328
```

In the strongest row the mean of xx, yy and zz is 0.424, so before any further broadening σ = 2761.7 eV × (0.424/300000) × 975 Å³/(ħc = 1973.3 eV Å) = 0.193 Mb, as 1 Å² is 100 Mb. The table's scale differs from the bands' by a constant, and on theirs that row is at 10.53 eV.

With the PAW file's arbitrary constant, the hole changes the energy by (-390.134) − (-417.186) = 27.052 eV, and the lowest empty level is at 2.735 eV, with the Fermi level at 2.720. So on the scale with that constant, which isn't the photon's energy, the transitions begin at 27.067 eV. This site stands for Cl2.

A hole in Cl3's 1s shell, on a 4×3×3 mesh, with a net moment of 4 μB before it. The settings with the hole are below, and then the last cycles without it and with it.

```
ENCUT = 450
LREAL = Auto
NBANDS = 184
ISMEAR = 0
SIGMA = 0.1
ISPIN = 2
METAGGA = R2SCAN
ICORELEVEL = 2
CLNT = 2
CLN = 1
CLL = 0
CLZ = 1
NELECT = 325.0

       N       E                     dE             d eps       ncg     rms          rms(c)
DAV:  22    -0.417202304914E+03    0.18093E-04   -0.61295E-04 19530   0.259E-01    0.791E-02
DAV:  23    -0.417202298639E+03    0.62758E-05   -0.21251E-04 14355   0.141E-01
   1 F= -.41720230E+03 E0= -.41718601E+03  d E =-.325711E-01  mag=     3.9786
the core state eigenenergies are
   7-  1s  -2776.3010  2s   -254.2749  2p   -193.1696

       N       E                     dE             d eps       ncg     rms          rms(c)
DAV:  17    -0.389706116281E+03   -0.58878E-04   -0.24363E-04 14655   0.165E-01    0.657E-02
DAV:  18    -0.389706123975E+03   -0.76934E-05   -0.17575E-04  9780   0.127E-01
   1 F= -.38970612E+03 E0= -.38968272E+03  d E =-.468004E-01  mag=     3.0014
```

The transitions use 720 bands on a 4×4×4 mesh, and are amplified 300000 times. These are VASP's rows round the strongest, with the energy in eV on its own scale and ε₂ along xx, yy and zz, cut of the off-diagonal columns, which aren't used:

```
   2754.820107918487      0.004853650605      0.009052303019      0.004688069508
   2754.843027466361      0.001120029938      0.043118049623      0.021964651609
   2754.865947014235      0.001182136742      0.194048599563      0.098659941955
   2754.888866562109      0.003236251269      0.629060951377      0.319403924691
   2754.911786109983      0.006919661596      1.477416905456      0.749047688054
   2754.934705657857      0.010796673354      2.543805030153      1.287527289017
   2754.957625205731      0.012412570426      3.233520171892      1.633499901630
   2754.980544753605      0.010583262827      3.037882545852      1.531571155716
   2755.003464301480      0.006695331483      2.100337121183      1.056882128453
   2755.026383849354      0.003126605036      1.059552743034      0.532350390364
   2755.049303397228      0.001067340104      0.385686259435      0.193602769463
   2755.072222945102      0.000262981159      0.100067864171      0.050221824778
   2755.095142492976      0.000046110071      0.018279381365      0.009179054869
```

In the strongest row the mean of xx, yy and zz is 1.63, so before any further broadening σ = 2755.0 eV × (1.63/300000) × 975 Å³/(ħc = 1973.3 eV Å) = 0.738 Mb, as 1 Å² is 100 Mb. The table's scale differs from the bands' by a constant, and on theirs that row is at 3.74 eV.

With the PAW file's arbitrary constant, the hole changes the energy by (-389.683) − (-417.186) = 27.503 eV, and the lowest empty level is at 2.763 eV, with the Fermi level at 2.806. So on the scale with that constant, which isn't the photon's energy, the transitions begin at 27.460 eV. This site stands for Cl3.

A hole in Cl4's 1s shell, on a 4×3×3 mesh, with a net moment of 4 μB before it. The settings with the hole are below, and then the last cycles without it and with it.

```
ENCUT = 450
LREAL = Auto
NBANDS = 184
ISMEAR = 0
SIGMA = 0.1
ISPIN = 2
METAGGA = R2SCAN
ICORELEVEL = 2
CLNT = 2
CLN = 1
CLL = 0
CLZ = 1
NELECT = 325.0

       N       E                     dE             d eps       ncg     rms          rms(c)
DAV:  22    -0.417200923129E+03    0.18166E-04   -0.63014E-04 19995   0.247E-01    0.708E-02
DAV:  23    -0.417200925386E+03   -0.22576E-05   -0.16967E-04 12150   0.126E-01
   1 F= -.41720093E+03 E0= -.41718466E+03  d E =-.325385E-01  mag=     3.9787
the core state eigenenergies are
   7-  1s  -2775.4977  2s   -253.5115  2p   -192.4026

       N       E                     dE             d eps       ncg     rms          rms(c)
DAV:  23    -0.390331673469E+03    0.53018E-04   -0.33470E-04 12075   0.146E-01    0.506E-02
DAV:  24    -0.390331680520E+03   -0.70509E-05   -0.79685E-05  9870   0.562E-02
   1 F= -.39033168E+03 E0= -.39029718E+03  d E =-.689960E-01  mag=     2.6134
```

The transitions use 720 bands on a 4×4×4 mesh, and are amplified 300000 times. These are VASP's rows round the strongest, with the energy in eV on its own scale and ε₂ along xx, yy and zz, cut of the off-diagonal columns, which aren't used:

```
   2759.276208534491      0.396361949950      0.342889689604      0.272046460292
   2759.299089976178      0.339369191399      0.270432383395      0.262570397900
   2759.321971417864      0.335851663341      0.230464067906      0.264484582100
   2759.344852859551      0.391326153382      0.241839961578      0.301334912317
   2759.367734301237      0.473410559284      0.294413519592      0.365667833764
   2759.390615742924      0.543519883361      0.357124884735      0.429950486956
   2759.413497184610      0.567643554634      0.396336621556      0.468584195688
   2759.436378626297      0.521332024880      0.391929476240      0.464371329005
   2759.459260067983      0.417929178267      0.353892462725      0.423131076759
   2759.482141509670      0.309225236585      0.319539152038      0.391850294422
   2759.505022951356      0.240427898059      0.318166535758      0.431217362245
   2759.527904393043      0.216140800838      0.338501117276      0.548309352185
   2759.550785834730      0.210250008753      0.341823348535      0.675751663583
```

In the strongest row the mean of xx, yy and zz is 0.478, so before any further broadening σ = 2759.4 eV × (0.478/300000) × 975 Å³/(ħc = 1973.3 eV Å) = 0.217 Mb, as 1 Å² is 100 Mb. The table's scale differs from the bands' by a constant, and on theirs that row is at 8.20 eV.

With the PAW file's arbitrary constant, the hole changes the energy by (-390.297) − (-417.185) = 26.887 eV, and the lowest empty level is at 2.687 eV, with the Fermi level at 2.657. So on the scale with that constant, which isn't the photon's energy, the transitions begin at 26.918 eV. This site stands for Cl4.

A hole in Cl5's 1s shell, on a 4×3×3 mesh, with a net moment of 4 μB before it. The settings with the hole are below, and then the last cycles without it and with it.

```
ENCUT = 450
LREAL = Auto
NBANDS = 184
ISMEAR = 0
SIGMA = 0.1
ISPIN = 2
METAGGA = R2SCAN
ICORELEVEL = 2
CLNT = 2
CLN = 1
CLL = 0
CLZ = 1
NELECT = 325.0

       N       E                     dE             d eps       ncg     rms          rms(c)
DAV:  22    -0.417199566738E+03    0.19588E-04   -0.63528E-04 19995   0.279E-01    0.915E-02
DAV:  23    -0.417199558334E+03    0.84038E-05   -0.27457E-04 16170   0.152E-01
   1 F= -.41719956E+03 E0= -.41718328E+03  d E =-.325556E-01  mag=     3.9785
the core state eigenenergies are
   7-  1s  -2775.5282  2s   -253.5297  2p   -192.4219

       N       E                     dE             d eps       ncg     rms          rms(c)
DAV:  22    -0.390377033510E+03    0.99776E-04   -0.49391E-04 16635   0.236E-01    0.924E-02
DAV:  23    -0.390377012001E+03    0.21509E-04   -0.24955E-04 11505   0.157E-01
   1 F= -.39037701E+03 E0= -.39034655E+03  d E =-.609277E-01  mag=     2.9977
```

The transitions use 720 bands on a 4×4×4 mesh, and are amplified 300000 times. These are VASP's rows round the strongest, with the energy in eV on its own scale and ε₂ along xx, yy and zz, cut of the off-diagonal columns, which aren't used:

```
   2758.640553423776      0.780033067303      0.323302981329      0.360674675059
   2758.663433419500      0.737224132375      0.320484934114      0.361526576626
   2758.686313415225      0.701040290084      0.326535130765      0.355754059280
   2758.709193410949      0.717781501668      0.353881426596      0.359648862619
   2758.732073406673      0.782966237350      0.398079620419      0.368618169761
   2758.754953402398      0.847658216587      0.446980201563      0.370048649187
   2758.777833398123      0.860177825265      0.494337720343      0.359286211807
   2758.800713393847      0.800169538976      0.541555017708      0.346138042136
   2758.823593389572      0.685952956157      0.587644214027      0.352091286131
   2758.846473385296      0.559627218203      0.619244121062      0.394002019117
   2758.869353381021      0.454741560316      0.622047928434      0.467209081151
   2758.892233376745      0.380348139802      0.598662453935      0.544186682799
   2758.915113372469      0.331253815985      0.557233624392      0.585856021635
```

In the strongest row the mean of xx, yy and zz is 0.571, so before any further broadening σ = 2758.8 eV × (0.571/300000) × 975 Å³/(ħc = 1973.3 eV Å) = 0.26 Mb, as 1 Å² is 100 Mb. The table's scale differs from the bands' by a constant, and on theirs that row is at 7.56 eV.

With the PAW file's arbitrary constant, the hole changes the energy by (-390.347) − (-417.183) = 26.837 eV, and the lowest empty level is at 2.712 eV, with the Fermi level at 2.727. So on the scale with that constant, which isn't the photon's energy, the transitions begin at 26.822 eV. This site stands for Cl5.

A hole in Cl6's 1s shell, on a 4×3×3 mesh, with a net moment of 4 μB before it. The settings with the hole are below, and then the last cycles without it and with it.

```
ENCUT = 450
LREAL = Auto
NBANDS = 184
ISMEAR = 0
SIGMA = 0.1
ISPIN = 2
METAGGA = R2SCAN
ICORELEVEL = 2
CLNT = 2
CLN = 1
CLL = 0
CLZ = 1
NELECT = 325.0

       N       E                     dE             d eps       ncg     rms          rms(c)
DAV:  21    -0.417199992505E+03    0.29491E-04   -0.62866E-04 17790   0.232E-01    0.996E-02
DAV:  22    -0.417199978428E+03    0.14078E-04   -0.36198E-04 16380   0.206E-01
   1 F= -.41719998E+03 E0= -.41718371E+03  d E =-.325395E-01  mag=     3.9779
the core state eigenenergies are
   7-  1s  -2776.1112  2s   -254.0731  2p   -192.9686

       N       E                     dE             d eps       ncg     rms          rms(c)
DAV:  15    -0.389817185117E+03   -0.50172E-04   -0.28389E-04 15450   0.165E-01    0.896E-02
DAV:  16    -0.389817209034E+03   -0.23917E-04   -0.40237E-04 20355   0.175E-01
   1 F= -.38981721E+03 E0= -.38980649E+03  d E =-.214354E-01  mag=     2.9996
```

The transitions use 720 bands on a 4×4×4 mesh, and are amplified 300000 times. These are VASP's rows round the strongest, with the energy in eV on its own scale and ε₂ along xx, yy and zz, cut of the off-diagonal columns, which aren't used:

```
   2758.458559402843      0.516605669339      0.389623585634      0.545404009652
   2758.481471044613      0.486733281172      0.427675995017      0.661928710420
   2758.504382686384      0.463749440191      0.455887523517      0.792712473998
   2758.527294328154      0.431728388621      0.497263202268      0.917312985377
   2758.550205969925      0.377921700575      0.569038553121      1.030609409846
   2758.573117611696      0.330082743475      0.663127250063      1.134147122841
   2758.596029253466      0.328781954003      0.725672323886      1.181649771408
   2758.618940895237      0.386202703440      0.699735562381      1.110136001754
   2758.641852537008      0.483508653927      0.602684693975      0.945093251209
   2758.664764178778      0.587108359677      0.517826160468      0.803930856304
   2758.687675820549      0.658762332764      0.501849407086      0.773027326594
   2758.710587462319      0.664129305142      0.539083591262      0.833792307715
   2758.733499104090      0.594720777057      0.579605059607      0.909551216227
```

In the strongest row the mean of xx, yy and zz is 0.745, so before any further broadening σ = 2758.6 eV × (0.745/300000) × 975 Å³/(ħc = 1973.3 eV Å) = 0.339 Mb, as 1 Å² is 100 Mb. The table's scale differs from the bands' by a constant, and on theirs that row is at 7.38 eV.

With the PAW file's arbitrary constant, the hole changes the energy by (-389.806) − (-417.184) = 27.377 eV, and the lowest empty level is at 2.735 eV, with the Fermi level at 2.699. So on the scale with that constant, which isn't the photon's energy, the transitions begin at 27.413 eV. This site stands for Cl6.

A hole in Cl7's 1s shell, on a 4×3×3 mesh, with a net moment of 4 μB before it. The settings with the hole are below, and then the last cycles without it and with it.

```
ENCUT = 450
LREAL = Auto
NBANDS = 184
ISMEAR = 0
SIGMA = 0.1
ISPIN = 2
METAGGA = R2SCAN
ICORELEVEL = 2
CLNT = 2
CLN = 1
CLL = 0
CLZ = 1
NELECT = 325.0

       N       E                     dE             d eps       ncg     rms          rms(c)
DAV:  21    -0.417199524927E+03    0.86140E-04   -0.12177E-03 19125   0.412E-01    0.108E-01
DAV:  22    -0.417199514893E+03    0.10035E-04   -0.44479E-04 19095   0.183E-01
   1 F= -.41719951E+03 E0= -.41718321E+03  d E =-.326010E-01  mag=     3.9776
the core state eigenenergies are
   7-  1s  -2776.0929  2s   -254.0946  2p   -192.9871

       N       E                     dE             d eps       ncg     rms          rms(c)
DAV:  18    -0.390024909721E+03   -0.60941E-04   -0.47514E-04 18735   0.140E-01    0.832E-02
DAV:  19    -0.390024911690E+03   -0.19693E-05   -0.15316E-04 11520   0.142E-01
   1 F= -.39002491E+03 E0= -.38999637E+03  d E =-.570844E-01  mag=     3.0016
```

The transitions use 720 bands on a 4×4×4 mesh, and are amplified 300000 times. These are VASP's rows round the strongest, with the energy in eV on its own scale and ε₂ along xx, yy and zz, cut of the off-diagonal columns, which aren't used:

```
   2754.512917551744      0.002401528982      0.023299942071      0.015722574053
   2754.535806192925      0.001512365922      0.138962855626      0.094470111818
   2754.558694834106      0.004820788589      0.593911722595      0.403550962963
   2754.581583475288      0.013169746140      1.776209737086      1.205626723034
   2754.604472116469      0.025711891290      3.735069035775      2.531690914986
   2754.627360757650      0.037717539095      5.539850385019      3.749351165636
   2754.650249398831      0.048171103470      5.804937588764      3.924765463096
   2754.673138040013      0.064900111041      4.312467284881      2.918943468315
   2754.696026681194      0.087843132819      2.305346375700      1.572572829222
   2754.718915322376      0.095679552603      0.929253646553      0.649504391598
   2754.741803963557      0.073544800421      0.311252283741      0.228684306386
   2754.764692604738      0.038160998239      0.094837663086      0.073984361499
   2754.787581245920      0.013196330846      0.025346509000      0.020616079040
```

In the strongest row the mean of xx, yy and zz is 3.26, so before any further broadening σ = 2754.7 eV × (3.26/300000) × 975 Å³/(ħc = 1973.3 eV Å) = 1.48 Mb, as 1 Å² is 100 Mb. The table's scale differs from the bands' by a constant, and on theirs that row is at 3.43 eV.

With the PAW file's arbitrary constant, the hole changes the energy by (-389.996) − (-417.183) = 27.187 eV, and the lowest empty level is at 2.751 eV, with the Fermi level at 2.781. So on the scale with that constant, which isn't the photon's energy, the transitions begin at 27.157 eV. This site stands for Cl7.

A hole in Cl8's 1s shell, on a 4×3×3 mesh, with a net moment of 4 μB before it. The settings with the hole are below, and then the last cycles without it and with it.

```
ENCUT = 450
LREAL = Auto
NBANDS = 184
ISMEAR = 0
SIGMA = 0.1
ISPIN = 2
METAGGA = R2SCAN
ICORELEVEL = 2
CLNT = 2
CLN = 1
CLL = 0
CLZ = 1
NELECT = 325.0

       N       E                     dE             d eps       ncg     rms          rms(c)
DAV:  21    -0.417202435962E+03    0.15794E-04   -0.12468E-03 20820   0.315E-01    0.732E-02
DAV:  22    -0.417202437277E+03   -0.13156E-05   -0.21446E-04 15585   0.113E-01
   1 F= -.41720244E+03 E0= -.41718615E+03  d E =-.325758E-01  mag=     3.9785
the core state eigenenergies are
   7-  1s  -2775.6999  2s   -253.7047  2p   -192.5964

       N       E                     dE             d eps       ncg     rms          rms(c)
DAV:  15    -0.389788773432E+03   -0.39401E-04   -0.95067E-04 22260   0.263E-01    0.103E-01
DAV:  16    -0.389788795575E+03   -0.22142E-04   -0.18845E-04 14595   0.116E-01
   1 F= -.38978880E+03 E0= -.38976621E+03  d E =-.451748E-01  mag=     3.0016
```

The transitions use 720 bands on a 4×4×4 mesh, and are amplified 300000 times. These are VASP's rows round the strongest, with the energy in eV on its own scale and ε₂ along xx, yy and zz, cut of the off-diagonal columns, which aren't used:

```
   2757.923692897365      0.009005508039      0.173339426163      0.103476925652
   2757.946631869095      0.019340385810      0.378439008057      0.224681531770
   2757.969570840825      0.032339063376      0.638489481080      0.394526564638
   2757.992509812555      0.045371800735      0.900641447909      0.605608182045
   2758.015448784285      0.055325243034      1.132129025646      0.836351015067
   2758.038387756015      0.057508108034      1.282739062513      1.014313258304
   2758.061326727745      0.049763140903      1.279685554946      1.056848946450
   2758.084265699476      0.037314653030      1.112304935634      0.959788238550
   2758.107204671206      0.028790199009      0.856322784123      0.787148379846
   2758.130143642936      0.027931214225      0.591234645801      0.589719885166
   2758.153082614665      0.031567786115      0.357454289374      0.390393040776
   2758.176021586396      0.035399776452      0.180935127634      0.218986993862
   2758.198960558126      0.040136382915      0.075754655655      0.108245359060
```

In the strongest row the mean of xx, yy and zz is 0.795, so before any further broadening σ = 2758.1 eV × (0.795/300000) × 975 Å³/(ħc = 1973.3 eV Å) = 0.361 Mb, as 1 Å² is 100 Mb. The table's scale differs from the bands' by a constant, and on theirs that row is at 6.84 eV.

With the PAW file's arbitrary constant, the hole changes the energy by (-389.766) − (-417.186) = 27.420 eV, and the lowest empty level is at 2.805 eV, with the Fermi level at 2.851. So on the scale with that constant, which isn't the photon's energy, the transitions begin at 27.374 eV. This site stands for Cl8.

A hole in Cu1's 1s shell, on a 4×3×3 mesh, with a net moment of 4 μB before it. The settings with the hole are below, and then the last cycles without it and with it.

```
ENCUT = 450
LREAL = Auto
NBANDS = 188
ISMEAR = 0
SIGMA = 0.1
ISPIN = 2
NELECT = 333.0
METAGGA = R2SCAN
ICORELEVEL = 2
CLNT = 3
CLN = 1
CLL = 0
CLZ = 1

       N       E                     dE             d eps       ncg     rms          rms(c)
DAV:  23    -0.417193211525E+03    0.10676E-04   -0.45989E-04 22395   0.246E-01    0.387E-02
DAV:  24    -0.417193211865E+03   -0.33968E-06   -0.46852E-05  9855   0.923E-02
   1 F= -.41719321E+03 E0= -.41717695E+03  d E =-.325317E-01  mag=     3.9791
the core state eigenenergies are
  31-  1s  -8906.2625  2s  -1076.3641  2p   -932.0402

       N       E                     dE             d eps       ncg     rms          rms(c)
DAV:  16    -0.879308834018E+03   -0.31891E-04   -0.58248E-04 20565   0.179E-01    0.975E-02
DAV:  17    -0.879308855354E+03   -0.21337E-04   -0.37916E-04 16275   0.306E-01
   1 F= -.87930886E+03 E0= -.87928814E+03  d E =-.414357E-01  mag=     2.9986
```

The transitions use 720 bands on a 4×4×4 mesh, and are amplified 3e+06 times. These are VASP's rows round the strongest, with the energy in eV on its own scale and ε₂ along xx, yy and zz, cut of the off-diagonal columns, which aren't used:

```
   8858.768064687165      0.248985708508      0.256558416165      0.326615863361
   8858.795361251421      0.308008941703      0.301353945766      0.428131441655
   8858.822657815675      0.398449604429      0.336617219593      0.523844899452
   8858.849954379932      0.476417787739      0.354390401933      0.593754732488
   8858.877250944188      0.501771682386      0.364663764524      0.683505260167
   8858.904547508442      0.463205950345      0.377580669016      0.814748704224
   8858.931844072698      0.394641236276      0.384511895503      0.909586619048
   8858.959140636953      0.342976281139      0.372496388741      0.906480341484
   8858.986437201209      0.319116497177      0.353053730676      0.846813547181
   8859.013733765463      0.301673788052      0.343460490404      0.750267637313
   8859.041030329719      0.270388049377      0.333644929271      0.586946841923
   8859.068326893974      0.227065807557      0.311947495446      0.391749510235
   8859.095623458230      0.187904486748      0.295677714613      0.252043163011
```

In the strongest row the mean of xx, yy and zz is 0.563, so before any further broadening σ = 8858.9 eV × (0.563/3e+06) × 975 Å³/(ħc = 1973.3 eV Å) = 0.0821 Mb, as 1 Å² is 100 Mb. The table's scale differs from the bands' by a constant, and on theirs that row is at 8.21 eV.

With the PAW file's arbitrary constant, the hole changes the energy by (-879.288) − (-417.177) = -462.111 eV, and the lowest empty level is at 2.761 eV, with the Fermi level at 2.777. So on the scale with that constant, which isn't the photon's energy, the transitions begin at -462.127 eV. This site stands for Cu1, Cu2.

The K edge of Cu2 gave nothing, since the electrons didn't settle.

A hole in Cu3's 1s shell, on a 4×3×3 mesh, with a net moment of 4 μB before it. The settings with the hole are below, and then the last cycles without it and with it.

```
ENCUT = 450
LREAL = Auto
NBANDS = 188
ISMEAR = 0
SIGMA = 0.1
ISPIN = 2
NELECT = 333.0
METAGGA = R2SCAN
ICORELEVEL = 2
CLNT = 3
CLN = 1
CLL = 0
CLZ = 1

       N       E                     dE             d eps       ncg     rms          rms(c)
DAV:  22    -0.417206880541E+03    0.13888E-04   -0.63336E-04 18300   0.203E-01    0.743E-02
DAV:  23    -0.417206879259E+03    0.12822E-05   -0.19849E-04 15195   0.188E-01
   1 F= -.41720688E+03 E0= -.41719087E+03  d E =-.320259E-01  mag=     3.9794
the core state eigenenergies are
  31-  1s  -8907.4695  2s  -1077.6355  2p   -933.3044

       N       E                     dE             d eps       ncg     rms          rms(c)
DAV:  17    -0.879537849964E+03    0.56508E-04   -0.98273E-04 25335   0.191E-01    0.771E-02
DAV:  18    -0.879537853372E+03   -0.34082E-05   -0.21686E-04 15915   0.141E-01
   1 F= -.87953785E+03 E0= -.87952292E+03  d E =-.298660E-01  mag=     2.9906
```

The transitions use 720 bands on a 4×4×4 mesh, and are amplified 3e+06 times. These are VASP's rows round the strongest, with the energy in eV on its own scale and ε₂ along xx, yy and zz, cut of the off-diagonal columns, which aren't used:

```
   8861.766429670381      0.315281281028      0.408972219143      0.473727316409
   8861.793702013520      0.330176196631      0.413707132894      0.431470491881
   8861.820974356659      0.343743332048      0.377019655923      0.394343381612
   8861.848246699798      0.357830772349      0.338664499225      0.420801370857
   8861.875519042937      0.365858728617      0.319241059881      0.516093317425
   8861.902791386075      0.360836492442      0.309738023246      0.624457493585
   8861.930063729213      0.339188815849      0.302833677389      0.685201850818
   8861.957336072352      0.305745643594      0.293484615454      0.678289985564
   8861.984608415491      0.271908605428      0.277417880462      0.611213738800
   8862.011880758630      0.246683247635      0.260395990310      0.511955004314
   8862.039153101769      0.218524929288      0.243121435717      0.431391398471
   8862.066425444908      0.182542688903      0.236154208405      0.397336561906
   8862.093697788046      0.168574779984      0.266878721769      0.390960129029
```

In the strongest row the mean of xx, yy and zz is 0.442, so before any further broadening σ = 8861.9 eV × (0.442/3e+06) × 975 Å³/(ħc = 1973.3 eV Å) = 0.0646 Mb, as 1 Å² is 100 Mb. The table's scale differs from the bands' by a constant, and on theirs that row is at 11.21 eV.

With the PAW file's arbitrary constant, the hole changes the energy by (-879.523) − (-417.191) = -462.332 eV, and the lowest empty level is at 2.668 eV, with the Fermi level at 2.579. So on the scale with that constant, which isn't the photon's energy, the transitions begin at -462.243 eV. This site stands for Cu3.

A hole in Cu4's 1s shell, on a 4×3×3 mesh, with a net moment of 4 μB before it. The settings with the hole are below, and then the last cycles without it and with it.

```
ENCUT = 450
LREAL = Auto
NBANDS = 188
ISMEAR = 0
SIGMA = 0.1
ISPIN = 2
NELECT = 333.0
METAGGA = R2SCAN
ICORELEVEL = 2
CLNT = 3
CLN = 1
CLL = 0
CLZ = 1

       N       E                     dE             d eps       ncg     rms          rms(c)
DAV:  23    -0.417196265735E+03    0.31965E-05   -0.49151E-04 22170   0.215E-01    0.653E-02
DAV:  24    -0.417196268433E+03   -0.26984E-05   -0.11420E-04 10860   0.143E-01
   1 F= -.41719627E+03 E0= -.41717987E+03  d E =-.327883E-01  mag=     3.9774
the core state eigenenergies are
  31-  1s  -8907.0329  2s  -1077.2714  2p   -932.9373

       N       E                     dE             d eps       ncg     rms          rms(c)
DAV:  18    -0.878731083120E+03   -0.66574E-06   -0.68925E-04 22110   0.312E-01    0.931E-02
DAV:  19    -0.878731126333E+03   -0.43213E-04   -0.37647E-04 14475   0.327E-01
   1 F= -.87873113E+03 E0= -.87870244E+03  d E =-.573750E-01  mag=     3.0893
```

The transitions use 720 bands on a 4×4×4 mesh, and are amplified 3e+06 times. These are VASP's rows round the strongest, with the energy in eV on its own scale and ε₂ along xx, yy and zz, cut of the off-diagonal columns, which aren't used:

```
   8858.867314290083      0.737230893455      0.267612142983      0.255656766718
   8858.894606380509      0.696228648017      0.255322414046      0.281887857913
   8858.921898470935      0.677344776268      0.273594846369      0.300509491366
   8858.949190561361      0.656278766886      0.324807392336      0.311792245849
   8858.976482651788      0.604396814029      0.377023729484      0.319661142238
   8859.003774742214      0.557175006726      0.410308056417      0.341745467719
   8859.031066832640      0.531504339393      0.424001167558      0.380332062171
   8859.058358923066      0.500794190191      0.417264999850      0.408067279316
   8859.085651013493      0.455234763324      0.390973949021      0.405138276100
   8859.112943103919      0.392037224396      0.355248757777      0.380513238080
   8859.140235194347      0.315460650586      0.329862251505      0.356770684593
   8859.167527284773      0.250926409541      0.329837874899      0.341435627503
   8859.194819375200      0.221229135594      0.345196317054      0.332426032606
```

In the strongest row the mean of xx, yy and zz is 0.445, so before any further broadening σ = 8859.0 eV × (0.445/3e+06) × 975 Å³/(ħc = 1973.3 eV Å) = 0.065 Mb, as 1 Å² is 100 Mb. The table's scale differs from the bands' by a constant, and on theirs that row is at 8.31 eV.

With the PAW file's arbitrary constant, the hole changes the energy by (-878.702) − (-417.180) = -461.523 eV, and the lowest empty level is at 2.722 eV, with the Fermi level at 2.751. So on the scale with that constant, which isn't the photon's energy, the transitions begin at -461.551 eV. This site stands for Cu4.

A hole in Te1's 1s shell, on a 4×3×3 mesh, with a net moment of 4 μB before it. The settings with the hole are below, and then the last cycles without it and with it.

```
ENCUT = 450
LREAL = Auto
NBANDS = 184
ISMEAR = 0
SIGMA = 0.1
ISPIN = 2
METAGGA = R2SCAN
ICORELEVEL = 2
CLNT = 4
CLN = 1
CLL = 0
CLZ = 1
NELECT = 325.0

       N       E                     dE             d eps       ncg     rms          rms(c)
DAV:  21    -0.417221983126E+03    0.73683E-05   -0.10572E-03 19605   0.295E-01    0.982E-02
DAV:  22    -0.417221968211E+03    0.14915E-04   -0.36415E-04 16785   0.203E-01
   1 F= -.41722197E+03 E0= -.41720569E+03  d E =-.325639E-01  mag=     3.9787
the core state eigenenergies are
  43-  1s -31739.0360  2s  -4888.3882  2p  -4394.0148  3s   -979.0366  3p   -817.1372
       3d   -572.5243  4s   -166.1867  4p   -115.4677  4d    -40.8849

       N       E                     dE             d eps       ncg     rms          rms(c)
DAV:  19     0.178036430143E+03   -0.44238E-04   -0.52286E-04 17145   0.181E-01    0.519E-02
DAV:  20     0.178036428281E+03   -0.18618E-05   -0.16058E-04 12990   0.102E-01
   1 F= 0.17803643E+03 E0= 0.17806431E+03  d E =-.557604E-01  mag=     3.0349
```

The transitions use 720 bands on a 4×4×4 mesh, and are amplified 4e+07 times. These are VASP's rows round the strongest, with the energy in eV on its own scale and ε₂ along xx, yy and zz, cut of the off-diagonal columns, which aren't used:

```
  31624.109882123063      0.826456460391      1.007892055386      0.624474008228
  31624.134523515524      1.364025871407      1.331634033370      0.771785318034
  31624.159164907989      2.079808851078      2.493096543231      1.402957554061
  31624.183806300451      2.311148441443      5.515909353723      3.086885833579
  31624.208447692916      1.818644182340     11.232938597577      6.285628317376
  31624.233089085377      1.167668785784     17.489033877855      9.803695436393
  31624.257730477842      0.862331378604     19.190695334152     10.772261205319
  31624.282371870304      0.915804965816     14.498765552997      8.133472817594
  31624.307013262769      1.105542716783      7.581956837309      4.237477194650
  31624.331654655231      1.170209223866      2.855510490617      1.584147803233
  31624.356296047696      1.138666645195      0.865782391646      0.477605221236
  31624.380937440157      1.302851142992      0.263937452505      0.149755075245
  31624.405578832622      1.552832654696      0.106831774518      0.066962217240
```

In the strongest row the mean of xx, yy and zz is 10.3, so before any further broadening σ = 31624.3 eV × (10.3/4e+07) × 975 Å³/(ħc = 1973.3 eV Å) = 0.401 Mb, as 1 Å² is 100 Mb. The table's scale differs from the bands' by a constant, and on theirs that row is at 2.96 eV.

With the PAW file's arbitrary constant, the hole changes the energy by (178.064) − (-417.206) = 595.270 eV, and the lowest empty level is at 2.606 eV, with the Fermi level at 2.618. So on the scale with that constant, which isn't the photon's energy, the transitions begin at 595.258 eV. This site stands for Te1.

### CuCl2, a competing phase

Within 0.02 Å its space group is C2/m, and its cell of 3 atoms has these vectors in Å, which fix x, y and z: a₁ = (0.0000, -3.3003, 0.0000); a₂ = (-3.3645, 1.6501, -0.0174); a₃ = (-0.2568, 1.6501, -5.7148). Each atom's number in VASP's tables for this cell (a supercell has its own), its site and its fractional coordinates are:

```
  1 Cl1   0.27402 0.28554 0.26249
  2 Cl1   0.72598 0.71446 0.73751
  3 Cu1   0.00000 0.50000 0.50000
```

| Site | Atoms in the cell | Neighbours (within 1.2 times either atom's nearest, as they are or scaled by covalent radii, with no atom but hydrogen between; a cation among anions lists only those) |
| --- | --- | --- |
| Cl1 | 2 | 2 Cu at 2.28 Å |
| Cu1 | 1 | 4 Cl at 2.28 Å |

Its holes are made in a supercell of 27 atoms, in which a hole's images lie at least 8.8 Å away. The electron leaves the cell, whose charge a uniform background cancels.

With this electronic permittivity, from r²SCAN for independent particles, the images' energy is 0.537 eV.

(This output is printed above, under “Core-level photoemission of Na2Cu4TeCl8, polymorph S777”.)

A hole in Cl1's 1s shell, on a 3×3×3 mesh, with a net moment of 9 μB before it. The net moment is held, since making a hole flips no spin. The settings with the hole are below, and then the last cycles without it and with it.

```
ENCUT = 450
LREAL = Auto
NBANDS = 125
ISMEAR = 0
SIGMA = 0.03
ISPIN = 2
METAGGA = R2SCAN
ICORELEVEL = 2
CLNT = 1
CLN = 1
CLL = 0
CLZ = 1
NELECT = 225.0
NUPDOWN = 9

       N       E                     dE             d eps       ncg     rms          rms(c)
DAV:  16    -0.225903262289E+03   -0.14135E-03   -0.67232E-05  4788   0.939E-02    0.226E-02
DAV:  17    -0.225903278921E+03   -0.16631E-04   -0.36686E-05  4284   0.554E-02
   1 F= -.22590328E+03 E0= -.22590328E+03  d E =-.315815E-22  mag=     9.0000
the core state eigenenergies are
   1-  1s  -2775.9134  2s   -253.9186  2p   -192.8106

       N       E                     dE             d eps       ncg     rms          rms(c)
DAV:  15    -0.201362151841E+03   -0.29245E-04   -0.15141E-04  7074   0.676E-02    0.418E-02
DAV:  16    -0.201362155321E+03   -0.34799E-05   -0.10302E-05  4284   0.487E-02
   1 F= -.20136216E+03 E0= -.20136216E+03  d E =-.111085E-17  mag=     9.0000
```

The transitions use 480 bands on a 3×4×3 mesh, and are amplified 300000 times. These are VASP's rows round the strongest, with the energy in eV on its own scale and ε₂ along xx, yy and zz, cut of the off-diagonal columns, which aren't used:

```
   2752.855845729506      0.000740989695      0.041405811271      0.000850789817
   2752.879067776788      0.002355407847      0.024095483397      0.006049282070
   2752.902289824071      0.015968112991      0.010366393210      0.045057166616
   2752.925511871353      0.080528761020      0.006579509839      0.227828540475
   2752.948733918635      0.269905424792      0.013500474678      0.762664161936
   2752.971955965917      0.596688926087      0.028428409832      1.684624108376
   2752.995178013199      0.868047820526      0.041916431510      2.449983356133
   2753.018400060481      0.829506536663      0.048615983160      2.341601676690
   2753.041622107763      0.520023260159      0.081393834526      1.468876610564
   2753.064844155045      0.214155503837      0.240178183065      0.605623866418
   2753.088066202327      0.059732726788      0.653247260537      0.169195801633
   2753.111288249609      0.015579761814      1.314575322631      0.043703722710
   2753.134510296891      0.009848805809      1.960259938315      0.026696339437
```

In the strongest row the mean of xx, yy and zz is 1.12, so before any further broadening σ = 2753.0 eV × (1.12/300000) × 571 Å³/(ħc = 1973.3 eV Å) = 0.297 Mb, as 1 Å² is 100 Mb. The table's scale differs from the bands' by a constant, and on theirs that row is at 1.78 eV.

With the PAW file's arbitrary constant, the hole changes the energy by (-201.362) − (-225.903) = 24.541 eV, and the lowest empty level is at 1.769 eV. So on the scale with that constant, which isn't the photon's energy, the transitions begin at 26.310 eV. This site stands for Cl1.

A hole in Cu1's 1s shell, on a 3×3×3 mesh, with a net moment of 9 μB before it. The atom's own moment goes from 0.58 to 0.00 μB. The net moment is held, since making a hole flips no spin. The hole pulls an empty level down to the valence top or below it, and the gap, which is negative if an empty level of one spin lies under a filled one of the other, goes from 0.67 to -0.35 eV. Electrons flow into that level, and the charge may spread. The settings with the hole are below, and then the last cycles without it and with it.

```
ENCUT = 450
LREAL = Auto
NBANDS = 129
ISMEAR = 0
SIGMA = 0.1
ISPIN = 2
NELECT = 233.0
METAGGA = R2SCAN
ICORELEVEL = 2
CLNT = 2
CLN = 1
CLL = 0
CLZ = 1
NUPDOWN = 9

       N       E                     dE             d eps       ncg     rms          rms(c)
DAV:  17    -0.225939331924E+03   -0.53424E-04   -0.92051E-05  5799   0.118E-01    0.163E-02
DAV:  18    -0.225939336087E+03   -0.41630E-05   -0.34201E-05  4620   0.170E-01
   1 F= -.22593934E+03 E0= -.22593934E+03  d E =-.675834E-07  mag=     9.0000
the core state eigenenergies are
  19-  1s  -8908.3743  2s  -1078.6426  2p   -934.3028

       N       E                     dE             d eps       ncg     rms          rms(c)
DAV:  15    -0.689430572407E+03   -0.27501E-04   -0.52295E-05  4863   0.163E-01    0.433E-02
DAV:  16    -0.689430578790E+03   -0.63824E-05   -0.41638E-05  4602   0.137E-01
   1 F= -.68943058E+03 E0= -.68939729E+03  d E =-.665853E-01  mag=     9.0000
```

The transitions use 480 bands on a 3×4×3 mesh, and are amplified 3e+06 times. These are VASP's rows round the strongest, with the energy in eV on its own scale and ε₂ along xx, yy and zz, cut of the off-diagonal columns, which aren't used:

```
   8858.958834937521      1.919604994084      0.087777609638      0.867070727888
   8858.986218514741      1.955090955743      0.086026332542      0.875518062773
   8859.013602091964      1.899401260951      0.079391121472      0.823514702494
   8859.040985669186      1.910997571191      0.070018399484      0.799236973811
   8859.068369246406      2.339183964499      0.066041302944      0.954935883613
   8859.095752823629      3.162527118640      0.073778582792      1.273088254972
   8859.123136400849      3.715508253061      0.082526990512      1.483878247331
   8859.150519978071      3.576554636542      0.082978742408      1.424681089767
   8859.177903555292      3.058741749995      0.078033247287      1.204838530090
   8859.205287132514      2.456528601643      0.074589800206      0.947017904098
   8859.232670709736      1.811462430730      0.075962819000      0.691613813601
   8859.260054286957      1.436323801328      0.076208309192      0.539832128736
   8859.287437864179      1.539717386127      0.072072296010      0.555728354623
```

In the strongest row the mean of xx, yy and zz is 1.76, so before any further broadening σ = 8859.1 eV × (1.76/3e+06) × 571 Å³/(ħc = 1973.3 eV Å) = 0.15 Mb, as 1 Å² is 100 Mb. The table's scale differs from the bands' by a constant, and on theirs that row is at 8.40 eV.

With the PAW file's arbitrary constant, the hole changes the energy by (-689.397) − (-225.939) = -463.458 eV, and the lowest empty level is at 1.134 eV. So on the scale with that constant, which isn't the photon's energy, the transitions begin at -462.324 eV. This site stands for Cu1.

### NaCl, a competing phase

Within 0.02 Å its space group is Fm-3m, and its cell of 2 atoms has these vectors in Å, which fix x, y and z: a₁ = (0.0000, 2.7758, 2.7758); a₂ = (2.7758, 0.0000, 2.7758); a₃ = (2.7758, 2.7758, 0.0000). Each atom's number in VASP's tables for this cell (a supercell has its own), its site and its fractional coordinates are:

```
  1 Na1   0.00000 0.00000 0.00000
  2 Cl1   0.50000 0.50000 0.50000
```

| Site | Atoms in the cell | Neighbours (within 1.2 times either atom's nearest, as they are or scaled by covalent radii, with no atom but hydrogen between; a cation among anions lists only those) |
| --- | --- | --- |
| Na1 | 1 | 6 Cl at 2.78 Å |
| Cl1 | 1 | 6 Na at 2.78 Å |

Its holes are made in a supercell of 26 atoms, in which a hole's images lie at least 8.8 Å away. The electron leaves the cell, whose charge a uniform background cancels.

With this electronic permittivity, from r²SCAN for independent particles, the images' energy is 0.982 eV.

(This output is printed above, under “Core-level photoemission of Na2Cu4TeCl8, polymorph S777”.)

A hole in Na1's 1s shell, on a 3×3×3 mesh. The settings with the hole are below, and then the last cycles without it and with it.

(This output is printed above, under “Core-level photoemission of Na2Cu4TeCl8, polymorph S777”.)

The transitions use 384 bands on a 4×4×4 mesh, and are amplified 40000 times. These are VASP's rows round the strongest, with the energy in eV on its own scale and ε₂ along xx, yy and zz, cut of the off-diagonal columns, which aren't used:

```
   1041.108336487330      0.813611196074      0.813611196074      0.813611196074
   1041.133641654861      0.516268852482      0.516268852482      0.516268852482
   1041.158946822391      0.519246841674      0.519246841674      0.519246841674
   1041.184251989921      0.811329227095      0.811329227095      0.811329227095
   1041.209557157451      1.163665219087      1.163665219087      1.163665219087
   1041.234862324981      1.403225913865      1.403225913865      1.403225913865
   1041.260167492511      1.456586502504      1.456586502504      1.456586502504
   1041.285472660041      1.276813319623      1.276813319623      1.276813319623
   1041.310777827571      0.950032118619      0.950032118619      0.950032118619
   1041.336082995101      0.706741368084      0.706741368084      0.706741368084
   1041.361388162632      0.589794704957      0.589794704957      0.589794704957
   1041.386693330162      0.436230106663      0.436230106663      0.436230106663
   1041.411998497692      0.236904775138      0.236904775138      0.236904775138
```

In the strongest row the mean of xx, yy and zz is 1.46, so before any further broadening σ = 1041.3 eV × (1.46/40000) × 556 Å³/(ħc = 1973.3 eV Å) = 1.07 Mb, as 1 Å² is 100 Mb. The table's scale differs from the bands' by a constant, and on theirs that row is at 7.51 eV.

With the PAW file's arbitrary constant, the hole changes the energy by (-363.232) − (-179.695) = -183.538 eV, and the lowest empty level is at 4.192 eV. So on the scale with that constant, which isn't the photon's energy, the transitions begin at -179.346 eV. This site stands for Na1.

A hole in Cl1's 1s shell, on a 3×3×3 mesh. The settings with the hole are below, and then the last cycles without it and with it.

```
ENCUT = 450
LREAL = Auto
NBANDS = 60
ISMEAR = 0
SIGMA = 0.03
METAGGA = R2SCAN
ICORELEVEL = 2
CLNT = 2
CLN = 1
CLL = 0
CLZ = 1
NELECT = 104.0

       N       E                     dE             d eps       ncg     rms          rms(c)
DAV:   5    -0.179734265538E+03    0.95876E-04   -0.84825E-05   676   0.377E-02    0.277E-02
DAV:   6    -0.179734267052E+03   -0.15139E-05   -0.92104E-06   524   0.134E-02
   1 F= -.17973427E+03 E0= -.17973427E+03  d E =-.380646E-16
the core state eigenenergies are
  14-  1s  -2775.9369  2s   -253.9931  2p   -192.8803

       N       E                     dE             d eps       ncg     rms          rms(c)
DAV:  11    -0.154331612605E+03    0.44676E-04   -0.59401E-04   864   0.877E-02    0.224E-02
DAV:  12    -0.154331608994E+03    0.36111E-05   -0.78528E-05   696   0.343E-02
   1 F= -.15433161E+03 E0= -.15433161E+03  d E =-.312188E-15
```

The transitions use 368 bands on a 4×4×4 mesh, and are amplified 300000 times. These are VASP's rows round the strongest, with the energy in eV on its own scale and ε₂ along xx, yy and zz, cut of the off-diagonal columns, which aren't used:

```
   2758.883051111519      0.851542314981      0.851542314981      0.851542314981
   2758.905898939336      1.107586088230      1.107586088230      1.107586088230
   2758.928746767152      1.679356919658      1.679356919658      1.679356919658
   2758.951594594970      2.239605920035      2.239605920035      2.239605920035
   2758.974442422787      2.528775603397      2.528775603397      2.528775603397
   2758.997290250603      2.638850109905      2.638850109905      2.638850109905
   2759.020138078420      2.653647185002      2.653647185002      2.653647185002
   2759.042985906237      2.461340563876      2.461340563876      2.461340563876
   2759.065833734054      2.026738508667      2.026738508667      2.026738508667
   2759.088681561871      1.542403822817      1.542403822817      1.542403822817
   2759.111529389688      1.265610417305      1.265610417305      1.265610417305
   2759.134377217505      1.266748541437      1.266748541437      1.266748541437
   2759.157225045321      1.355855553677      1.355855553677      1.355855553677
```

In the strongest row the mean of xx, yy and zz is 2.65, so before any further broadening σ = 2759.0 eV × (2.65/300000) × 556 Å³/(ħc = 1973.3 eV Å) = 0.688 Mb, as 1 Å² is 100 Mb. The table's scale differs from the bands' by a constant, and on theirs that row is at 7.80 eV.

With the PAW file's arbitrary constant, the hole changes the energy by (-154.332) − (-179.734) = 25.403 eV, and the lowest empty level is at 5.141 eV. So on the scale with that constant, which isn't the photon's energy, the transitions begin at 30.544 eV. This site stands for Cl1.

### CuCl, a competing phase

Within 0.02 Å its space group is F-43m, and its cell of 2 atoms has these vectors in Å, which fix x, y and z: a₁ = (0.0000, 2.6601, 2.6601); a₂ = (2.6601, 0.0000, 2.6601); a₃ = (2.6601, 2.6601, 0.0000). Each atom's number in VASP's tables for this cell (a supercell has its own), its site and its fractional coordinates are:

```
  1 Cl1   0.75000 0.75000 0.75000
  2 Cu1   0.00000 0.00000 0.00000
```

| Site | Atoms in the cell | Neighbours (within 1.2 times either atom's nearest, as they are or scaled by covalent radii, with no atom but hydrogen between; a cation among anions lists only those) |
| --- | --- | --- |
| Cl1 | 1 | 4 Cu at 2.30 Å |
| Cu1 | 1 | 4 Cl at 2.30 Å |

Its holes are made in a supercell of 26 atoms, in which a hole's images lie at least 8.4 Å away. The electron leaves the cell, whose charge a uniform background cancels.

With this electronic permittivity, from r²SCAN for independent particles, the images' energy is 0.560 eV.

```
  frequency dependent      REAL DIELECTRIC FUNCTION (independent particle, no local field effects) density-density
     E(ev)        X           Y           Z
  ------------------------------------------------
    0.000000    4.704281    4.704281    4.704281
```

Only the diagonal is shown and used.

A hole in Cl1's 1s shell, on a 3×3×3 mesh. The settings with the hole are below, and then the last cycles without it and with it.

```
ENCUT = 450
LREAL = Auto
NBANDS = 125
ISMEAR = 0
SIGMA = 0.03
METAGGA = R2SCAN
ICORELEVEL = 2
CLNT = 1
CLN = 1
CLL = 0
CLZ = 1
NELECT = 234.0

       N       E                     dE             d eps       ncg     rms          rms(c)
DAV:   9    -0.233460565861E+03    0.13501E-03   -0.86213E-04  2056   0.389E-01    0.497E-02
DAV:  10    -0.233460567229E+03   -0.13683E-05   -0.10555E-04  1320   0.147E-01
   1 F= -.23346057E+03 E0= -.23346057E+03  d E =-.177793E-11
the core state eigenenergies are
   1-  1s  -2775.8201  2s   -253.7366  2p   -192.6360

       N       E                     dE             d eps       ncg     rms          rms(c)
DAV:  12    -0.208854398525E+03    0.91800E-04   -0.31587E-04  1424   0.225E-01    0.384E-02
DAV:  13    -0.208854406557E+03   -0.80325E-05   -0.24171E-04  1696   0.184E-01
   1 F= -.20885441E+03 E0= -.20885441E+03  d E =-.484563E-23
```

The transitions use 400 bands on a 4×4×4 mesh, and are amplified 300000 times. These are VASP's rows round the strongest, with the energy in eV on its own scale and ε₂ along xx, yy and zz, cut of the off-diagonal columns, which aren't used:

```
   2758.998234477198      0.746430472960      0.746430472960      0.746430472960
   2759.021214149707      0.741664165242      0.741664165242      0.741664165242
   2759.044193822216      0.801898831320      0.801898831320      0.801898831320
   2759.067173494725      1.070614623478      1.070614623478      1.070614623478
   2759.090153167233      1.531958654483      1.531958654483      1.531958654483
   2759.113132839742      1.925288053337      1.925288053337      1.925288053337
   2759.136112512251      1.982585485921      1.982585485921      1.982585485921
   2759.159092184760      1.709023956164      1.709023956164      1.709023956164
   2759.182071857269      1.328223063067      1.328223063067      1.328223063067
   2759.205051529777      1.054720632313      1.054720632313      1.054720632313
   2759.228031202286      1.027944337173      1.027944337173      1.027944337173
   2759.251010874795      1.255026809411      1.255026809411      1.255026809411
   2759.273990547304      1.556642411576      1.556642411576      1.556642411576
```

In the strongest row the mean of xx, yy and zz is 1.98, so before any further broadening σ = 2759.1 eV × (1.98/300000) × 489 Å³/(ħc = 1973.3 eV Å) = 0.452 Mb, as 1 Å² is 100 Mb. The table's scale differs from the bands' by a constant, and on theirs that row is at 7.92 eV.

With the PAW file's arbitrary constant, the hole changes the energy by (-208.854) − (-233.461) = 24.606 eV, and the lowest empty level is at 5.045 eV. So on the scale with that constant, which isn't the photon's energy, the transitions begin at 29.651 eV. This site stands for Cl1.

A hole in Cu1's 1s shell, on a 3×3×3 mesh. The settings with the hole are below, and then the last cycles without it and with it.

```
ENCUT = 450
LREAL = Auto
NBANDS = 129
ISMEAR = 0
SIGMA = 0.03
NELECT = 242.0
METAGGA = R2SCAN
ICORELEVEL = 2
CLNT = 2
CLN = 1
CLL = 0
CLZ = 1

       N       E                     dE             d eps       ncg     rms          rms(c)
DAV:   9    -0.233450500217E+03    0.17548E-04   -0.33697E-04  2000   0.412E-01    0.262E-02
DAV:  10    -0.233450497161E+03    0.30561E-05   -0.77647E-05  1096   0.275E-01
   1 F= -.23345050E+03 E0= -.23345050E+03  d E =-.123373E-69
the core state eigenenergies are
  14-  1s  -8904.6650  2s  -1074.6993  2p   -930.3823

       N       E                     dE             d eps       ncg     rms          rms(c)
DAV:  12    -0.698982632150E+03    0.11111E-03   -0.81875E-04  2640   0.484E-01    0.500E-02
DAV:  13    -0.698982616655E+03    0.15495E-04   -0.19980E-04  1496   0.187E-01
   1 F= -.69898262E+03 E0= -.69898262E+03  d E =-.217686E-15
```

The transitions use 400 bands on a 4×4×4 mesh, and are amplified 3e+06 times. These are VASP's rows round the strongest, with the energy in eV on its own scale and ε₂ along xx, yy and zz, cut of the off-diagonal columns, which aren't used:

```
   8861.964947737906      1.213859090283      1.213859090283      1.213859090283
   8861.992259370820      1.295025278819      1.295025278819      1.295025278819
   8862.019571003731      1.293871626260      1.293871626260      1.293871626260
   8862.046882636645      1.278885871217      1.278885871217      1.278885871217
   8862.074194269557      1.348303517842      1.348303517842      1.348303517842
   8862.101505902468      1.546898496276      1.546898496276      1.546898496276
   8862.128817535382      1.666284618344      1.666284618344      1.666284618344
   8862.156129168294      1.594141728064      1.594141728064      1.594141728064
   8862.183440801207      1.506525626393      1.506525626393      1.506525626393
   8862.210752434119      1.352431282926      1.352431282926      1.352431282926
   8862.238064067031      1.107929436617      1.107929436617      1.107929436617
   8862.265375699944      1.105094015480      1.105094015480      1.105094015480
   8862.292687332856      1.383588380764      1.383588380764      1.383588380764
```

In the strongest row the mean of xx, yy and zz is 1.67, so before any further broadening σ = 8862.1 eV × (1.67/3e+06) × 489 Å³/(ħc = 1973.3 eV Å) = 0.122 Mb, as 1 Å² is 100 Mb. The table's scale differs from the bands' by a constant, and on theirs that row is at 11.40 eV.

With the PAW file's arbitrary constant, the hole changes the energy by (-698.983) − (-233.450) = -465.532 eV, and the lowest empty level is at 5.148 eV. So on the scale with that constant, which isn't the photon's energy, the transitions begin at -460.384 eV. This site stands for Cu1.

### CuTe2Cl, a competing phase

Within 0.02 Å its space group is P21/c, and its cell of 16 atoms has these vectors in Å, which fix x, y and z: a₁ = (0.0000, -4.9831, 0.0000); a₂ = (-8.1670, 0.0000, -0.0026); a₃ = (-2.5661, 0.0000, -10.7357). Each atom's number in VASP's tables for this cell (a supercell has its own), its site and its fractional coordinates are:

(This output is printed above, under “Field gradients and hyperfine fields at the nuclei of Na2Cu4TeCl8, polymorph S777”.)

(This table is printed above, under “Field gradients and hyperfine fields at the nuclei of Na2Cu4TeCl8, polymorph S777”.)

Its holes are made in a supercell of 32 atoms, in which a hole's images lie at least 9.6 Å away. The electron leaves the cell, whose charge a uniform background cancels.

With this electronic permittivity, from r²SCAN for independent particles, the images' energy is 0.196 eV.

(This output is printed above, under “Core-level photoemission of Na2Cu4TeCl8, polymorph S777”.)

A hole in Cl1's 1s shell, on a 3×3×2 mesh. The settings with the hole are below, and then the last cycles without it and with it.

```
ENCUT = 450
LREAL = Auto
NBANDS = 128
ISMEAR = 0
SIGMA = 0.03
METAGGA = R2SCAN
ICORELEVEL = 2
CLNT = 1
CLN = 1
CLL = 0
CLZ = 1
NELECT = 240.0

       N       E                     dE             d eps       ncg     rms          rms(c)
DAV:  12    -0.553038302007E+03   -0.21213E-04   -0.56030E-04  3882   0.266E-01    0.534E-02
DAV:  13    -0.553038271019E+03    0.30987E-04   -0.65348E-05  1641   0.142E-01
   1 F= -.55303827E+03 E0= -.55303827E+03  d E =-.573046E-18
the core state eigenenergies are
   1-  1s  -2773.8559  2s   -251.8407  2p   -190.7345

       N       E                     dE             d eps       ncg     rms          rms(c)
DAV:  15    -0.530500273023E+03   -0.18434E-04   -0.55233E-04  4197   0.112E-01    0.465E-02
DAV:  16    -0.530500289627E+03   -0.16604E-04   -0.16779E-04  2352   0.728E-02
   1 F= -.53050029E+03 E0= -.53050029E+03  d E =-.215406E-21
```

The transitions use 660 bands on a 3×3×3 mesh, and are amplified 300000 times. These are VASP's rows round the strongest, with the energy in eV on its own scale and ε₂ along xx, yy and zz, cut of the off-diagonal columns, which aren't used:

```
   2760.093525703564      0.626711781344      0.414213586496      0.072367332034
   2760.116486172436      0.675866700589      0.458080276476      0.115971213506
   2760.139446641308      0.733112750440      0.540689151637      0.208766354357
   2760.162407110180      0.760546655733      0.600071296496      0.327085852007
   2760.185367579053      0.771447274082      0.618109048948      0.430409787827
   2760.208328047925      0.818676617436      0.632591311045      0.493344346797
   2760.231288516797      0.886529189091      0.649350620196      0.497846632288
   2760.254248985670      0.883478104099      0.622063438180      0.443817845192
   2760.277209454542      0.751443957859      0.518159809479      0.369124816692
   2760.300169923414      0.540193937216      0.370619657730      0.312488819795
   2760.323130392287      0.355580728844      0.253922414632      0.288428481866
   2760.346090861159      0.253335739171      0.208045644609      0.302514789341
   2760.369051330031      0.220615269756      0.212578389242      0.329037501785
```

In the strongest row the mean of xx, yy and zz is 0.678, so before any further broadening σ = 2760.2 eV × (0.678/300000) × 874 Å³/(ħc = 1973.3 eV Å) = 0.276 Mb, as 1 Å² is 100 Mb. The table's scale differs from the bands' by a constant, and on theirs that row is at 9.01 eV.

With the PAW file's arbitrary constant, the hole changes the energy by (-530.500) − (-553.038) = 22.538 eV, and the lowest empty level is at 4.911 eV. So on the scale with that constant, which isn't the photon's energy, the transitions begin at 27.449 eV. This site stands for Cl1.

A hole in Cu1's 1s shell, on a 3×3×2 mesh. The settings with the hole are below, and then the last cycles without it and with it.

```
ENCUT = 450
LREAL = Auto
NBANDS = 132
ISMEAR = 0
SIGMA = 0.03
NELECT = 248.0
METAGGA = R2SCAN
ICORELEVEL = 2
CLNT = 2
CLN = 1
CLL = 0
CLZ = 1

       N       E                     dE             d eps       ncg     rms          rms(c)
DAV:  10    -0.553034671959E+03   -0.10729E-03   -0.12960E-03  4284   0.440E-01    0.847E-02
DAV:  11    -0.553034690634E+03   -0.18675E-04   -0.19817E-04  2676   0.271E-01
   1 F= -.55303469E+03 E0= -.55303469E+03  d E =-.129415E-10
the core state eigenenergies are
   9-  1s  -8904.7890  2s  -1074.9790  2p   -930.6493

       N       E                     dE             d eps       ncg     rms          rms(c)
DAV:  13    -0.101906303984E+04   -0.88760E-04   -0.17478E-03  4863   0.521E-01    0.117E-01
DAV:  14    -0.101906304975E+04   -0.99076E-05   -0.27120E-04  2598   0.300E-01
   1 F= -.10190630E+04 E0= -.10190630E+04  d E =-.623326E-24
```

The transitions use 660 bands on a 3×3×3 mesh, and are amplified 3e+06 times. These are VASP's rows round the strongest, with the energy in eV on its own scale and ε₂ along xx, yy and zz, cut of the off-diagonal columns, which aren't used:

```
   8861.033416183869      0.185594635111      0.276330298168      0.289056011039
   8861.060736894129      0.146821313917      0.284017107544      0.361757886662
   8861.088057604389      0.139018434837      0.287801544795      0.428750553998
   8861.115378314649      0.175803836466      0.313897661683      0.484286685850
   8861.142699024911      0.246692113798      0.355391504941      0.514466055369
   8861.170019735171      0.324389957085      0.403238425109      0.488599984295
   8861.197340445431      0.382806396759      0.453489961182      0.400524767095
   8861.224661155691      0.371427218464      0.450932037735      0.273381256595
   8861.251981865953      0.286318139438      0.401803485765      0.173921833241
   8861.279302576213      0.221005141324      0.402543614588      0.147724759138
   8861.306623286473      0.221317146769      0.466041882409      0.167927973803
   8861.333943996733      0.265796081601      0.513286372624      0.206383692482
   8861.361264706995      0.332880478486      0.514111706079      0.283189895821
```

In the strongest row the mean of xx, yy and zz is 0.412, so before any further broadening σ = 8861.2 eV × (0.412/3e+06) × 874 Å³/(ħc = 1973.3 eV Å) = 0.0539 Mb, as 1 Å² is 100 Mb. The table's scale differs from the bands' by a constant, and on theirs that row is at 10.47 eV.

With the PAW file's arbitrary constant, the hole changes the energy by (-1019.063) − (-553.035) = -466.028 eV, and the lowest empty level is at 4.921 eV. So on the scale with that constant, which isn't the photon's energy, the transitions begin at -461.108 eV. This site stands for Cu1.

A hole in Te1's 1s shell, on a 3×3×2 mesh. The settings with the hole are below, and then the last cycles without it and with it.

```
ENCUT = 450
LREAL = Auto
NBANDS = 128
ISMEAR = 0
SIGMA = 0.03
METAGGA = R2SCAN
ICORELEVEL = 2
CLNT = 3
CLN = 1
CLL = 0
CLZ = 1
NELECT = 240.0

       N       E                     dE             d eps       ncg     rms          rms(c)
DAV:  12    -0.553057004733E+03   -0.21054E-04   -0.60239E-04  3882   0.243E-01    0.459E-02
DAV:  13    -0.553056987127E+03    0.17606E-04   -0.52468E-05  1596   0.516E-02
   1 F= -.55305699E+03 E0= -.55305699E+03  d E =-.940020E-19
the core state eigenenergies are
  17-  1s -31737.1160  2s  -4886.4897  2p  -4392.1138  3s   -977.1604  3p   -815.2608
       3d   -570.6465  4s   -164.3451  4p   -113.6300  4d    -39.0660

       N       E                     dE             d eps       ncg     rms          rms(c)
DAV:  12     0.377228953373E+02   -0.76853E-04   -0.13025E-03  3684   0.291E-01    0.887E-02
DAV:  13     0.377229082209E+02    0.12884E-04   -0.23243E-04  3018   0.961E-02
   1 F= 0.37722908E+02 E0= 0.37722908E+02  d E =-.250794E-15
```

The transitions use 660 bands on a 3×3×3 mesh, and are amplified 4e+07 times. These are VASP's rows round the strongest, with the energy in eV on its own scale and ε₂ along xx, yy and zz, cut of the off-diagonal columns, which aren't used:

```
  31626.085240149034      1.133852119076      3.278723176810      4.262940983015
  31626.109880614360      1.405180883144      2.540075261927      3.456022331997
  31626.134521079686      2.340147815287      1.538287858490      2.129649285608
  31626.159161545012      3.938429416795      0.873234077919      1.216740535906
  31626.183802010339      5.812070372714      0.727734762286      1.035239447628
  31626.208442475661      7.316284636505      0.797748812167      1.209031380934
  31626.233082940988      7.521573324813      0.754245990765      1.244731982154
  31626.257723406314      5.886406063828      0.525087229111      0.957239895436
  31626.282363871640      3.307772375286      0.259314969165      0.534077989725
  31626.307004336966      1.375977731053      0.101931189734      0.244787284852
  31626.331644802292      0.775059171176      0.083971079598      0.192013937981
  31626.356285267619      1.211740032335      0.186396449654      0.298091962927
  31626.380925732945      2.148351724465      0.381297282633      0.401315385414
```

In the strongest row the mean of xx, yy and zz is 3.17, so before any further broadening σ = 31626.2 eV × (3.17/4e+07) × 874 Å³/(ħc = 1973.3 eV Å) = 0.111 Mb, as 1 Å² is 100 Mb. The table's scale differs from the bands' by a constant, and on theirs that row is at 4.93 eV.

With the PAW file's arbitrary constant, the hole changes the energy by (37.723) − (-553.057) = 590.780 eV, and the lowest empty level is at 4.590 eV. So on the scale with that constant, which isn't the photon's energy, the transitions begin at 595.369 eV. This site stands for Te1, Te2.

### The spectra

Each is the mean over directions and sites, broadened by a Gaussian of 0.7 eV and a Lorentzian of 0.4 eV. Energies are counted from where the reference's curve first reaches half its greatest height. Two crystals' maxima need not be the same features. So the reference's whole curve is moved, in steps of 0.01 eV up to 4 either way, and scaled, until it fits the other best by least squares, leaving out the last 4 eV. The misfit is the root mean square of what is left, as a share of the curve's own, and the shift is given only where that is under 15%. Transitions are kept up to 20 eV above the lowest empty level, or until bands run out, so an edge with weak low states ends soon after its main peak. A charged cell's images would raise a tightly bound final state by their energy and lower a free one by as much, so they aren't corrected for. The error bar is the largest of the difference between two crystals' image energies, the fit's own uncertainty, taken as half the range of shifts whose misfit is within a tenth of the best, and the spectra's step of 0.05 eV. Cu's curve in S777 rests only on Cu1, Cu3 and Cu4 (of 4 sites). No edge came from Cu2, which may differ. A hole on Cu closes or all but closes the gap in CuCl2, so its charge may spread there.

#### Na

The curves' zero, the half height of NaCl's, lies at -176.86 eV on the scale with the file's constant. The cross-sections are in Mb per atom.

| Energy (eV) | Na2Cu4TeCl8 (S777) | NaCl |
| --- | --- | --- |
| -8.15 | 0 | 0 |
| -7.90 | 0 | 0 |
| -7.65 | 0 | 0 |
| -7.40 | 0 | 0 |
| -7.15 | 0 | 0 |
| -6.90 | 0 | 0 |
| -6.65 | 0 | 0 |
| -6.40 | 0 | 0 |
| -6.15 | 0.000441 | 0 |
| -5.90 | 0.000676 | 0 |
| -5.65 | 0.000994 | 0 |
| -5.40 | 0.00145 | 0.000508 |
| -5.15 | 0.00196 | 0.0009 |
| -4.90 | 0.00235 | 0.0012 |
| -4.65 | 0.00257 | 0.00147 |
| -4.40 | 0.00282 | 0.00174 |
| -4.15 | 0.00332 | 0.00202 |
| -3.90 | 0.00423 | 0.00233 |
| -3.65 | 0.00545 | 0.0027 |
| -3.40 | 0.00668 | 0.00316 |
| -3.15 | 0.00778 | 0.00375 |
| -2.90 | 0.00913 | 0.00453 |
| -2.65 | 0.011 | 0.00547 |
| -2.40 | 0.0129 | 0.00665 |
| -2.15 | 0.0148 | 0.00801 |
| -1.90 | 0.0183 | 0.00964 |
| -1.65 | 0.0263 | 0.0118 |
| -1.40 | 0.0429 | 0.015 |
| -1.15 | 0.073 | 0.0202 |
| -0.90 | 0.12 | 0.0295 |
| -0.65 | 0.176 | 0.0487 |
| -0.40 | 0.226 | 0.0888 |
| -0.15 | 0.259 | 0.163 |
| +0.10 | 0.278 | 0.273 |
| +0.35 | 0.292 | 0.384 |
| +0.60 | 0.3 | 0.441 |
| +0.85 | 0.299 | 0.415 |
| +1.10 | 0.289 | 0.34 |
| +1.35 | 0.276 | 0.272 |
| +1.60 | 0.269 | 0.23 |
| +1.85 | 0.269 | 0.213 |
| +2.10 | 0.273 | 0.218 |
| +2.35 | 0.276 | 0.245 |
| +2.60 | 0.275 | 0.288 |
| +2.85 | 0.267 | 0.329 |
| +3.10 | 0.253 | 0.351 |
| +3.35 | 0.238 | 0.347 |
| +3.60 | 0.228 | 0.315 |
| +3.85 | 0.222 | 0.264 |
| +4.10 | 0.214 | 0.212 |
| +4.35 | 0.202 | 0.175 |
| +4.60 | 0.187 | 0.158 |
| +4.85 | 0.171 | 0.155 |
| +5.10 | 0.156 | 0.152 |
| +5.35 | 0.143 | 0.143 |
| +5.60 | 0.13 | 0.127 |
| +5.85 | 0.122 | 0.107 |
| +6.10 | 0.117 | 0.0909 |
| +6.35 | 0.114 | 0.0829 |
| +6.60 | 0.111 | 0.0831 |
| +6.85 | 0.108 | 0.0899 |
| +7.10 | 0.109 | 0.102 |
| +7.35 | 0.112 | 0.118 |
| +7.60 | 0.116 | 0.13 |
| +7.85 | 0.118 | 0.131 |
| +8.10 | 0.117 | 0.122 |
| +8.35 | 0.114 | 0.112 |
| +8.60 | 0.111 | 0.106 |
| +8.85 | 0.11 | 0.109 |
| +9.10 | 0.112 | 0.117 |
| +9.35 | 0.118 | 0.127 |
| +9.60 | 0.124 | 0.136 |
| +9.85 | 0.13 | 0.149 |
| +10.10 | 0.135 | 0.169 |
| +10.35 | 0.14 | 0.194 |
| +10.60 | 0.145 | 0.213 |
| +10.85 | 0.15 | 0.223 |
| +11.10 | 0.155 | 0.224 |
| +11.35 | 0.158 | 0.213 |
| +11.60 | 0.159 | 0.191 |
| +11.85 | 0.158 | 0.165 |
| +12.10 | 0.157 | 0.145 |
| +12.35 | 0.156 | 0.13 |
| +12.60 | 0.154 | 0.118 |
| +12.85 | 0.15 | 0.11 |
| +13.10 | 0.145 | 0.106 |
| +13.35 | 0.141 | 0.104 |
| +13.60 | 0.136 | 0.1 |
| +13.85 |  | 0.0966 |
| +14.10 |  | 0.0963 |
| +14.35 |  | 0.1 |
| +14.60 |  | 0.104 |
| +14.85 |  | 0.104 |
| +15.10 |  | 0.102 |
| +15.35 |  | 0.102 |
| +15.60 |  | 0.1 |
| +15.85 |  | 0.0965 |
| +16.10 |  | 0.0893 |
| +16.35 |  | 0.0827 |

#### Cl

The curves' zero, the half height of CuCl2's, lies at 31.27 eV on the scale with the file's constant. The cross-sections are in Mb per atom.

| Energy (eV) | Na2Cu4TeCl8 (S777) | CuCl2 | NaCl | CuCl | CuTe2Cl |
| --- | --- | --- | --- | --- | --- |
| -7.95 | 0 | 0.000412 | 0 | 0 | 0.000183 |
| -7.70 | 0.000157 | 0.000489 | 0 | 0 | 0.000217 |
| -7.45 | 0.000179 | 0.000591 | 0 | 0 | 0.000248 |
| -7.20 | 0.000205 | 0.000729 | 0 | 0 | 0.00028 |
| -6.95 | 0.000238 | 0.000923 | 0 | 0 | 0.000316 |
| -6.70 | 0.000282 | 0.00121 | 0 | 0 | 0.00036 |
| -6.45 | 0.000345 | 0.00167 | 0 | 0 | 0.000436 |
| -6.20 | 0.000435 | 0.00249 | 0 | 0 | 0.000534 |
| -5.95 | 0.000562 | 0.0042 | 0 | 0 | 0.00069 |
| -5.70 | 0.000766 | 0.0083 | 0 | 0 | 0.000901 |
| -5.45 | 0.0011 | 0.0176 | 0 | 0 | 0.00116 |
| -5.20 | 0.00173 | 0.0328 | 0 | 0 | 0.00149 |
| -4.95 | 0.00296 | 0.0456 | 0 | 0.000279 | 0.00198 |
| -4.70 | 0.00507 | 0.0444 | 0 | 0.000421 | 0.00269 |
| -4.45 | 0.00776 | 0.0317 | 0 | 0.000609 | 0.00371 |
| -4.20 | 0.0107 | 0.0196 | 0.000278 | 0.000793 | 0.00552 |
| -3.95 | 0.0145 | 0.0124 | 0.000502 | 0.000991 | 0.0092 |
| -3.70 | 0.0198 | 0.00809 | 0.000697 | 0.00124 | 0.016 |
| -3.45 | 0.0237 | 0.00531 | 0.000859 | 0.00162 | 0.026 |
| -3.20 | 0.0235 | 0.00379 | 0.00103 | 0.00225 | 0.0371 |
| -2.95 | 0.0208 | 0.00312 | 0.00124 | 0.00333 | 0.0443 |
| -2.70 | 0.0173 | 0.00291 | 0.00149 | 0.00465 | 0.0452 |
| -2.45 | 0.0136 | 0.00296 | 0.00181 | 0.00536 | 0.0421 |
| -2.20 | 0.0107 | 0.0032 | 0.00217 | 0.00519 | 0.0376 |
| -1.95 | 0.00883 | 0.00364 | 0.00255 | 0.00494 | 0.0314 |
| -1.70 | 0.00809 | 0.00435 | 0.003 | 0.00542 | 0.0242 |
| -1.45 | 0.00878 | 0.0054 | 0.00354 | 0.00686 | 0.0192 |
| -1.20 | 0.0116 | 0.00707 | 0.00428 | 0.00919 | 0.0195 |
| -0.95 | 0.0175 | 0.00999 | 0.00531 | 0.0123 | 0.028 |
| -0.70 | 0.0271 | 0.0159 | 0.00681 | 0.0166 | 0.0464 |
| -0.45 | 0.0402 | 0.0291 | 0.00894 | 0.0232 | 0.0721 |
| -0.20 | 0.0568 | 0.0552 | 0.0118 | 0.0348 | 0.0983 |
| +0.05 | 0.0768 | 0.093 | 0.0161 | 0.0546 | 0.116 |
| +0.30 | 0.0977 | 0.127 | 0.024 | 0.0828 | 0.118 |
| +0.55 | 0.115 | 0.142 | 0.0406 | 0.116 | 0.108 |
| +0.80 | 0.125 | 0.141 | 0.069 | 0.151 | 0.0954 |
| +1.05 | 0.129 | 0.135 | 0.106 | 0.182 | 0.0881 |
| +1.30 | 0.128 | 0.127 | 0.149 | 0.201 | 0.0884 |
| +1.55 | 0.126 | 0.118 | 0.194 | 0.202 | 0.0957 |
| +1.80 | 0.125 | 0.107 | 0.231 | 0.193 | 0.103 |
| +2.05 | 0.128 | 0.0941 | 0.238 | 0.185 | 0.105 |
| +2.30 | 0.135 | 0.0803 | 0.217 | 0.186 | 0.101 |
| +2.55 | 0.143 | 0.0671 | 0.196 | 0.189 | 0.0976 |
| +2.80 | 0.148 | 0.0575 | 0.195 | 0.187 | 0.0953 |
| +3.05 | 0.149 | 0.0538 | 0.205 | 0.176 | 0.0937 |
| +3.30 | 0.145 | 0.0588 | 0.211 | 0.153 | 0.0929 |
| +3.55 | 0.137 | 0.0748 | 0.2 | 0.127 | 0.0936 |
| +3.80 | 0.129 | 0.0999 | 0.172 | 0.113 | 0.0957 |
| +4.05 | 0.122 | 0.126 | 0.143 | 0.112 | 0.0979 |
| +4.30 | 0.117 | 0.145 | 0.119 | 0.124 | 0.0986 |
| +4.55 | 0.115 | 0.155 | 0.102 | 0.14 | 0.0981 |
| +4.80 | 0.113 | 0.159 | 0.0859 | 0.148 | 0.098 |
| +5.05 | 0.111 | 0.163 | 0.0697 | 0.139 | 0.0985 |
| +5.30 | 0.107 | 0.168 | 0.0564 | 0.119 | 0.0989 |
| +5.55 | 0.102 | 0.169 | 0.0474 | 0.102 | 0.0995 |
| +5.80 | 0.0963 | 0.164 | 0.0425 | 0.0933 | 0.101 |
| +6.05 | 0.0896 | 0.152 | 0.0417 | 0.0927 | 0.103 |
| +6.30 | 0.0833 | 0.137 | 0.0443 | 0.0935 | 0.104 |
| +6.55 | 0.0781 | 0.123 | 0.0472 | 0.0892 | 0.105 |
| +6.80 | 0.0739 | 0.11 | 0.0484 | 0.078 | 0.103 |
| +7.05 | 0.0706 | 0.0981 | 0.0491 | 0.0657 | 0.0999 |
| +7.30 | 0.0684 | 0.0862 | 0.0515 | 0.0582 | 0.0974 |
| +7.55 | 0.0675 | 0.0741 | 0.0569 | 0.0556 | 0.0943 |
| +7.80 | 0.0676 | 0.0637 | 0.0645 | 0.0571 | 0.0901 |
| +8.05 | 0.068 | 0.0569 | 0.0732 | 0.0635 | 0.0859 |
| +8.30 | 0.069 | 0.0535 | 0.0828 | 0.0728 | 0.0831 |
| +8.55 | 0.0703 | 0.0513 | 0.0908 | 0.0795 | 0.0809 |
| +8.80 | 0.0719 | 0.0489 | 0.0933 | 0.0793 | 0.0786 |
| +9.05 | 0.073 | 0.0468 | 0.0902 | 0.0716 | 0.0765 |
| +9.30 | 0.0736 | 0.0459 | 0.0852 | 0.06 | 0.0755 |
| +9.55 | 0.0736 | 0.0468 | 0.0813 | 0.0492 | 0.0757 |
| +9.80 | 0.0735 | 0.05 | 0.0811 | 0.0412 | 0.0775 |
| +10.05 | 0.074 | 0.0548 | 0.0855 | 0.0366 | 0.0794 |
| +10.30 | 0.0756 | 0.0589 | 0.09 | 0.0359 | 0.0797 |
| +10.55 | 0.0783 | 0.0607 | 0.0902 | 0.0388 | 0.0786 |
| +10.80 | 0.0817 | 0.0611 | 0.09 | 0.044 | 0.0781 |
| +11.05 | 0.0857 | 0.062 | 0.0958 | 0.0501 | 0.0792 |
| +11.30 | 0.09 | 0.0643 | 0.109 | 0.0553 | 0.0813 |
| +11.55 | 0.0941 | 0.0678 | 0.125 | 0.0588 | 0.0842 |
| +11.80 | 0.0973 | 0.0714 | 0.141 | 0.0628 | 0.0864 |
| +12.05 | 0.0994 | 0.0742 | 0.152 | 0.0706 | 0.087 |
| +12.30 | 0.101 | 0.0758 | 0.156 | 0.0826 | 0.087 |
| +12.55 | 0.102 | 0.0765 | 0.155 | 0.0969 | 0.0883 |
| +12.80 | 0.103 | 0.0771 | 0.155 | 0.11 | 0.0909 |
| +13.05 | 0.104 | 0.0787 | 0.154 | 0.12 | 0.0933 |
| +13.30 | 0.105 | 0.082 | 0.15 | 0.128 | 0.0946 |
| +13.55 | 0.106 | 0.0857 | 0.146 | 0.135 | 0.0951 |
| +13.80 | 0.107 | 0.0877 | 0.143 | 0.142 | 0.0948 |
| +14.05 | 0.107 |  | 0.14 | 0.148 | 0.0941 |
| +14.30 |  |  | 0.133 | 0.154 | 0.0934 |
| +14.55 |  |  | 0.122 | 0.161 | 0.0927 |
| +14.80 |  |  | 0.109 | 0.161 | 0.0927 |
| +15.05 |  |  | 0.0971 | 0.152 | 0.0934 |
| +15.30 |  |  | 0.088 | 0.135 |  |
| +15.55 |  |  | 0.0822 | 0.121 |  |
| +15.80 |  |  | 0.0783 | 0.115 |  |
| +16.05 |  |  | 0.0757 | 0.117 |  |
| +16.30 |  |  | 0.0731 | 0.122 |  |
| +16.55 |  |  | 0.0684 | 0.123 |  |
| +16.80 |  |  | 0.0627 | 0.115 |  |
| +17.05 |  |  | 0.0593 | 0.0982 |  |
| +17.30 |  |  | 0.0604 |  |  |
| +17.55 |  |  | 0.0649 |  |  |
| +17.80 |  |  | 0.0687 |  |  |
| +18.05 |  |  | 0.0676 |  |  |

#### Cu

The curves' zero, the half height of CuCl2's, lies at -455.48 eV on the scale with the file's constant. The cross-sections are in Mb per atom.

| Energy (eV) | Na2Cu4TeCl8 (S777) | CuCl2 | CuCl | CuTe2Cl |
| --- | --- | --- | --- | --- |
| -9.85 | 0 | 0 | 0 | 0 |
| -9.60 | 0 | 0 | 0 | 0 |
| -9.35 | 0 | 0 | 0 | 0 |
| -9.10 | 0 | 0 | 0 | 0 |
| -8.85 | 0 | 0 | 0 | 0 |
| -8.60 | 0 | 0 | 0 | 0 |
| -8.35 | 0 | 0 | 0 | 0.0000382 |
| -8.10 | 0 | 0 | 0 | 0.0000456 |
| -7.85 | 0 | 0 | 0 | 0.000061 |
| -7.60 | 0.0000611 | 0 | 0.0000611 | 0.0000805 |
| -7.35 | 0.0001 | 0 | 0.0000872 | 0.000109 |
| -7.10 | 0.000168 | 0 | 0.000114 | 0.000147 |
| -6.85 | 0.000261 | 0 | 0.000136 | 0.000204 |
| -6.60 | 0.00037 | 0 | 0.000163 | 0.000285 |
| -6.35 | 0.000498 | 0 | 0.0002 | 0.000397 |
| -6.10 | 0.000652 | 0.000052 | 0.000255 | 0.000565 |
| -5.85 | 0.000805 | 0.0000872 | 0.000307 | 0.000875 |
| -5.60 | 0.000914 | 0.000146 | 0.000366 | 0.00141 |
| -5.35 | 0.00102 | 0.000188 | 0.000426 | 0.00212 |
| -5.10 | 0.00121 | 0.000192 | 0.000504 | 0.00284 |
| -4.85 | 0.00145 | 0.000189 | 0.000612 | 0.00334 |
| -4.60 | 0.00156 | 0.000195 | 0.000779 | 0.00366 |
| -4.35 | 0.00146 | 0.000215 | 0.001 | 0.00406 |
| -4.10 | 0.00131 | 0.00024 | 0.00129 | 0.00459 |
| -3.85 | 0.00129 | 0.00027 | 0.00168 | 0.00478 |
| -3.60 | 0.00145 | 0.000307 | 0.0023 | 0.0043 |
| -3.35 | 0.00181 | 0.000362 | 0.0034 | 0.00355 |
| -3.10 | 0.00248 | 0.000431 | 0.0053 | 0.00318 |
| -2.85 | 0.00374 | 0.000517 | 0.00839 | 0.00369 |
| -2.60 | 0.00601 | 0.000619 | 0.0132 | 0.00541 |
| -2.35 | 0.00974 | 0.000747 | 0.0197 | 0.00864 |
| -2.10 | 0.0152 | 0.00091 | 0.0264 | 0.0132 |
| -1.85 | 0.0219 | 0.00113 | 0.031 | 0.0181 |
| -1.60 | 0.0289 | 0.00143 | 0.0322 | 0.0227 |
| -1.35 | 0.035 | 0.00189 | 0.0305 | 0.0266 |
| -1.10 | 0.039 | 0.00265 | 0.0278 | 0.0299 |
| -0.85 | 0.0407 | 0.00399 | 0.0275 | 0.0323 |
| -0.60 | 0.0408 | 0.00663 | 0.0311 | 0.0338 |
| -0.35 | 0.0402 | 0.0122 | 0.0362 | 0.035 |
| -0.10 | 0.0387 | 0.0227 | 0.0393 | 0.0361 |
| +0.15 | 0.0366 | 0.0371 | 0.0397 | 0.0364 |
| +0.40 | 0.0347 | 0.0482 | 0.0391 | 0.0358 |
| +0.65 | 0.0338 | 0.049 | 0.0407 | 0.035 |
| +0.90 | 0.0342 | 0.0416 | 0.0468 | 0.0343 |
| +1.15 | 0.0354 | 0.0325 | 0.0555 | 0.0332 |
| +1.40 | 0.0365 | 0.0253 | 0.0599 | 0.0318 |
| +1.65 | 0.0368 | 0.0205 | 0.0551 | 0.0307 |
| +1.90 | 0.0361 | 0.0187 | 0.0441 | 0.03 |
| +2.15 | 0.0349 | 0.0207 | 0.0336 | 0.0296 |
| +2.40 | 0.0335 | 0.0262 | 0.0267 | 0.0296 |
| +2.65 | 0.0322 | 0.0327 | 0.0229 | 0.0296 |
| +2.90 | 0.0309 | 0.0373 | 0.0209 | 0.0292 |
| +3.15 | 0.0296 | 0.0389 | 0.0197 | 0.0292 |
| +3.40 | 0.0282 | 0.0388 | 0.0183 | 0.0298 |
| +3.65 | 0.0269 | 0.0381 | 0.0169 | 0.0305 |
| +3.90 | 0.0259 | 0.0376 | 0.0166 | 0.0306 |
| +4.15 | 0.0251 | 0.0383 | 0.0175 | 0.03 |
| +4.40 | 0.025 | 0.0414 | 0.0195 | 0.0292 |
| +4.65 | 0.0255 | 0.046 | 0.0235 | 0.0286 |
| +4.90 | 0.0265 | 0.0501 | 0.0296 | 0.0281 |
| +5.15 | 0.0277 | 0.0508 | 0.0351 | 0.0273 |
| +5.40 | 0.0288 | 0.0472 | 0.0367 | 0.0263 |
| +5.65 | 0.0295 | 0.0413 | 0.0333 | 0.0256 |
| +5.90 | 0.0297 | 0.0356 | 0.0269 | 0.0255 |
| +6.15 | 0.0291 | 0.0311 | 0.0213 | 0.0256 |
| +6.40 | 0.028 | 0.027 | 0.018 | 0.0256 |
| +6.65 | 0.0265 | 0.0235 | 0.0166 | 0.0251 |
| +6.90 | 0.0249 | 0.0208 | 0.0167 | 0.0243 |
| +7.15 | 0.0236 | 0.0187 | 0.0181 | 0.0236 |
| +7.40 | 0.0227 | 0.0168 | 0.0205 | 0.0233 |
| +7.65 | 0.0223 | 0.0151 | 0.0229 | 0.0234 |
| +7.90 | 0.0222 | 0.0142 | 0.0243 | 0.0234 |
| +8.15 | 0.0221 | 0.0142 | 0.0241 | 0.023 |
| +8.40 | 0.0221 | 0.015 | 0.0231 | 0.0223 |
| +8.65 | 0.0222 | 0.0166 | 0.0231 | 0.0216 |
| +8.90 | 0.0224 | 0.0188 | 0.0244 | 0.0213 |
| +9.15 | 0.0226 | 0.0203 | 0.0256 | 0.0214 |
| +9.40 | 0.0227 | 0.0205 | 0.0255 | 0.0218 |
| +9.65 | 0.0228 | 0.0198 | 0.0245 | 0.0225 |
| +9.90 | 0.0228 | 0.0194 | 0.0239 | 0.0231 |
| +10.15 | 0.0229 | 0.0195 | 0.0243 | 0.0228 |
| +10.40 | 0.0231 | 0.02 | 0.0253 | 0.0219 |
| +10.65 | 0.0234 | 0.0202 | 0.0263 | 0.0212 |
| +10.90 | 0.0238 | 0.0203 | 0.0271 | 0.0211 |
| +11.15 | 0.0242 | 0.0204 | 0.0277 | 0.0215 |
| +11.40 | 0.0245 | 0.0204 | 0.0277 | 0.0221 |
| +11.65 | 0.0246 | 0.0203 | 0.0266 | 0.0229 |
| +11.90 | 0.0245 | 0.0205 | 0.0243 | 0.0235 |
| +12.15 |  |  | 0.0217 | 0.0237 |
| +12.40 |  |  | 0.0203 | 0.0237 |
| +12.65 |  |  | 0.0213 | 0.0235 |
| +12.90 |  |  | 0.0247 | 0.0236 |
| +13.15 |  |  | 0.029 | 0.0238 |
| +13.40 |  |  | 0.0311 |  |
| +13.65 |  |  | 0.0298 |  |
| +13.90 |  |  | 0.0263 |  |

#### Te

The curves' zero, the half height of CuTe2Cl's, lies at 595.18 eV on the scale with the file's constant. The cross-sections are in Mb per atom.

| Energy (eV) | Na2Cu4TeCl8 (S777) | CuTe2Cl |
| --- | --- | --- |
| -2.90 | 0.000369 | 0.0003 |
| -2.65 | 0.000434 | 0.000349 |
| -2.40 | 0.000519 | 0.000412 |
| -2.15 | 0.000631 | 0.000494 |
| -1.90 | 0.000786 | 0.000606 |
| -1.65 | 0.00101 | 0.000761 |
| -1.40 | 0.00135 | 0.000989 |
| -1.15 | 0.0019 | 0.00135 |
| -0.90 | 0.00294 | 0.00199 |
| -0.65 | 0.00521 | 0.00329 |
| -0.40 | 0.0106 | 0.00627 |
| -0.15 | 0.022 | 0.0127 |
| +0.10 | 0.0381 | 0.0232 |
| +0.35 | 0.0486 | 0.033 |
| +0.60 | 0.0428 | 0.0351 |
| +0.85 | 0.0265 | 0.029 |
| +1.10 | 0.013 | 0.0204 |
| +1.35 | 0.00632 | 0.0144 |
| +1.60 | 0.00374 | 0.0117 |
| +1.85 | 0.00274 | 0.0103 |
| +2.10 | 0.0022 | 0.00847 |
| +2.35 | 0.00173 | 0.00605 |
| +2.60 | 0.00135 | 0.00395 |
| +2.85 | 0.00113 | 0.00259 |
| +3.10 | 0.0011 | 0.00192 |
| +3.35 | 0.00126 | 0.00184 |
| +3.60 | 0.00171 | 0.00228 |
| +3.85 | 0.00259 | 0.00305 |
| +4.10 | 0.00393 | 0.00381 |
| +4.35 | 0.00532 | 0.00438 |
| +4.60 | 0.00619 | 0.00482 |
| +4.85 | 0.00646 | 0.00518 |
| +5.10 | 0.0066 | 0.00552 |
| +5.35 | 0.00685 | 0.00589 |
| +5.60 | 0.00703 | 0.00629 |
| +5.85 | 0.00696 | 0.00669 |
| +6.10 | 0.00667 | 0.00703 |
| +6.35 | 0.00635 | 0.00709 |
| +6.60 | 0.00627 | 0.00682 |
| +6.85 | 0.00658 | 0.0065 |
| +7.10 | 0.00723 | 0.00634 |
| +7.35 | 0.00818 | 0.00641 |
| +7.60 | 0.00927 | 0.00671 |
| +7.85 | 0.0102 | 0.00717 |
| +8.10 | 0.0107 | 0.00768 |
| +8.35 | 0.0108 | 0.00807 |
| +8.60 | 0.0109 | 0.00826 |
| +8.85 | 0.0109 | 0.00832 |
| +9.10 | 0.0109 | 0.0085 |
| +9.35 | 0.011 | 0.00891 |
| +9.60 | 0.011 | 0.00946 |
| +9.85 | 0.0106 | 0.00992 |
| +10.10 | 0.00993 | 0.0101 |
| +10.35 | 0.00923 | 0.01 |
| +10.60 | 0.0085 | 0.00966 |
| +10.85 | 0.00776 | 0.00933 |
| +11.10 | 0.0071 | 0.00915 |
| +11.35 | 0.00662 | 0.00905 |
| +11.60 | 0.00635 | 0.00892 |
| +11.85 | 0.00625 | 0.00878 |
| +12.10 | 0.0062 | 0.00869 |
| +12.35 | 0.00612 | 0.0086 |
| +12.60 | 0.00607 | 0.0084 |
| +12.85 | 0.00612 | 0.00806 |
| +13.10 | 0.00629 | 0.00768 |
| +13.35 | 0.00649 | 0.00737 |
| +13.60 | 0.00663 | 0.00714 |
| +13.85 | 0.00672 | 0.00691 |
| +14.10 | 0.00683 | 0.00671 |
| +14.35 | 0.00696 | 0.00665 |
| +14.60 | 0.00706 | 0.00673 |
| +14.85 | 0.00716 | 0.00682 |
| +15.10 | 0.00737 | 0.00682 |
| +15.35 | 0.00782 | 0.0068 |
| +15.60 | 0.00848 | 0.00689 |
| +15.85 | 0.00915 | 0.00707 |
| +16.10 | 0.00959 | 0.00727 |
| +16.35 | 0.00974 | 0.00739 |
| +16.60 | 0.00964 | 0.00743 |
| +16.85 | 0.00934 | 0.0075 |
| +17.10 | 0.00892 | 0.00761 |
| +17.35 | 0.00854 | 0.0077 |
| +17.60 | 0.00833 | 0.00776 |
| +17.85 | 0.00839 | 0.00794 |
| +18.10 | 0.00866 | 0.0082 |
| +18.35 | 0.00886 | 0.00835 |
| +18.60 | 0.0089 | 0.00827 |
| +18.85 | 0.00889 | 0.0081 |

| Element | Phase | Reference | Up to five most prominent maxima, in eV (height in Mb) | Misfit to the reference (%) | Shift that aligns them (eV) |
| --- | --- | --- | --- | --- | --- |
| Na | Na2Cu4TeCl8 (S777) | NaCl | +0.7 (0.301), +11.6 (0.159) | 23.3 | shapes differ |
| Na | NaCl | NaCl | +0.7 (0.442), +3.2 (0.353), +7.7 (0.132), +11.0 (0.225) | the reference |  |
| Cl | Na2Cu4TeCl8 (S777) | CuCl2 | -3.3 (0.0241), +2.9 (0.149) | 40.6 | shapes differ |
| Cl | CuCl2 | CuCl2 | -4.8 (0.0471), +0.6 (0.143), +5.5 (0.169) | the reference |  |
| Cl | NaCl | CuCl2 | +1.9 (0.24), +3.3 (0.211), +8.7 (0.0934), +12.3 (0.156) | 53.7 | shapes differ |
| Cl | CuCl | CuCl2 | +1.4 (0.204), +4.8 (0.148), +8.6 (0.0804), +14.7 (0.162), +16.4 (0.124) | 44.9 | shapes differ |
| Cl | CuTe2Cl | CuCl2 | -2.8 (0.0455), +0.2 (0.119), +2.0 (0.105), +6.4 (0.105) | 37.6 | shapes differ |
| Cu | Na2Cu4TeCl8 (S777) | CuCl2 | -0.7 (0.0409), +1.6 (0.0369), +5.8 (0.0297) | 33.6 | shapes differ |
| Cu | CuCl2 | CuCl2 | +0.6 (0.05), +5.0 (0.0511) | the reference |  |
| Cu | CuCl | CuCl2 | -1.6 (0.0322), +1.4 (0.0599), +5.3 (0.0368), +11.3 (0.0278), +13.4 (0.0311) | 41.7 | shapes differ |
| Cu | CuTe2Cl | CuCl2 | -3.9 (0.00479), +0.1 (0.0364), +3.8 (0.0307), +9.9 (0.0231) | 33.3 | shapes differ |
| Te | Na2Cu4TeCl8 (S777) | CuTe2Cl | +0.4 (0.0488), +9.4 (0.0111) | 23.2 | shapes differ |
| Te | CuTe2Cl | CuTe2Cl | +0.5 (0.0354), +10.1 (0.0101) | the reference |  |

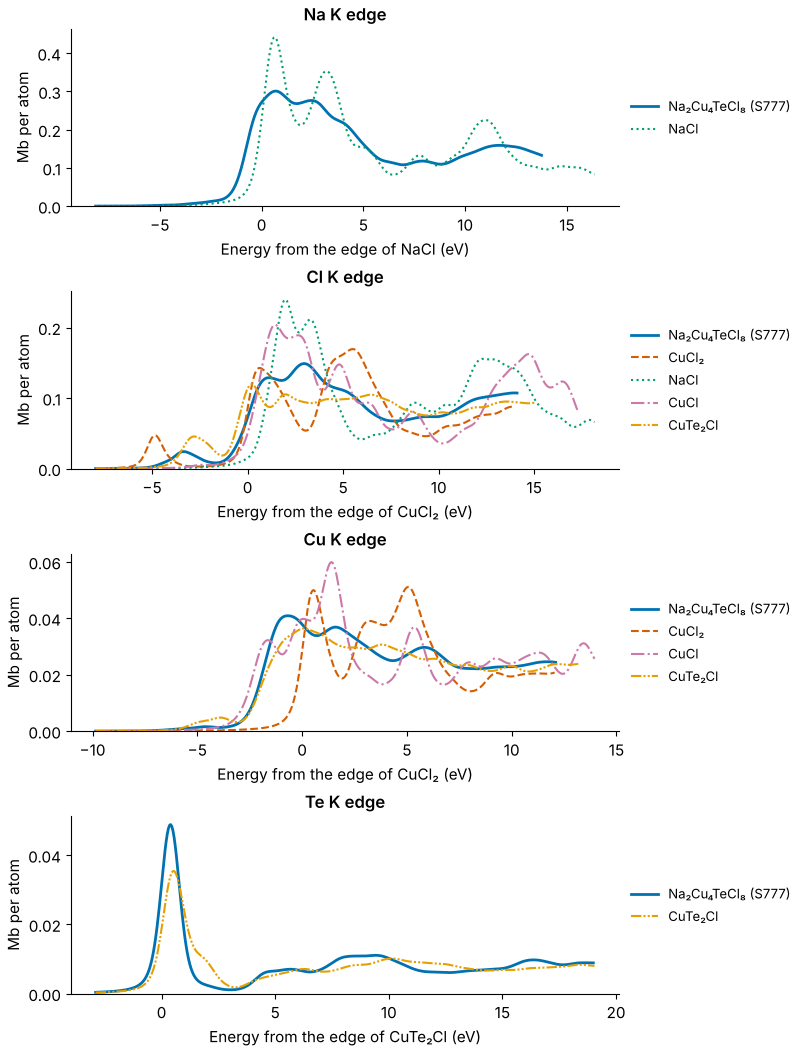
The K edges of a powder of Na2Cu4TeCl8 (S777) and of its competing phases, with a whole core hole, in r²SCAN. Lines are broadened by a Gaussian of 0.7 eV and a Lorentzian of 0.4 eV. The hole's lifetime isn't included, and would blur a heavy element's edge much more.

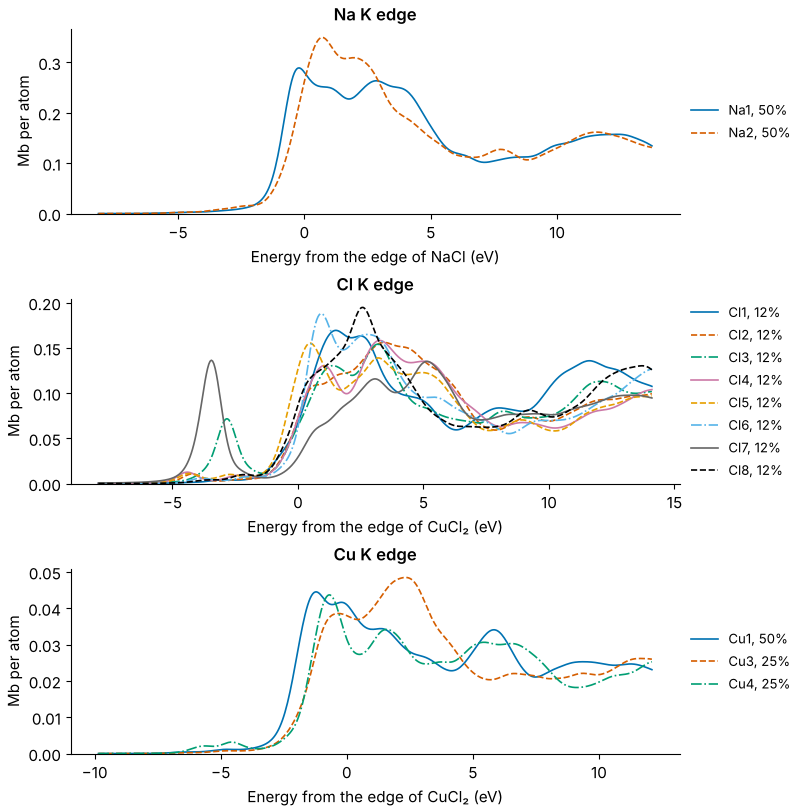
The K edges of single sites of Na2Cu4TeCl8 (S777), each with the share of the element's atoms that it stands for.

Each is the whole time from the start to the converged result. Like runs can differ several times over from one machine to another.

```
```

## Adsorption of small molecules on Na₂Cu₄TeCl₈, polymorph S777

### Set-up

The slabs are cut from polymorph S777, as DFT relaxed it. Its indices are those of the surface energies.

The adsorption energy is E = E_both − E_slab − E_molecule, which is negative where the molecule binds. It bears on how the crystal takes to air, and on its use as a sensor or a catalyst.

The face is (001), on its best cut. It is the upper side of the (001) slab, whose other side differs and isn't searched. It is in a slab of 60 atoms whose surface cell is 7.46 by 8.95 Å at 91.8°, with one molecule in it. The sites are searched in PET-MAD, an open machine-learned potential trained on r²SCAN, with the D3 dispersion correction added. In each try the molecule is turned at random, lowered at a random place until it touches, and relaxed together with 12 of the slab's atoms. Those over 4 Å under the top are held. So are the magnetic atoms and their nearest neighbours, out to 1.15 times each one's shortest distance, where PET-OMat had relaxed them, since PET-MAD has no spin. Any binding to them is therefore unsure, in either direction. Water is also started split, as OH and H. A molecule counts as split if its own bonds have changed. After each try the molecule is taken away and the face relaxed again. If that lies over 0.05 eV under the clean face, the molecule has also set off a change of the face, and E_slab is the changed face's energy. A try doesn't count if it gains over 6 eV, if it only swaps an H with the slab, or if the molecule or a piece of it ends over 4.5 Å from the slab.

### The search

PET-MAD returned −218.2527 eV for the clean slab, and the following for the molecules alone.

| Molecule | Energy (eV) | Bonds (Å) |
| --- | --- | --- |
| H₂O | −15.3019 | O–H 0.96, O–H 0.96 |
| CO₂ | −24.7570 | C–O 1.16, C–O 1.16 |
| CO | −16.0395 | O–C 1.13 |
| NH₃ | −20.7768 | N–H 1.01, N–H 1.01, N–H 1.01 |

#### H₂O

The contacts are the shortest distance from each of the molecule's elements to the slab, and name the molecule's atom first. The height is its mean above the face's outermost atom.

| Started | Ended | Energy (eV) | E_slab (eV) | Adsorption energy (eV) | Its bonds (Å) | Closest contacts (Å) | Height (Å) | Face's largest move (Å) | Counts |
| --- | --- | --- | --- | --- | --- | --- | --- | --- | --- |
| whole | whole | −234.2157 | −218.2527 | −0.661 | O–H 0.96, O–H 0.97 | O–Cu 2.14, H–Cl 2.42 | 1.56 | 0.41 | yes |
| whole | whole | −234.2121 | −218.2527 | −0.657 | O–H 0.96, O–H 0.97 | O–Cu 2.14, H–Cl 2.48 | 1.55 | 0.45 | yes |
| whole | whole | −234.2120 | −218.2527 | −0.657 | O–H 0.96, O–H 0.97 | O–Cu 2.13, H–Cl 2.59 | 1.56 | 0.40 | yes |
| whole | whole | −234.2094 | −218.2527 | −0.655 | O–H 0.96, O–H 0.97 | O–Cu 2.13, H–Cl 2.39 | 1.48 | 0.41 | yes |
| whole | whole | −234.2075 | −218.2527 | −0.653 | O–H 0.96, O–H 0.97 | O–Cu 2.12, H–Cl 2.40 | 1.51 | 0.37 | yes |
| whole | whole | −234.2062 | −218.2527 | −0.651 | O–H 0.96, O–H 0.97 | O–Cu 2.11, H–Cu 2.52 | 1.35 | 0.46 | yes |
| split | whole | −234.1818 | −218.2527 | −0.627 | O–H 0.96, O–H 0.97 | O–Cu 2.14, H–Cl 2.37 | 1.48 | 0.51 | yes |
| split | whole | −234.1817 | −218.2527 | −0.627 | O–H 0.96, O–H 0.97 | O–Cu 2.14, H–Cl 2.39 | 1.47 | 0.47 | yes |
| whole | whole | −233.7834 | −218.2527 | −0.229 | O–H 0.96, O–H 0.96 | H–Cl 2.86, O–Cl 3.76 | 2.82 | 0.31 | yes |
| whole | whole | −233.7755 | −218.2527 | −0.221 | O–H 0.96, O–H 0.96 | H–Cl 3.08, O–Cl 3.67 | 2.87 | 0.28 | yes |
| whole | whole | −233.7595 | −218.2527 | −0.205 | O–H 0.96, O–H 0.96 | H–Cl 2.57, O–Cl 3.31 | 2.35 | 0.30 | yes |
| whole | whole | −233.7443 | −218.2527 | −0.190 | O–H 0.96, O–H 0.96 | H–Cl 2.72, O–Cl 3.24 | 2.28 | 0.29 | yes |
| whole | whole | −233.7414 | −218.2527 | −0.187 | O–H 0.96, O–H 0.96 | H–Cl 2.60, O–Cl 3.47 | 2.46 | 0.33 | yes |
| whole | whole | −233.7289 | −218.2527 | −0.174 | O–H 0.96, O–H 0.96 | H–Cl 2.66, O–Cl 3.57 | 3.18 | 0.29 | yes |
| whole | whole | −233.7285 | −218.2527 | −0.174 | O–H 0.96, O–H 0.96 | H–Cl 2.75, O–Cl 3.59 | 2.84 | 0.26 | yes |
| whole | whole | −233.7190 | −218.2527 | −0.164 | O–H 0.96, O–H 0.96 | H–Cl 2.70, O–Cl 3.61 | 2.72 | 0.09 | yes |
| split | split | −233.2790 | −218.2527 | 0.276 | O–H 0.97 | H–Cl 1.30, O–Te 2.02 | −1.43 | 3.30 | yes |
| split | split | −232.7036 | −218.2527 | 0.851 | O–H 0.98 | H–Te 1.70, O–Te 2.00 | 0.04 | 1.33 | yes |
| split | split | −232.5847 | −218.2527 | 0.970 | O–H 0.96 | H–Cl 1.47, O–Cu 1.94 | 0.47 | 0.60 | yes |
| split | split | −232.4601 | −218.2527 | 1.095 | O–H 0.97 | H–Cu 1.72, O–Te 1.99 | −0.47 | 1.17 | yes |
| split | split | −232.4018 | −218.2527 | 1.153 | O–H 0.96 | H–Te 1.69, O–Cu 1.86 | 0.29 | 1.85 | yes |
| split | split | −232.2208 | −218.2527 | 1.334 | O–H 0.97 | H–Te 1.72, O–Cu 1.94 | −0.69 | 0.88 | yes |
| split | split | −232.0065 | −218.2527 | 1.548 | O–H 0.99 | H–Cl 1.38, O–Cu 1.90 | −1.28 | 2.97 | yes, though still falling |
| split | split | −231.8618 | −218.2527 | 1.693 | O–H 0.96 | H–Cu 1.73, O–Cu 1.75 | 0.43 | 1.52 | yes |
| split | split | −231.0555 | −218.2527 | 2.499 | O–H 0.98 | O–Cl 1.72, H–Te 1.75 | 0.26 | 1.29 | yes |
| split | split | −231.0166 | −218.2527 | 2.538 | O–H 0.97 | H–Te 1.67, O–Cl 1.70 | −0.55 | 1.91 | yes |
| split | split | −230.9900 | −218.2527 | 2.565 | O–H 0.97 | H–Te 1.66, O–Cl 1.73 | 0.58 | 1.32 | yes |
| split | split | −230.7698 | −218.2527 | 2.785 | O–H 0.97 | H–Cl 1.36, O–Cl 1.84 | 0.73 | 0.79 | yes |

#### CO₂

| Started | Ended | Energy (eV) | E_slab (eV) | Adsorption energy (eV) | Its bonds (Å) | Closest contacts (Å) | Height (Å) | Face's largest move (Å) | Counts |
| --- | --- | --- | --- | --- | --- | --- | --- | --- | --- |
| whole | whole | −243.4233 | −218.2527 | −0.414 | C–O 1.15, C–O 1.16 | O–Cu 2.49, C–Cu 3.17 | 2.20 | 0.38 | yes |
| whole | whole | −243.4143 | −218.2527 | −0.405 | C–O 1.16, C–O 1.16 | O–Cu 2.50, C–Cu 3.20 | 2.17 | 0.44 | yes |
| whole | whole | −243.4126 | −218.2527 | −0.403 | C–O 1.16, C–O 1.16 | O–Cu 2.52, C–Cu 3.21 | 2.34 | 0.40 | yes |
| whole | whole | −243.4093 | −218.2527 | −0.400 | C–O 1.16, C–O 1.16 | O–Cu 2.52, C–Cu 3.23 | 2.16 | 0.32 | yes |
| whole | whole | −243.3627 | −218.2527 | −0.353 | C–O 1.16, C–O 1.16 | O–Cu 2.69, C–Cl 3.33 | 2.32 | 0.37 | yes |
| whole | whole | −243.3625 | −218.2527 | −0.353 | C–O 1.16, C–O 1.16 | O–Cl 3.61, C–Cl 3.66 | 3.49 | 0.28 | yes |
| whole | whole | −243.3591 | −218.2527 | −0.349 | C–O 1.16, C–O 1.16 | O–Cu 3.13, C–Cl 3.45 | 2.53 | 0.31 | yes |
| whole | whole | −243.3375 | −218.2527 | −0.328 | C–O 1.16, C–O 1.16 | O–Cl 3.27, C–Cl 3.39 | 2.95 | 0.31 | yes |
| whole | whole | −243.3221 | −218.2527 | −0.312 | C–O 1.16, C–O 1.16 | C–Cl 3.36, O–Cl 3.53 | 2.75 | 0.33 | yes |
| whole | whole | −243.3219 | −218.2527 | −0.312 | C–O 1.16, C–O 1.16 | O–Cl 3.34, C–Cl 3.48 | 3.36 | 0.32 | yes |
| whole | whole | −243.3191 | −218.2527 | −0.309 | C–O 1.16, C–O 1.16 | O–Cl 3.52, C–Cl 3.58 | 3.04 | 0.33 | yes |
| whole | whole | −243.3148 | −218.2527 | −0.305 | C–O 1.16, C–O 1.16 | O–Cl 3.31, C–Cl 3.42 | 2.94 | 0.13 | yes |
| whole | whole | −243.3118 | −218.2527 | −0.302 | C–O 1.16, C–O 1.16 | O–Cl 3.65, C–Cl 3.75 | 3.35 | 0.25 | yes |
| whole | whole | −243.3063 | −218.2527 | −0.297 | C–O 1.16, C–O 1.16 | C–Cl 3.38, O–Cl 3.54 | 3.15 | 0.12 | yes |

#### CO

| Started | Ended | Energy (eV) | E_slab (eV) | Adsorption energy (eV) | Its bonds (Å) | Closest contacts (Å) | Height (Å) | Face's largest move (Å) | Counts |
| --- | --- | --- | --- | --- | --- | --- | --- | --- | --- |
| whole | whole | −235.1573 | −218.2527 | −0.865 | O–C 1.13 | C–Cu 1.87, O–Cu 3.00 | 1.97 | 0.65 | yes |
| whole | whole | −235.1567 | −218.2527 | −0.865 | O–C 1.13 | C–Cu 1.87, O–Cu 3.00 | 1.99 | 0.67 | yes |
| whole | whole | −235.1556 | −218.2527 | −0.863 | O–C 1.13 | C–Cu 1.87, O–Cu 3.00 | 1.96 | 0.65 | yes |
| whole | whole | −235.1552 | −218.2527 | −0.863 | O–C 1.13 | C–Cu 1.87, O–Cu 3.00 | 1.96 | 0.67 | yes |
| whole | whole | −234.4801 | −218.2527 | −0.188 | O–C 1.13 | C–Cl 3.51, O–Cl 3.58 | 3.04 | 0.30 | yes |
| whole | whole | −234.4731 | −218.2527 | −0.181 | O–C 1.13 | O–Cl 3.51, C–Cl 3.59 | 2.91 | 0.29 | yes |
| whole | whole | −234.4725 | −218.2527 | −0.180 | O–C 1.13 | O–Cu 3.12, C–Cu 3.63 | 2.21 | 0.07 | yes |
| whole | whole | −234.4723 | −218.2527 | −0.180 | O–C 1.12 | O–Cu 3.41, C–Cl 3.64 | 2.41 | 0.29 | yes |
| whole | whole | −234.4667 | −218.2527 | −0.174 | O–C 1.13 | O–Cl 3.44, C–Cl 3.57 | 2.73 | 0.24 | yes |
| whole | whole | −234.4634 | −218.2527 | −0.171 | O–C 1.13 | C–Cl 3.38, O–Cl 3.50 | 2.77 | 0.32 | yes |
| whole | whole | −234.4621 | −218.2527 | −0.170 | O–C 1.13 | C–Cl 3.46, O–Cl 3.48 | 2.66 | 0.25 | yes |
| whole | whole | −234.4336 | −218.2527 | −0.141 | O–C 1.12 | O–Cl 3.54, C–Cl 3.59 | 3.29 | 0.09 | yes |
| whole | whole | −234.4279 | −218.2527 | −0.136 | O–C 1.13 | C–Cl 3.62, O–Cl 3.64 | 3.05 | 0.12 | yes |
| whole | whole | −234.4052 | −218.2527 | −0.113 | O–C 1.12 | O–Cl 3.53, C–Cl 3.59 | 3.38 | 0.28 | yes |

#### NH₃

| Started | Ended | Energy (eV) | E_slab (eV) | Adsorption energy (eV) | Its bonds (Å) | Closest contacts (Å) | Height (Å) | Face's largest move (Å) | Counts |
| --- | --- | --- | --- | --- | --- | --- | --- | --- | --- |
| whole | whole | −240.0874 | −218.2527 | −1.058 | N–H 1.01, N–H 1.01, N–H 1.01 | N–Cu 2.06, H–Cu 2.59 | 1.72 | 0.47 | yes |
| whole | whole | −240.0872 | −218.2527 | −1.058 | N–H 1.01, N–H 1.01, N–H 1.01 | N–Cu 2.06, H–Cu 2.59 | 1.71 | 0.49 | yes |
| whole | whole | −240.0865 | −218.2527 | −1.057 | N–H 1.01, N–H 1.01, N–H 1.01 | N–Cu 2.06, H–Cu 2.58 | 1.67 | 0.45 | yes |
| whole | whole | −240.0863 | −218.2527 | −1.057 | N–H 1.01, N–H 1.01, N–H 1.01 | N–Cu 2.06, H–Cu 2.58 | 1.71 | 0.48 | yes |
| whole | whole | −240.0798 | −218.2527 | −1.050 | N–H 1.01, N–H 1.01, N–H 1.02 | N–Cu 2.05, H–Cu 2.53 | 1.62 | 0.53 | yes |
| whole | whole | −240.0791 | −218.2527 | −1.050 | N–H 1.01, N–H 1.01, N–H 1.02 | N–Cu 2.04, H–Cu 2.52 | 1.62 | 0.53 | yes |
| whole | whole | −240.0397 | −218.2527 | −1.010 | N–H 1.01, N–H 1.01, N–H 1.01 | N–Cu 2.05, H–Cu 2.54 | 1.62 | 0.59 | yes |
| whole | whole | −239.2402 | −218.2527 | −0.211 | N–H 1.01, N–H 1.01, N–H 1.01 | H–Cl 3.05, N–Cl 3.74 | 2.80 | 0.37 | yes |
| whole | whole | −239.2312 | −218.2527 | −0.202 | N–H 1.01, N–H 1.01, N–H 1.01 | H–Cl 3.18, N–Cl 3.86 | 3.17 | 0.27 | yes |
| whole | whole | −239.2303 | −218.2527 | −0.201 | N–H 1.01, N–H 1.01, N–H 1.01 | H–Cl 3.12, N–Cl 3.80 | 3.05 | 0.30 | yes |
| whole | whole | −239.2208 | −218.2527 | −0.191 | N–H 1.01, N–H 1.01, N–H 1.01 | H–Cl 3.35, N–Cl 3.83 | 3.44 | 0.13 | yes |
| whole | whole | −239.2130 | −218.2527 | −0.183 | N–H 1.01, N–H 1.01, N–H 1.01 | H–Cl 2.92, N–Cl 3.86 | 3.40 | 0.11 | yes |
| whole | whole | −239.2067 | −218.2527 | −0.177 | N–H 1.01, N–H 1.01, N–H 1.01 | H–Cl 3.08, N–Cl 3.44 | 3.25 | 0.30 | yes |
| whole | whole | −239.1910 | −218.2527 | −0.162 | N–H 1.01, N–H 1.01, N–H 1.01 | H–Cl 2.89, N–Cl 3.73 | 3.07 | 0.08 | yes |

For the most strongly bound try, NH₃, E = −240.0874 − (−218.2527) − (−20.7768) = −1.058 eV.

### The check in DFT

These lowest tries are run as they are in r²SCAN+rVV10+U, with a dipole correction, a 600 eV cutoff and a 6×5×1 mesh. Forces remain, since DFT relaxes nothing here and the held atoms never moved. All the spins start parallel. No other order or filling of the orbitals was tried in the slabs. U is 4.2 eV on Cu, as calculated for this crystal. The crystal's cell and atoms were relaxed without U, and are kept. For the clean slab VASP printed:

```
       N       E                     dE             d eps       ncg     rms          rms(c)
DAV:   1    -0.510339569679E+03   -0.51034E+03   -0.24223E+01 41070   0.547E+01    0.100E+01
DAV:   2    -0.509278993375E+03    0.10606E+01   -0.18950E+01 38940   0.101E+02    0.128E+01
DAV:   3    -0.508319201368E+03    0.95979E+00   -0.66953E+00 38310   0.492E+01    0.545E+00
DAV:   4    -0.508344365857E+03   -0.25164E-01   -0.84983E-01 43470   0.129E+01    0.477E+00
DAV:   5    -0.508319224977E+03    0.25141E-01   -0.17344E-01 43995   0.795E+00    0.385E+00
DAV:   6    -0.508312467971E+03    0.67570E-02   -0.40805E-01 42000   0.214E+01    0.261E+00
DAV:   7    -0.508311605543E+03    0.86243E-03   -0.48149E-01 44835   0.137E+01    0.227E+00
DAV:   8    -0.508313653424E+03   -0.20479E-02   -0.10058E-01 42540   0.444E+00    0.166E+00
DAV:   9    -0.508306535608E+03    0.71178E-02   -0.38369E-02 43110   0.434E+00    0.782E-01
DAV:  10    -0.508303776707E+03    0.27589E-02   -0.15535E-02 42525   0.193E+00    0.600E-01
DAV:  11    -0.508303920411E+03   -0.14370E-03   -0.21355E-02 42420   0.315E+00    0.247E-01
DAV:  12    -0.508304398774E+03   -0.47836E-03   -0.83431E-03 43785   0.119E+00    0.174E-01
DAV:  13    -0.508304391941E+03    0.68327E-05   -0.10191E-03 31890   0.427E-01    0.159E-01
DAV:  14    -0.508304828789E+03   -0.43685E-03   -0.12238E-03 34755   0.119E+00    0.997E-02
DAV:  15    -0.508304830965E+03   -0.21752E-05   -0.72087E-04 28275   0.387E-01    0.719E-02
DAV:  16    -0.508305094156E+03   -0.26319E-03   -0.86441E-04 30405   0.357E-01    0.523E-02
DAV:  17    -0.508305291533E+03   -0.19738E-03   -0.10301E-04 19785   0.225E-01    0.352E-02
DAV:  18    -0.508305501809E+03   -0.21028E-03   -0.42799E-05 17100   0.172E-01    0.324E-02
DAV:  19    -0.508305785748E+03   -0.28394E-03   -0.10554E-04 19545   0.198E-01    0.161E-02
DAV:  20    -0.508305956636E+03   -0.17089E-03   -0.25100E-04 22395   0.106E-01    0.205E-02
DAV:  21    -0.508306028365E+03   -0.71729E-04   -0.63004E-05 18150   0.932E-02    0.163E-02
DAV:  22    -0.508306222717E+03   -0.19435E-03   -0.38646E-05 17145   0.947E-02    0.168E-02
DAV:  23    -0.508306487345E+03   -0.26463E-03   -0.48182E-05 17520   0.110E-01    0.106E-02
DAV:  24    -0.508306579564E+03   -0.92219E-04   -0.12899E-04 20370   0.800E-02    0.112E-02
DAV:  25    -0.508306626705E+03   -0.47141E-04   -0.44460E-05 17565   0.744E-02
   1 F= -.50830663E+03 E0= -.50828018E+03  d E =-.529023E-01  mag=     5.2298

  FREE ENERGIE OF THE ION-ELECTRON SYSTEM (eV)
  ---------------------------------------------------
  free  energy   TOTEN  =      -508.30662671 eV

  energy  without entropy=     -508.25372443  energy(sigma->0) =     -508.28017557

 dipolmoment           0.000000      0.000000      0.007719 electrons x Angstroem
```

With NH₃:

```
       N       E                     dE             d eps       ncg     rms          rms(c)
DAV:   1    -0.544391528112E+03   -0.54439E+03   -0.97152E+01 45330   0.118E+02    0.253E+01
DAV:   2    -0.549646648706E+03   -0.52551E+01   -0.11248E+02 39000   0.234E+02    0.276E+01
DAV:   3    -0.535962685614E+03    0.13684E+02   -0.13175E+02 39405   0.104E+02    0.196E+01
DAV:   4    -0.533357580147E+03    0.26051E+01   -0.83170E+00 41460   0.480E+01    0.160E+01
DAV:   5    -0.532157950615E+03    0.11996E+01   -0.19913E+00 45735   0.242E+01    0.142E+01
DAV:   6    -0.530517786013E+03    0.16402E+01   -0.29650E+00 41790   0.359E+01    0.995E+00
DAV:   7    -0.530737773842E+03   -0.21999E+00   -0.10279E+00 42180   0.186E+01    0.981E+00
DAV:   8    -0.530076012716E+03    0.66176E+00   -0.11069E+00 45750   0.354E+01    0.805E+00
DAV:   9    -0.529418621986E+03    0.65739E+00   -0.28687E+00 47265   0.429E+01    0.407E+00
DAV:  10    -0.529549008678E+03   -0.13039E+00   -0.81287E-01 43560   0.901E+00    0.360E+00
DAV:  11    -0.529531906530E+03    0.17102E-01   -0.30253E-01 43545   0.710E+00    0.297E+00
DAV:  12    -0.529517119925E+03    0.14787E-01   -0.30309E-01 45390   0.140E+01    0.255E+00
DAV:  13    -0.529534186631E+03   -0.17067E-01   -0.28079E-01 46710   0.831E+00    0.273E+00
DAV:  14    -0.529534569735E+03   -0.38310E-03   -0.11671E-01 41670   0.858E+00    0.184E+00
DAV:  15    -0.529527731843E+03    0.68379E-02   -0.66617E-02 46320   0.534E+00    0.133E+00
DAV:  16    -0.529519995939E+03    0.77359E-02   -0.41689E-02 45765   0.320E+00    0.802E-01
DAV:  17    -0.529520694398E+03   -0.69846E-03   -0.27456E-02 44925   0.320E+00    0.883E-01
DAV:  18    -0.529522287604E+03   -0.15932E-02   -0.19626E-02 39660   0.354E+00    0.748E-01
DAV:  19    -0.529521446588E+03    0.84102E-03   -0.24618E-02 45360   0.387E+00    0.348E-01
DAV:  20    -0.529523200731E+03   -0.17541E-02   -0.11993E-02 45015   0.121E+00    0.319E-01
DAV:  21    -0.529523905088E+03   -0.70436E-03   -0.22979E-03 41730   0.978E-01    0.267E-01
DAV:  22    -0.529524669680E+03   -0.76459E-03   -0.26723E-03 40485   0.945E-01    0.112E-01
DAV:  23    -0.529524902359E+03   -0.23268E-03   -0.91257E-04 34770   0.407E-01    0.815E-02
DAV:  24    -0.529525129139E+03   -0.22678E-03   -0.19773E-04 20430   0.226E-01    0.857E-02
DAV:  25    -0.529525605985E+03   -0.47685E-03   -0.85940E-04 22140   0.445E-01    0.687E-02
DAV:  26    -0.529526041122E+03   -0.43514E-03   -0.99657E-04 25815   0.385E-01    0.601E-02
DAV:  27    -0.529526065926E+03   -0.24803E-04   -0.62622E-04 28920   0.963E-02
   1 F= -.52952607E+03 E0= -.52950052E+03  d E =-.510918E-01  mag=     5.2520

  FREE ENERGIE OF THE ION-ELECTRON SYSTEM (eV)
  ---------------------------------------------------
  free  energy   TOTEN  =      -529.52606593 eV

  energy  without entropy=     -529.47497410  energy(sigma->0) =     -529.50052001

 dipolmoment           0.000000      0.000000     -0.472892 electrons x Angstroem

 POSITION                                       TOTAL-FORCE (eV/Angst)
 -----------------------------------------------------------------------------------
      1.00196      2.52966     27.63051        -0.041299      0.059380      0.111726
      1.53445      1.06932     27.09014        -0.004663     -0.085467      0.045912
      2.61122      2.23577     27.50265         0.087865      0.033303      0.109002
      1.71024      2.06705     27.07670        -0.032366     -0.045691     -0.035618
      1.65880      0.60798     11.25049         0.026737     -0.028802      0.036557
      1.56681      6.85114     14.18243        -0.037777      0.016566      0.049642
      3.41985      8.47408     21.01113        -0.004709      0.030319      0.079945
      3.46643      6.24922     24.00888        -0.017797     -0.045007      0.065764
      5.39018      0.60798     11.25049         0.026727     -0.028800      0.036655
      5.29819      6.85114     14.18243        -0.037347      0.016696      0.049761
      7.15123      8.47408     21.01113         0.007062      0.022711      0.040372
      7.18849      6.20974     23.99548         0.022183     -0.032907      0.042973
      1.38425      2.56533      7.34646         0.024501      0.158876     -0.225273
      2.24256      8.63158      8.82793        -0.069786      0.255667     -0.048229
      0.92765      5.67982      9.48517        -0.002969     -0.015466     -0.020226
      3.55056      2.40281     10.58024         0.043902     -0.176277     -0.087598
      1.81441      4.63616     12.60764        -0.028861     -0.121512      0.109580
      3.28929      7.82921     12.29274         0.022481      0.028129      0.003865
      1.77270      0.32605     15.64939        -0.021728     -0.284343     -0.080504
      3.47775      5.60590     15.79770         0.010272      0.137656     -0.207243
      3.42914      2.56643     17.59762        -0.070228     -0.166309      0.079425
     -0.00629      8.16898     18.32657        -0.003939      0.344543     -0.033622
      1.75749      5.26796     19.23812        -0.020090      0.025090     -0.061625
      1.80089      1.46675     20.23883         0.020840     -0.183467     -0.180930
     -0.11109      3.96306     22.16653        -0.096552     -0.180946      0.081332
      1.56719      7.44220     22.52662         0.004309     -0.028946     -0.071743
      3.38155      8.71775     25.55222         0.002788      0.257573     -0.133743
      1.62443      4.98640     25.48875         0.008085      0.093633      0.009676
      5.11562      2.56533      7.34646         0.024645      0.158871     -0.223857
      5.97393      8.63158      8.82793        -0.069662      0.255588     -0.048131
      4.65903      5.67982      9.48517        -0.002683     -0.015372     -0.020369
      7.28194      2.40281     10.58024         0.043884     -0.176140     -0.087523
      5.54579      4.63616     12.60764        -0.028744     -0.121322      0.109525
      7.02067      7.82921     12.29274         0.022441      0.028109      0.003614
      5.50408      0.32605     15.64939        -0.021931     -0.284071     -0.082138
      7.20913      5.60590     15.79770         0.010199      0.137931     -0.208919
      7.16051      2.56643     17.59762        -0.070763     -0.166002      0.078812
      3.72509      8.16898     18.32657        -0.004184      0.342821     -0.034517
      5.48886      5.26796     19.23812        -0.024229      0.011769     -0.083127
      5.53227      1.46675     20.23883         0.021876     -0.199287     -0.167199
      3.62028      3.96306     22.16653        -0.062992     -0.104183      0.095694
      5.30757      7.34192     22.45317        -0.018839     -0.004247     -0.034073
      6.99867      8.63969     25.55196         0.008597      0.285245     -0.195300
      5.34798      4.92967     25.60444         0.000423      0.169132      0.036985
      3.27191      1.76345      8.29915        -0.021529     -0.249959      0.193176
      2.79664      6.87311     10.16561         0.006722     -0.060408     -0.002070
      3.54358      4.61970     11.12643        -0.025150      0.074097      0.032773
      3.55662      3.33453     15.44270         0.030613      0.065757      0.007418
      1.74851      0.98107     17.95348         0.048864      0.042933      0.221846
     -0.10774      5.85687     18.07186         0.030574     -0.171905      0.098661
      1.76121      3.66524     20.84732         0.042683      0.134704      0.072551
      1.68200      2.79653     25.14926        -0.008020     -0.055085     -0.037127
      7.00329      1.76345      8.29915        -0.021223     -0.249846      0.193692
      6.52802      6.87311     10.16561         0.006850     -0.060891     -0.001618
      7.27496      4.61970     11.12643        -0.026309      0.074044      0.034143
      7.28799      3.33453     15.44270         0.030357      0.065534      0.007505
      5.47989      0.98107     17.95348         0.050271      0.039350      0.216713
      3.62364      5.85687     18.07186         0.039871     -0.169335      0.095368
      5.49259      3.66524     20.84732         0.062798      0.156099      0.070393
      5.54811      2.99410     24.70562        -0.013124     -0.122131      0.057624
      1.68580      2.32285     14.10592         0.046013      0.212402     -0.041821
      3.57189      1.61494     23.94314        -0.050712     -0.177059     -0.065613
      5.41718      2.32285     14.10592         0.046134      0.211695     -0.041610
      7.36790      1.51135     23.91590         0.078634     -0.135040     -0.017313
 -----------------------------------------------------------------------------------
    total drift:                               -0.078695     -0.023988      0.036871
```

For NH₃ alone:

```
  FREE ENERGIE OF THE ION-ELECTRON SYSTEM (eV)
  ---------------------------------------------------
  free  energy   TOTEN  =       -20.19720939 eV

  energy  without entropy=      -20.19720939  energy(sigma->0) =      -20.19720939
```

So E = −529.5005 − (−508.2802) − (−20.1972) = −1.023 eV, against PET-MAD's −1.058. The largest force on the molecule's atoms is 0.14 eV/Å.

With H₂O:

```
       N       E                     dE             d eps       ncg     rms          rms(c)
DAV:   1    -0.526976727335E+03   -0.52698E+03   -0.33768E+01 43290   0.591E+01    0.140E+01
DAV:   2    -0.527923364008E+03   -0.94664E+00   -0.52497E+01 37140   0.134E+02    0.196E+01
DAV:   3    -0.523851493230E+03    0.40719E+01   -0.34463E+01 39015   0.713E+01    0.788E+00
DAV:   4    -0.523892767027E+03   -0.41274E-01   -0.17401E+00 44490   0.238E+01    0.610E+00
DAV:   5    -0.523945244285E+03   -0.52477E-01   -0.36467E-01 45900   0.101E+01    0.538E+00
DAV:   6    -0.524048044833E+03   -0.10280E+00   -0.24239E-01 45570   0.159E+01    0.434E+00
DAV:   7    -0.524015238946E+03    0.32806E-01   -0.10258E+00 43965   0.372E+01    0.212E+00
DAV:   8    -0.524049874486E+03   -0.34636E-01   -0.10098E+00 45600   0.128E+01    0.310E+00
DAV:   9    -0.524049843259E+03    0.31227E-04   -0.11750E-01 44595   0.484E+00    0.248E+00
DAV:  10    -0.524047312802E+03    0.25305E-02   -0.49033E-02 42495   0.470E+00    0.200E+00
DAV:  11    -0.524052728706E+03   -0.54159E-02   -0.18454E-01 42600   0.111E+01    0.129E+00
DAV:  12    -0.524055760822E+03   -0.30321E-02   -0.71260E-02 46440   0.411E+00    0.889E-01
DAV:  13    -0.524050547528E+03    0.52133E-02   -0.18768E-02 44865   0.416E+00    0.408E-01
DAV:  14    -0.524051800580E+03   -0.12531E-02   -0.16421E-02 42705   0.139E+00    0.349E-01
DAV:  15    -0.524051579831E+03    0.22075E-03   -0.49873E-03 39405   0.228E+00    0.196E-01
DAV:  16    -0.524052111799E+03   -0.53197E-03   -0.50112E-03 43455   0.103E+00    0.203E-01
DAV:  17    -0.524052059515E+03    0.52284E-04   -0.14249E-03 34905   0.644E-01    0.124E-01
DAV:  18    -0.524051854142E+03    0.20537E-03   -0.61184E-04 33870   0.413E-01    0.916E-02
DAV:  19    -0.524051938606E+03   -0.84465E-04   -0.53812E-04 18495   0.294E-01    0.709E-02
DAV:  20    -0.524052032920E+03   -0.94314E-04   -0.90688E-04 24075   0.340E-01    0.713E-02
DAV:  21    -0.524052110915E+03   -0.77995E-04   -0.25754E-04 20370   0.162E-01    0.689E-02
DAV:  22    -0.524052039077E+03    0.71839E-04   -0.24984E-04 18855   0.188E-01    0.758E-02
DAV:  23    -0.524051880265E+03    0.15881E-03   -0.48380E-04 18765   0.168E-01    0.760E-02
DAV:  24    -0.524051654342E+03    0.22592E-03   -0.16348E-03 23175   0.312E-01    0.774E-02
DAV:  25    -0.524051589640E+03    0.64701E-04   -0.61164E-04 20700   0.339E-01    0.512E-02
DAV:  26    -0.524051483689E+03    0.10595E-03   -0.13092E-03 24150   0.348E-01    0.299E-02
DAV:  27    -0.524051552507E+03   -0.68818E-04   -0.48488E-04 22545   0.201E-01    0.262E-02
DAV:  28    -0.524051623677E+03   -0.71170E-04   -0.24958E-04 22500   0.165E-01    0.236E-02
DAV:  29    -0.524051724944E+03   -0.10127E-03   -0.11163E-04 18210   0.123E-01    0.174E-02
DAV:  30    -0.524051833264E+03   -0.10832E-03   -0.19759E-04 18180   0.159E-01    0.241E-02
DAV:  31    -0.524051928981E+03   -0.95717E-04   -0.95104E-05 19305   0.118E-01    0.152E-02
DAV:  32    -0.524052004908E+03   -0.75928E-04   -0.14956E-04 19920   0.954E-02    0.112E-02
DAV:  33    -0.524052036791E+03   -0.31883E-04   -0.58956E-05 18300   0.736E-02
   1 F= -.52405204E+03 E0= -.52402618E+03  d E =-.517199E-01  mag=     5.2031

  FREE ENERGIE OF THE ION-ELECTRON SYSTEM (eV)
  ---------------------------------------------------
  free  energy   TOTEN  =      -524.05203679 eV

  energy  without entropy=     -524.00031688  energy(sigma->0) =     -524.02617684

 dipolmoment           0.000000      0.000000     -0.234959 electrons x Angstroem

 POSITION                                       TOTAL-FORCE (eV/Angst)
 -----------------------------------------------------------------------------------
      2.38344      2.70712     27.48874         0.049423      0.076938      0.070775
      2.20721      1.25971     26.98446         0.024434     -0.015314      0.042504
      1.76620      2.12025     27.04193        -0.079534     -0.094469      0.034714
      1.65880      0.60798     11.25049         0.026489     -0.029672      0.035882
      1.56681      6.85114     14.18243        -0.038025      0.017026      0.045310
      3.41985      8.47408     21.01113         0.017928      0.038531      0.106968
      3.49714      6.30659     24.07738        -0.010311     -0.040407      0.034892
      5.39018      0.60798     11.25049         0.026449     -0.029709      0.035946
      5.29819      6.85114     14.18243        -0.037151      0.017129      0.045403
      7.15123      8.47408     21.01113         0.037825     -0.017732      0.024654
      7.22042      6.18895     24.00218        -0.004254     -0.042509      0.036561
      1.38425      2.56533      7.34646         0.024098      0.160490     -0.212881
      2.24256      8.63158      8.82793        -0.068074      0.259176     -0.047593
      0.92765      5.67982      9.48517        -0.002834     -0.011399     -0.022103
      3.55056      2.40281     10.58024         0.042510     -0.179670     -0.090962
      1.81441      4.63616     12.60764        -0.030101     -0.118785      0.110214
      3.28929      7.82921     12.29274         0.022460      0.028641      0.002562
      1.77270      0.32605     15.64939        -0.021864     -0.287632     -0.080248
      3.47775      5.60590     15.79770         0.006699      0.140326     -0.209398
      3.42914      2.56643     17.59762        -0.070545     -0.167170      0.076453
     -0.00629      8.16898     18.32657        -0.006478      0.350135     -0.035876
      1.75749      5.26796     19.23812        -0.001411      0.024524     -0.074269
      1.80089      1.46675     20.23883         0.023222     -0.192933     -0.178644
     -0.11109      3.96306     22.16653        -0.071977     -0.213157      0.091909
      1.58700      7.42519     22.53343        -0.003168     -0.003785     -0.066781
      3.38055      8.83749     25.61265         0.013219      0.221016     -0.126920
      1.66863      5.00870     25.55916         0.004826      0.080417     -0.015335
      5.11562      2.56533      7.34646         0.024140      0.160474     -0.211966
      5.97393      8.63158      8.82793        -0.068045      0.259120     -0.047600
      4.65903      5.67982      9.48517        -0.002827     -0.011379     -0.022043
      7.28194      2.40281     10.58024         0.042523     -0.179670     -0.090827
      5.54579      4.63616     12.60764        -0.030269     -0.118666      0.110120
      7.02067      7.82921     12.29274         0.022476      0.028727      0.002384
      5.50408      0.32605     15.64939        -0.022069     -0.287352     -0.081862
      7.20913      5.60590     15.79770         0.006606      0.140993     -0.210987
      7.16051      2.56643     17.59762        -0.070993     -0.166204      0.074791
      3.72509      8.16898     18.32657        -0.006552      0.350210     -0.038137
      5.48886      5.26796     19.23812        -0.025624      0.014375     -0.094417
      5.53227      1.46675     20.23883         0.023888     -0.203970     -0.164330
      3.62028      3.96306     22.16653        -0.036426     -0.037007      0.147753
      5.31705      7.33916     22.46361        -0.008610      0.011956     -0.019626
      7.06434      8.57760     25.58024         0.009111      0.330872     -0.230156
      5.37316      4.91444     25.59172        -0.004882      0.167037      0.021631
      3.27191      1.76345      8.29915        -0.024425     -0.256877      0.209664
      2.79664      6.87311     10.16561         0.007523     -0.064281     -0.004143
      3.54358      4.61970     11.12643        -0.023675      0.077439      0.027804
      3.55662      3.33453     15.44270         0.030641      0.067437      0.003937
      1.74851      0.98107     17.95348         0.047999      0.043320      0.216480
     -0.10774      5.85687     18.07186         0.024087     -0.183705      0.098898
      1.76121      3.66524     20.84732        -0.004350      0.132900      0.079770
      1.54792      2.87778     25.05389         0.006953     -0.115365     -0.005124
      7.00329      1.76345      8.29915        -0.024167     -0.256871      0.208567
      6.52802      6.87311     10.16561         0.007495     -0.064627     -0.004396
      7.27496      4.61970     11.12643        -0.023745      0.077690      0.028129
      7.28799      3.33453     15.44270         0.030459      0.067359      0.004326
      5.47989      0.98107     17.95348         0.051327      0.040273      0.210340
      3.62364      5.85687     18.07186         0.030884     -0.179247      0.092945
      5.49259      3.66524     20.84732         0.054365      0.154060      0.077900
      5.75345      2.99573     24.72137        -0.041132     -0.136325      0.089848
      1.68580      2.32285     14.10592         0.045901      0.217122     -0.047456
      3.61449      1.74727     23.98293         0.020971     -0.165612     -0.131644
      5.41718      2.32285     14.10592         0.046068      0.216641     -0.047258
      7.40828      1.37706     23.90643         0.010517     -0.100854      0.112944
 -----------------------------------------------------------------------------------
    total drift:                               -0.067738     -0.055240      0.138673
```

For H₂O alone:

```
  FREE ENERGIE OF THE ION-ELECTRON SYSTEM (eV)
  ---------------------------------------------------
  free  energy   TOTEN  =       -15.06444121 eV

  energy  without entropy=      -15.06444121  energy(sigma->0) =      -15.06444121
```

So E = −524.0262 − (−508.2802) − (−15.0644) = −0.682 eV, against PET-MAD's −0.661. The largest force on the molecule's atoms is 0.13 eV/Å.

With CO₂:

```
       N       E                     dE             d eps       ncg     rms          rms(c)
DAV:   1    -0.534686828864E+03   -0.53469E+03   -0.20856E+01 41835   0.411E+01    0.867E+00
DAV:   2    -0.534264126284E+03    0.42270E+00   -0.16086E+01 39750   0.768E+01    0.105E+01
DAV:   3    -0.533729714821E+03    0.53441E+00   -0.87122E+00 39105   0.405E+01    0.457E+00
DAV:   4    -0.533743284431E+03   -0.13570E-01   -0.55534E-01 44760   0.109E+01    0.405E+00
DAV:   5    -0.533743475410E+03   -0.19098E-03   -0.19017E-01 46215   0.849E+00    0.319E+00
DAV:   6    -0.533758860051E+03   -0.15385E-01   -0.34540E-01 44835   0.159E+01    0.154E+00
DAV:   7    -0.533757950283E+03    0.90977E-03   -0.24259E-01 46665   0.847E+00    0.105E+00
DAV:   8    -0.533757913043E+03    0.37240E-04   -0.41648E-02 41580   0.310E+00    0.761E-01
DAV:   9    -0.533754985888E+03    0.29272E-02   -0.22072E-02 40710   0.277E+00    0.486E-01
DAV:  10    -0.533754394583E+03    0.59131E-03   -0.22740E-02 43575   0.270E+00    0.230E-01
DAV:  11    -0.533754679759E+03   -0.28518E-03   -0.91909E-03 43500   0.122E+00    0.274E-01
DAV:  12    -0.533754807348E+03   -0.12759E-03   -0.21580E-03 33675   0.128E+00    0.142E-01
DAV:  13    -0.533754589109E+03    0.21824E-03   -0.10063E-03 32520   0.490E-01    0.821E-02
DAV:  14    -0.533754591081E+03   -0.19717E-05   -0.43439E-04 24150   0.314E-01
   1 F= -.53375459E+03 E0= -.53372898E+03  d E =-.512170E-01  mag=     5.2054

  FREE ENERGIE OF THE ION-ELECTRON SYSTEM (eV)
  ---------------------------------------------------
  free  energy   TOTEN  =      -533.75459108 eV

  energy  without entropy=     -533.70337408  energy(sigma->0) =     -533.72898258

 dipolmoment           0.000000      0.000000     -0.124799 electrons x Angstroem

 POSITION                                       TOTAL-FORCE (eV/Angst)
 -----------------------------------------------------------------------------------
      4.73985      2.36223     27.79824        -0.126940     -0.012357      0.020373
      3.80240      2.65038     28.40729        -0.155262      0.070486      0.102653
      5.67911      2.05926     27.18150         0.288050     -0.049223     -0.110843
      1.65880      0.60798     11.25049         0.026456     -0.029453      0.033951
      1.56681      6.85114     14.18243        -0.037888      0.015958      0.044183
      3.41985      8.47408     21.01113        -0.015596      0.050888      0.093579
      3.43419      6.29861     24.06834         0.004650     -0.056432      0.040541
      5.39018      0.60798     11.25049         0.026441     -0.029399      0.033862
      5.29819      6.85114     14.18243        -0.037460      0.015934      0.044160
      7.15123      8.47408     21.01113        -0.028495     -0.050301     -0.029673
      7.18601      6.16259     23.98273         0.002560     -0.044661      0.010358
      1.38425      2.56533      7.34646         0.028691      0.160631     -0.221747
      2.24256      8.63158      8.82793        -0.070095      0.256756     -0.048878
      0.92765      5.67982      9.48517        -0.003510     -0.012465     -0.024091
      3.55056      2.40281     10.58024         0.043924     -0.181504     -0.086309
      1.81441      4.63616     12.60764        -0.031088     -0.117359      0.112694
      3.28929      7.82921     12.29274         0.022559      0.029697      0.007300
      1.77270      0.32605     15.64939        -0.022019     -0.287194     -0.085217
      3.47775      5.60590     15.79770         0.005629      0.141647     -0.209669
      3.42914      2.56643     17.59762        -0.069868     -0.168564      0.079102
     -0.00629      8.16898     18.32657        -0.005720      0.348773     -0.035382
      1.75749      5.26796     19.23812        -0.001498      0.023706     -0.089433
      1.80089      1.46675     20.23883         0.019279     -0.202102     -0.160209
     -0.11109      3.96306     22.16653        -0.020288     -0.255868      0.092380
      1.56421      7.37372     22.48259        -0.020935     -0.003444     -0.013264
      3.28408      8.80395     25.57917        -0.005872      0.226206     -0.096046
      1.61077      4.89669     25.54889         0.017852      0.185511      0.021741
      5.11562      2.56533      7.34646         0.028975      0.160653     -0.222550
      5.97393      8.63158      8.82793        -0.069919      0.256796     -0.048746
      4.65903      5.67982      9.48517        -0.003234     -0.012374     -0.024154
      7.28194      2.40281     10.58024         0.043908     -0.181367     -0.086231
      5.54579      4.63616     12.60764        -0.030942     -0.117516      0.112547
      7.02067      7.82921     12.29274         0.022478      0.029691      0.007066
      5.50408      0.32605     15.64939        -0.022404     -0.287082     -0.085162
      7.20913      5.60590     15.79770         0.005390      0.141931     -0.210525
      7.16051      2.56643     17.59762        -0.073510     -0.168157      0.076607
      3.72509      8.16898     18.32657        -0.003347      0.350832     -0.037632
      5.48886      5.26796     19.23812        -0.018364      0.018983     -0.087175
      5.53227      1.46675     20.23883         0.027015     -0.203381     -0.150437
      3.62028      3.96306     22.16653        -0.054624     -0.020146      0.115841
      5.28812      7.34631     22.47405         0.015649     -0.008251     -0.027301
      7.06968      8.50519     25.59926         0.000226      0.318728     -0.265621
      5.31214      4.90109     25.49755         0.017835      0.117523      0.025307
      3.27191      1.76345      8.29915        -0.030871     -0.262318      0.206599
      2.79664      6.87311     10.16561         0.008309     -0.068813     -0.006332
      3.54358      4.61970     11.12643        -0.023766      0.079198      0.026844
      3.55662      3.33453     15.44270         0.030724      0.062948     -0.000631
      1.74851      0.98107     17.95348         0.044213      0.037233      0.218338
     -0.10774      5.85687     18.07186         0.029721     -0.184454      0.093948
      1.76121      3.66524     20.84732         0.013660      0.151575      0.097729
      1.39591      2.95573     24.67690         0.045115     -0.155972      0.117153
      7.00329      1.76345      8.29915        -0.030938     -0.262546      0.207734
      6.52802      6.87311     10.16561         0.007911     -0.068139     -0.006414
      7.27496      4.61970     11.12643        -0.024233      0.079224      0.027860
      7.28799      3.33453     15.44270         0.030597      0.063264     -0.000464
      5.47989      0.98107     17.95348         0.050196      0.036757      0.213108
      3.62364      5.85687     18.07186         0.028080     -0.182906      0.090913
      5.49259      3.66524     20.84732         0.020902      0.153309      0.099511
      5.75163      2.89243     24.83681        -0.056555     -0.107803      0.025517
      1.68580      2.32285     14.10592         0.045763      0.215736     -0.049440
      3.56796      1.71665     24.00440         0.067629     -0.175388     -0.090769
      5.41718      2.32285     14.10592         0.045904      0.215965     -0.049489
      7.29758      1.23513     23.88798        -0.021057     -0.049601      0.160333
 -----------------------------------------------------------------------------------
    total drift:                               -0.056687     -0.024629      0.258620
```

For CO₂ alone:

```
  FREE ENERGIE OF THE ION-ELECTRON SYSTEM (eV)
  ---------------------------------------------------
  free  energy   TOTEN  =       -25.19075556 eV

  energy  without entropy=      -25.19075556  energy(sigma->0) =      -25.19075556
```

So E = −533.7290 − (−508.2802) − (−25.1908) = −0.258 eV, against PET-MAD's −0.414. The largest force on the molecule's atoms is 0.31 eV/Å.

With H₂O, split:

```
       N       E                     dE             d eps       ncg     rms          rms(c)
DAV:   1    -0.526331252768E+03   -0.52633E+03   -0.40381E+01 43260   0.630E+01    0.123E+01
DAV:   2    -0.526115736593E+03    0.21552E+00   -0.53294E+01 39270   0.132E+02    0.161E+01
DAV:   3    -0.523422727139E+03    0.26930E+01   -0.12422E+01 39405   0.635E+01    0.888E+00
DAV:   4    -0.523388186867E+03    0.34540E-01   -0.13358E+00 44550   0.187E+01    0.763E+00
DAV:   5    -0.523335820340E+03    0.52367E-01   -0.28015E-01 46560   0.840E+00    0.661E+00
DAV:   6    -0.523313020685E+03    0.22800E-01   -0.11267E-01 43545   0.112E+01    0.539E+00
DAV:   7    -0.523205929904E+03    0.10709E+00   -0.70880E-01 44310   0.302E+01    0.191E+00
DAV:   8    -0.523231928994E+03   -0.25999E-01   -0.72183E-01 45405   0.903E+00    0.170E+00
DAV:   9    -0.523235717401E+03   -0.37884E-02   -0.64916E-02 45210   0.503E+00    0.130E+00
DAV:  10    -0.523235005836E+03    0.71157E-03   -0.28458E-02 45450   0.369E+00    0.868E-01
DAV:  11    -0.523235416411E+03   -0.41058E-03   -0.26966E-02 45075   0.488E+00    0.355E-01
DAV:  12    -0.523236666097E+03   -0.12497E-02   -0.21953E-02 46275   0.171E+00    0.365E-01
DAV:  13    -0.523236535488E+03    0.13061E-03   -0.52310E-03 40935   0.146E+00    0.196E-01
DAV:  14    -0.523236753097E+03   -0.21761E-03   -0.17076E-03 39915   0.617E-01    0.136E-01
DAV:  15    -0.523237325225E+03   -0.57213E-03   -0.18636E-03 37035   0.480E-01    0.122E-01
DAV:  16    -0.523237624621E+03   -0.29940E-03   -0.12722E-03 35280   0.488E-01    0.848E-02
DAV:  17    -0.523237841804E+03   -0.21718E-03   -0.29385E-04 21705   0.209E-01    0.794E-02
DAV:  18    -0.523238337764E+03   -0.49596E-03   -0.86789E-04 23655   0.351E-01    0.726E-02
DAV:  19    -0.523239364472E+03   -0.10267E-02   -0.54158E-03 40620   0.725E-01    0.805E-02
DAV:  20    -0.523239539745E+03   -0.17527E-03   -0.51440E-04 26400   0.178E-01    0.751E-02
DAV:  21    -0.523239491730E+03    0.48015E-04   -0.19308E-04 21555   0.960E-02
   1 F= -.52323949E+03 E0= -.52321561E+03  d E =-.477729E-01  mag=     5.2828

  FREE ENERGIE OF THE ION-ELECTRON SYSTEM (eV)
  ---------------------------------------------------
  free  energy   TOTEN  =      -523.23949173 eV

  energy  without entropy=     -523.19171886  energy(sigma->0) =     -523.21560530

 dipolmoment           0.000000      0.000000     -0.223886 electrons x Angstroem

 POSITION                                       TOTAL-FORCE (eV/Angst)
 -----------------------------------------------------------------------------------
      2.28122      8.72033     25.50132        -0.193605      0.054320      0.104585
      5.25448      3.38906     27.45046        -0.038535     -0.100518      0.012968
      3.16997      8.67011     25.11769         0.251783      0.339798     -0.416227
      1.65880      0.60798     11.25049         0.026783     -0.028759      0.037666
      1.56681      6.85114     14.18243        -0.036033      0.015771      0.049347
      3.41985      8.47408     21.01113         0.019334     -0.040318     -0.048688
      3.47224      6.44408     24.17746        -0.004265     -0.053925      0.039966
      5.39018      0.60798     11.25049         0.026728     -0.028654      0.037712
      5.29819      6.85114     14.18243        -0.038963      0.015811      0.049351
      7.15123      8.47408     21.01113         0.008875      0.054118      0.081691
      7.22938      6.20120     23.98901        -0.006064     -0.044844      0.043469
      1.38425      2.56533      7.34646         0.023786      0.159159     -0.219859
      2.24256      8.63158      8.82793        -0.067846      0.263339     -0.052069
      0.92765      5.67982      9.48517        -0.002169     -0.012892     -0.023074
      3.55056      2.40281     10.58024         0.042450     -0.179969     -0.090429
      1.81441      4.63616     12.60764        -0.030588     -0.123090      0.114436
      3.28929      7.82921     12.29274         0.022401      0.030188      0.006334
      1.77270      0.32605     15.64939        -0.021486     -0.286044     -0.074911
      3.47775      5.60590     15.79770         0.008691      0.139163     -0.209615
      3.42914      2.56643     17.59762        -0.071219     -0.169660      0.079498
     -0.00629      8.16898     18.32657        -0.006323      0.348331     -0.032806
      1.75749      5.26796     19.23812        -0.037407      0.000657     -0.106502
      1.80089      1.46675     20.23883         0.016358     -0.213509     -0.178610
     -0.11109      3.96306     22.16653        -0.059473     -0.159438      0.173956
      1.57579      7.27233     22.39588         0.023795      0.003256     -0.011576
      5.06734      2.10650     27.45229         0.032143      0.078848      0.036530
      1.67568      4.89080     25.52933        -0.040840      0.143498      0.031178
      5.11562      2.56533      7.34646         0.023952      0.159209     -0.219646
      5.97393      8.63158      8.82793        -0.067845      0.263426     -0.051964
      4.65903      5.67982      9.48517        -0.002311     -0.012938     -0.022986
      7.28194      2.40281     10.58024         0.042465     -0.180123     -0.090703
      5.54579      4.63616     12.60764        -0.030110     -0.122661      0.114533
      7.02067      7.82921     12.29274         0.022484      0.029966      0.006918
      5.50408      0.32605     15.64939        -0.021686     -0.286315     -0.076082
      7.20913      5.60590     15.79770         0.007006      0.138422     -0.204116
      7.16051      2.56643     17.59762        -0.070746     -0.169616      0.080448
      3.72509      8.16898     18.32657        -0.003812      0.349686     -0.027965
      5.48886      5.26796     19.23812         0.009514      0.030539     -0.044593
      5.53227      1.46675     20.23883         0.030868     -0.205480     -0.180890
      3.62028      3.96306     22.16653        -0.091591     -0.107353      0.093902
      5.31324      7.49275     22.59205        -0.000274     -0.012976     -0.013467
     -0.11882      8.72158     25.54631         0.000376      0.270092     -0.122086
      5.41151      4.87649     25.49379        -0.029382      0.131186     -0.022196
      3.27191      1.76345      8.29915        -0.023974     -0.257735      0.201093
      2.79664      6.87311     10.16561         0.007560     -0.064233     -0.004351
      3.54358      4.61970     11.12643        -0.023263      0.076346      0.031691
      3.55662      3.33453     15.44270         0.030364      0.068057      0.003961
      1.74851      0.98107     17.95348         0.050206      0.041644      0.205444
     -0.10774      5.85687     18.07186         0.043902     -0.174713      0.081739
      1.76121      3.66524     20.84732         0.126897      0.184282      0.092942
      2.05819      2.97993     24.62745         0.035730     -0.126456      0.056554
      7.00329      1.76345      8.29915        -0.024021     -0.257679      0.200984
      6.52802      6.87311     10.16561         0.007375     -0.064933     -0.003656
      7.27496      4.61970     11.12643        -0.023486      0.076788      0.032125
      7.28799      3.33453     15.44270         0.030716      0.066396      0.003517
      5.47989      0.98107     17.95348         0.046319      0.042647      0.211240
      3.62364      5.85687     18.07186         0.013804     -0.178255      0.096253
      5.49259      3.66524     20.84732        -0.053495      0.124265      0.103462
      5.26388      2.75408     24.90736         0.024359     -0.039875      0.041417
      1.68580      2.32285     14.10592         0.046413      0.219805     -0.045201
      3.62309      1.25711     23.81379        -0.111546     -0.304892      0.135642
      5.41718      2.32285     14.10592         0.045853      0.218505     -0.045302
      7.39648      1.66619     23.96646         0.083069     -0.129668     -0.052980
 -----------------------------------------------------------------------------------
    total drift:                               -0.075657     -0.048434     -0.033896
```

So E = −523.2156 − (−508.2802) − (−15.0644) = 0.129 eV, against PET-MAD's 0.276. The largest force on the molecule's atoms is 0.59 eV/Å.

### Result

| Molecule | PET-MAD (eV) | DFT at that geometry, where checked (eV) | Closest contacts (Å) |
| --- | --- | --- | --- |
| NH₃ | −1.06 | −1.02 | N–Cu 2.06, H–Cu 2.59 |
| CO | −0.87 |  | C–Cu 1.87, O–Cu 3.00 |
| H₂O | −0.66 | −0.68 | O–Cu 2.14, H–Cl 2.42 |
| CO₂ | −0.41 | −0.26 | O–Cu 2.49, C–Cu 3.17 |
| H₂O, split | 0.28 | 0.13 | H–Cl 1.30, O–Te 2.02 |

DFT differs from PET-MAD by +0.03, −0.02, +0.16 and −0.15 eV. The largest in size, 0.16 eV, is taken as PET-MAD's error bar for the molecules that were checked.

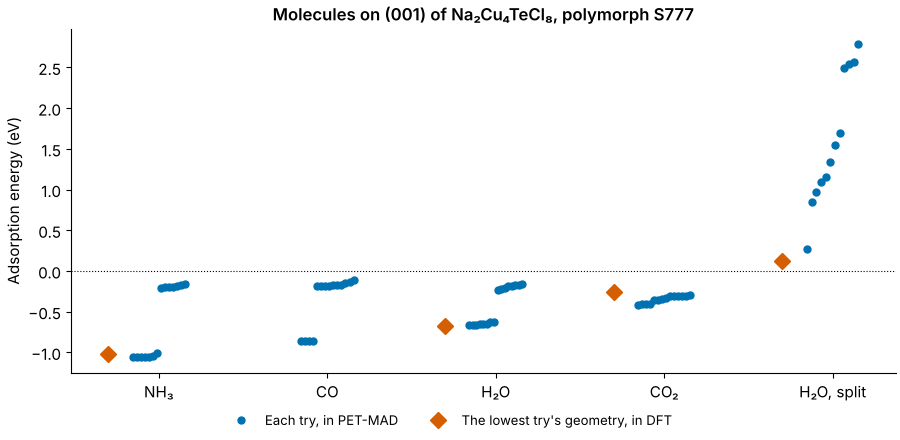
The adsorption energy at the end of each try that counts. Below zero the molecule is bound.

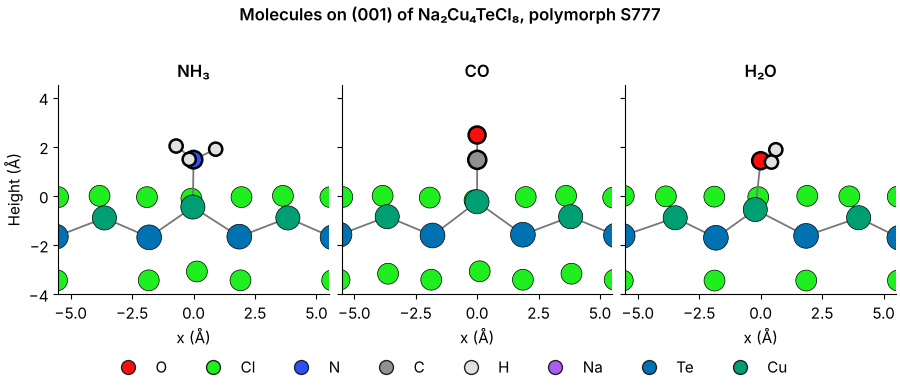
The geometries of the most strongly bound molecules in PET-MAD, seen along y, with a slice of the slab 7.2 Å deep. The molecule's atoms have heavy outlines and are drawn in front, and heights are from the face's outermost atom, which can lie outside the slice.

### Limits

These are static energies at 0 K for one molecule in each cell, with no zero-point energy or entropy. No barrier to splitting was calculated, and a search from random starts can miss the lowest site. Molecules with a spin, such as O₂, were left out, as PET-MAD has none. CO₂ was only started straight, and its lowest try stayed nearly so. Bent and bonded to the face, it might bind far more strongly. Under H₂O, split, an atom of the face moves 3.3 Å.

## Native point defects in polymorph S777 of Na₂Cu₄TeCl₈

### The set-up

The host is state S777. Its space group is P1, with 45 atoms in the smallest cell that holds its spin order.

Each defect is put in a supercell of 90 atoms, whose edges are 11.47, 12.96 and 14.89 Å and whose angles are 90.8°, 75.2° and 66.6°. A defect lies 11.47 Å from its nearest image. The supercell's vectors are the rows (1, 0, −1), (1, 1, 0) and (1, −1, 0) in the small cell's. The cell is held at the perfect crystal's size and shape, as suits a dilute defect, and all the atoms move, with no symmetry imposed.

The energies are from VASP in r²SCAN+rVV10, with plane waves to 330 eV and lighter PAW datasets than the crystal's own relaxation had, as is usual for supercells. The supercell's k-mesh is 2×2×2, with a Gaussian smearing of 0.1 eV. The atoms are relaxed on it. A mesh with one more point along each axis then gives the energies that are used, and the difference measures their error. VASP's output for the small cell, with these settings, ended as follows.

```
       N       E                     dE             d eps       ncg     rms          rms(c)
...
DAV:  14    -0.391615383324E+03    0.13940E-02   -0.72370E-02 49905   0.263E+00    0.679E-01
DAV:  15    -0.391615108130E+03    0.27519E-03   -0.16660E-02 50025   0.916E-01    0.373E-01
DAV:  16    -0.391614616289E+03    0.49184E-03   -0.72182E-03 48600   0.519E-01    0.231E-01
DAV:  17    -0.391614665293E+03   -0.49004E-04   -0.19036E-03 49575   0.332E-01    0.210E-01
DAV:  18    -0.391614448662E+03    0.21663E-03   -0.88921E-04 49320   0.414E-01    0.127E-01
DAV:  19    -0.391614183524E+03    0.26514E-03   -0.14511E-03 54330   0.449E-01    0.101E-01
DAV:  20    -0.391614269850E+03   -0.86325E-04   -0.83941E-04 46725   0.156E-01    0.795E-02
DAV:  21    -0.391614265222E+03    0.46276E-05   -0.15259E-04 39435   0.147E-01
   1 F= -.39161427E+03 E0= -.39160137E+03  d E =-.257904E-01  mag=     1.8803

  free  energy   TOTEN  =      -391.61426522 eV
  energy  without entropy=     -391.58847478  energy(sigma->0) =     -391.60137000
```

VASP's last iterations for it, and its energy in eV, were these.

```
       N       E                     dE             d eps       ncg     rms          rms(c)
...
DAV:   4    -0.783266710666E+03    0.13272E-01   -0.12622E-01 18510   0.797E-01    0.332E-01
DAV:   5    -0.783269163855E+03   -0.24532E-02   -0.27788E-02 18450   0.579E-01    0.616E-01
DAV:   6    -0.783269385013E+03   -0.22116E-03   -0.13383E-03 14925   0.204E-01    0.423E-01
DAV:   7    -0.783268559100E+03    0.82591E-03   -0.16640E-03 15990   0.249E-01    0.142E-01
DAV:   8    -0.783268553133E+03    0.59668E-05   -0.21872E-03 17265   0.207E-01    0.743E-02
DAV:   9    -0.783268563332E+03   -0.10199E-04   -0.27790E-04  7590   0.785E-02
   1 F= -.78326856E+03 E0= -.78323885E+03  d E =-.594188E-01  mag=     3.6556

  free  energy   TOTEN  =      -783.26856333 eV
  energy  without entropy=     -783.20914455  energy(sigma->0) =     -783.23885394
```

With the second sampling of k, which measures the error of the first, it gave this.

```
   1 F= -.78329724E+03 E0= -.78327367E+03  d E =-.471425E-01  mag=     3.6281
```

With these settings the largest force in the small cell was 0.347 eV/Å, so its atoms were relaxed again, which left 0.055 eV/Å on a 4×4×4 mesh. The perfect supercell's energy is −783.2388 eV, or −8.7027 eV per atom, against −391.6014/45 = −8.7023 from the small cell on that mesh. On the denser mesh the supercell's is −783.2737 eV, which is the one that the defects are compared with. The ions' moments start with 2 Cu up and 1 Cu down in the cell of 45 atoms, an order taken from the study of its magnetism. A Hubbard term is added, with U − J = 4.2 eV on the d shell of Cu (fitted so that the shell has HSE06's moment), in the crystal and in every phase that holds that element.

A defect's formation energy is

E_f = E_defect − E_perfect − Σ n_i μ_i,

where n_i atoms of element i are added from a reservoir at the chemical potential μ_i. With no gap to speak of in these runs, the electrons screen any charge, so only neutral cells are needed.

### The chemical potentials

The potentials must add up to the crystal's energy, and mustn't be so high that another phase would grow instead. From the competing phases that the structure search had relaxed in its learned potential, those that bound this region were picked, with the pure elements, and calculated with the supercells' settings. Each takes the form that that potential puts lowest at 0 K, or a nearly equal one, so molecular elements are solids or lone molecules with no thermal energy. A U suits ions and not metals, so the pure metals that have one, and their alloys, may be far too high, the more so if they ran without moments. That shifts their Δμ and every value against the pure elements, but cancels under any condition that those phases don't bound. A phase whose cell had already been relaxed in DFT, for the crystal's stability, keeps that cell, and only its atoms move.

VASP's last line for each phase is this, with the cell that it's for.

```
Cl4             1 F= -.23795499E+02 E0= -.23795499E+02  d E =-.137388E-20
Cl2Cu1          1 F= -.23326515E+02 E0= -.23326515E+02  d E =-.348972E-20  mag=     1.0000
Na1Cl1          1 F= -.13319451E+02 E0= -.13319451E+02  d E =-.543993E-24
Cl4Cu4Te8       1 F= -.26804192E+03 E0= -.26804192E+03  d E =-.786192E-16
Cl32Te8         1 F= -.41736009E+03 E0= -.41736009E+03  d E =-.347842E-24
Na8             1 F= -.26206601E+02 E0= -.26192075E+02  d E =-.290524E-01
Cu1             1 F= -.91439697E+01 E0= -.91433322E+01  d E =-.127488E-02
Te3             1 F= -.75736764E+02 E0= -.75736744E+02  d E =-.405979E-04
Cl1Cu1          1 F= -.16398823E+02 E0= -.16398823E+02  d E =-.300606E-18
```

A phase's energy is its E0 over its atoms, and its formation energy is that less the pure elements' in the same proportions. For the crystal that is −8.7023 − (0.1333 × (−3.2740) + 0.2667 × (−9.1433) + 0.0667 × (−25.2456) + 0.5333 × (−5.9489)) = −0.972 eV per atom.

| Phase | Space group | Energy (eV/atom) | Formation energy (eV/atom) | In the learned potential | Source |
|---|---|---|---|---|---|
| Cl | Cmce | −5.9489 | 0.000 | 0.000 | DFT |
| CuCl₂ | C2/m | −7.7755 | −0.762 | −0.626 | DFT |
| NaCl | Fm-3m | −6.6597 | −2.048 | −2.053 | DFT |
| CuTe₂Cl | P2_1/c | −16.7526 | −0.357 | −0.334 | DFT |
| TeCl₄ | C2/c | −10.4340 | −0.626 | −0.551 | DFT |
| Na | I-43d | −3.2740 | 0.000 | 0.000 | DFT |
| Cu | Fm-3m | −9.1433 | 0.000 | 0.000 | DFT |
| Te | P3_221 | −25.2456 | 0.000 | 0.000 | DFT |
| CuCl | F-43m | −8.1994 | −0.653 | −0.595 | DFT |
| Na₂Cu₄TeCl₈ | P1 | −8.7023 | −0.972 |  | DFT |

With these settings the crystal lies 57 meV per atom above a mixture of CuCl₂, NaCl, CuTe₂Cl and CuCl, so no chemical potentials make it stable. A choice has to be made, and the one made here is to raise every other phase by those 57 meV per atom. The crystal then just touches that mixture, and the potentials can move only as far as the mixture's own can. This describes a metastable crystal that is kept from splitting, and a potential can exceed its pure element's by that much.

Writing Δμ for a potential less the pure element's, the crystal requires 0.1333 Δμ(Na) + 0.2667 Δμ(Cu) + 0.0667 Δμ(Te) + 0.5333 Δμ(Cl) = −0.972 eV. The region's corners are these, in eV.

| Δμ(Na) | Δμ(Cu) | Δμ(Te) | Δμ(Cl) | Phases that it touches |
|---|---|---|---|---|
| −3.06 | −0.27 | 0.00 | −0.92 | CuCl₂, NaCl, CuTe₂Cl, CuCl |

So the neighbouring phases leave the potentials no room, and there is only one condition, fixed by those rival phases.

### Choosing each defect's site

The small cell has 15 distinct sites, and the widest corners of the atoms' Voronoi cells give 8 distinct voids. Its vectors are (4.039, −8.936, 0.010), (−1.901, 0.636, −9.734) and (11.194, 0.035, −0.010) Å.

| Site | Fractional coordinates | In the small cell | Nearest atom (Å) |
|---|---|---|---|
| Na1 | 0.914 0.171 0.052 | 3 |  |
| Na2 | 0.151 0.871 0.254 | 3 |  |
| Cu1 | 0.457 0.189 0.046 | 3 |  |
| Cu2 | 0.233 0.472 0.341 | 3 |  |
| Cu3 | 0.779 0.484 0.980 | 3 |  |
| Cu4 | 0.535 0.742 0.272 | 3 |  |
| Te1 | 0.658 0.879 0.084 | 3 |  |
| Cl1 | 0.041 0.028 0.151 | 3 |  |
| Cl2 | 0.707 0.249 0.970 | 3 |  |
| Cl3 | 0.420 0.049 0.201 | 3 |  |
| Cl4 | 0.973 0.445 0.105 | 3 |  |
| Cl5 | 0.604 0.520 0.199 | 3 |  |
| Cl6 | 0.290 0.352 0.133 | 3 |  |
| Cl7 | 0.869 0.720 0.990 | 3 |  |
| Cl8 | 0.278 0.705 0.351 | 3 |  |
| void 1 | 0.421 0.590 0.785 | 3 | 2.53 |
| void 2 | 0.196 0.194 0.974 | 3 | 2.53 |
| void 3 | 0.105 0.595 0.239 | 3 | 2.52 |
| void 4 | 0.769 0.010 0.567 | 3 | 2.43 |
| void 5 | 0.823 0.874 0.858 | 3 | 2.38 |
| void 6 | 0.035 0.277 0.860 | 3 | 2.36 |
| void 7 | 0.026 0.758 0.106 | 3 | 2.35 |
| void 8 | 0.626 0.017 0.619 | 3 | 2.33 |

Every vacancy, interstitial and antisite was first relaxed, shaken and neutral, in the potential PET-MAD, with the far atoms held, and the lowest site of each kind went on to DFT. Cations and anions were put on one another's sites only where their electronegativities are close. The table gives the energy that it returned for each, in eV, with a star where the relaxation hadn't ended. The perfect supercell's was −320.105.

| Defect | Sites | Chosen |
|---|---|---|
| Na vacancy | Na1 −314.877; Na2 −314.942 | Na2 |
| Na interstitial | void 1 −323.762; void 2 −324.102; void 3 −323.720; void 4 −323.344*; void 5 −323.772; void 6 −323.694; void 7 −323.759; void 8 −323.117* | void 2 |
| Na-on-Cu antisite | Cu1 −319.716; Cu2 −319.742; Cu3 −319.820; Cu4 −318.472 | Cu3 |
| Cu vacancy | Cu1 −315.115; Cu2 −314.950; Cu3 −314.656; Cu4 −314.627 | Cu1 |
| Cu interstitial | void 1 −324.447*; void 2 −324.244; void 3 −324.477*; void 4 −324.348; void 5 −324.550; void 6 −324.241; void 7 −324.510; void 8 −324.387* | void 5 |
| Cu-on-Na antisite | Na1 −320.201; Na2 −319.944 | Na1 |
| Cu-on-Te antisite | Te1 −320.639 | Te1 |
| Te vacancy | Te1 −315.924 | Te1 |
| Te interstitial | void 1 −321.935*; void 2 −321.572*; void 3 −321.454*; void 4 −321.746; void 5 −321.824; void 6 −321.900*; void 7 −321.030*; void 8 −321.906* | void 1 |
| Te-on-Cu antisite | Cu1 −317.426; Cu2 −317.596; Cu3 −318.186; Cu4 −317.798 | Cu3 |
| Te-on-Cl antisite | Cl1 −318.164; Cl2 −319.206; Cl3 −320.174; Cl4 −319.619; Cl5 −319.952; Cl6 −320.009; Cl7 −320.080; Cl8 −318.895 | Cl3 |
| Cl vacancy | Cl1 −316.491; Cl2 −316.833; Cl3 −316.392; Cl4 −316.913; Cl5 −316.664; Cl6 −316.578; Cl7 −316.600; Cl8 −316.101 | Cl4 |
| Cl interstitial | void 1 −321.274; void 2 −321.534; void 3 −321.406; void 4 −321.711; void 5 −321.739*; void 6 −321.574; void 7 −321.004*; void 8 −321.608 | void 5 |
| Cl-on-Te antisite | Te1 −318.597 | Te1 |

Together these 67 relaxations took 3 min of wall time on 60 CPU cores.

### The defects, one by one

Each energy's error bar adds these in quadrature, in this order: its change with the second sampling of k, and the energy that the optimiser still expected to gain, or that of the last three steps where a large force was left. The sum goes up to the next 0.01 eV, unless it's within 0.003 eV of the one below, and is never under 0.01 eV. In VASP's lines F is the free energy and E0 the energy without smearing, which is the one used, and the count of steps starts again whenever the program did.

#### The Na vacancy, on site Na2

##### Charge 0

VASP printed this energy after each step of the relaxation, in eV, and then these last iterations.

```
   1 F= -.77594318E+03 E0= -.77592280E+03  d E =-.407514E-01  mag=     4.0790
   1 F= -.77599060E+03 E0= -.77597116E+03  d E =-.775991E+03  mag=     4.0709
   2 F= -.77600359E+03 E0= -.77598458E+03  d E =-.776004E+03  mag=     4.0632
   3 F= -.77600948E+03 E0= -.77599068E+03  d E =-.776009E+03  mag=     4.0614
   4 F= -.77601003E+03 E0= -.77599127E+03  d E =-.776010E+03  mag=     4.0618
   5 F= -.77601083E+03 E0= -.77599222E+03  d E =-.776011E+03  mag=     4.0583
   6 F= -.77600723E+03 E0= -.77598865E+03  d E =-.776007E+03  mag=     4.0551
   7 F= -.77601105E+03 E0= -.77599240E+03  d E =-.776011E+03  mag=     4.0569
   8 F= -.77600870E+03 E0= -.77599007E+03  d E =-.776009E+03  mag=     4.0590
   9 F= -.77601340E+03 E0= -.77599476E+03  d E =-.776013E+03  mag=     4.0588
  10 F= -.77601154E+03 E0= -.77599301E+03  d E =-.776012E+03  mag=     4.0547
  11 F= -.77601404E+03 E0= -.77599552E+03  d E =-.776014E+03  mag=     4.0560
   1 F= -.77601380E+03 E0= -.77599518E+03  d E =-.372506E-01  mag=     4.0598

       N       E                     dE             d eps       ncg     rms          rms(c)
...
DAV:   5    -0.776014997508E+03   -0.63417E-02   -0.70212E-02 18975   0.896E-01    0.799E-01
DAV:   6    -0.776015372783E+03   -0.37527E-03   -0.37985E-03 18525   0.325E-01    0.669E-01
DAV:   7    -0.776014823947E+03    0.54884E-03   -0.68681E-04 10395   0.295E-01    0.510E-01
DAV:   8    -0.776013595378E+03    0.12286E-02   -0.98664E-03 22215   0.807E-01    0.247E-01
DAV:   9    -0.776013892847E+03   -0.29747E-03   -0.53160E-03 18240   0.310E-01    0.271E-01
DAV:  10    -0.776013800923E+03    0.91924E-04   -0.43306E-04  9015   0.110E-01
   1 F= -.77601380E+03 E0= -.77599518E+03  d E =-.372506E-01  mag=     4.0598

  free  energy   TOTEN  =      -776.01380092 eV
  energy  without entropy=     -775.97655028  energy(sigma->0) =     -775.99517560
```

It started from PET-MAD's structure, slightly shaken. In 13 steps F fell by 0.07 eV, E0 ended at −775.9952 eV, and the largest force ended at 0.038 eV/Å. The cell's moment is 4.06 μB, against 3.65 without the defect.

Its atoms are Na 1 to 11, Cl 12 to 59, Cu 60 to 83 and Te 84 to 89. These are the relaxed atoms nearest to the defect, and any others that moved far, with the moments that VASP found in their spheres.

| Atom | From the defect (Å) | Offset x, y, z (Å) | Moved (Å) | Moment (μB) |
|---|---|---|---|---|
| Cl44 | 2.65 | 1.82 1.21 −1.49 | 0.10 | 0.00 |
| Cl35 | 2.66 | −1.75 −1.18 1.62 | 0.07 | 0.03 |
| Cl36 | 2.71 | −1.90 1.22 −1.50 | 0.13 | 0.00 |
| Cl19 | 2.73 | 1.84 −1.18 1.64 | 0.08 | 0.02 |
| Cl38 | 2.81 | 0.16 −2.26 −1.66 | 0.06 | 0.01 |
| Cl50 | 2.83 | −0.08 2.41 1.47 | 0.06 | 0.06 |
| Na3 | 3.61 | 3.61 0.04 −0.02 | 0.14 | 0.00 |
| Na11 | 3.62 | −3.62 0.01 −0.01 | 0.12 | 0.00 |
| Na2 | 3.69 | −0.04 2.25 −2.93 | 0.07 | 0.00 |
| Cu83 | 4.02 | −1.75 −3.40 1.25 | 0.08 | −0.01 |
| Cu63 | 4.14 | 1.99 −3.40 1.26 | 0.05 | 0.01 |
| Cu72 | 4.30 | −1.68 −2.50 −3.07 | 0.07 | 0.06 |
| Cu69 | 4.30 | −1.60 −1.06 3.84 | 0.07 | 0.30 |
| Te88 | 4.36 | −0.16 4.36 −0.06 | 0.13 | 0.00 |

E_defect − E_perfect = −775.9952 − (−783.2388) = 7.244 eV.

With the second sampling of k the same atoms gave this.

```
   1 F= -.77601385E+03 E0= -.77599395E+03  d E =-.397961E-01  mag=     4.2798
```

There the difference is −775.9940 − (−783.2737) = 7.280 eV, which is the one used, as that mesh is denser. The error bar is √(0.036² + 0.001²), which is rounded to 0.04 eV.

Against the pure elements, E_f = 7.280 + (−3.274) = 4.01 ± 0.04 eV. It becomes 4.01 + (−3.06) = 0.95 eV when fixed by the rival phases.

#### The Na interstitial, from void 2

##### Charge 0

VASP printed this energy after each step of the relaxation, in eV, and then these last iterations.

```
   1 F= -.78921529E+03 E0= -.78918106E+03  d E =-.684479E-01  mag=     3.0797
   1 F= -.78921529E+03 E0= -.78918106E+03  d E =-.684479E-01  mag=     3.0797
   1 F= -.78892701E+03 E0= -.78887063E+03  d E =-.112748E+00  mag=     2.2893
   1 F= -.78893100E+03 E0= -.78887670E+03  d E =-.108593E+00  mag=     2.3379
   1 F= -.78899739E+03 E0= -.78894356E+03  d E =-.107662E+00  mag=     2.3044
   1 F= -.78921556E+03 E0= -.78918319E+03  d E =-.647488E-01  mag=     3.0601

       N       E                     dE             d eps       ncg     rms          rms(c)
...
DAV:  36    -0.789216510706E+03    0.56197E-03   -0.11436E-03 14745   0.248E-01    0.218E-01
DAV:  37    -0.789216199748E+03    0.31096E-03   -0.59627E-04 12120   0.164E-01    0.181E-01
DAV:  38    -0.789215930016E+03    0.26973E-03   -0.16490E-04  9105   0.146E-01    0.148E-01
DAV:  39    -0.789215721516E+03    0.20850E-03   -0.28804E-04  9555   0.128E-01    0.111E-01
DAV:  40    -0.789215539480E+03    0.18204E-03   -0.37659E-04 10035   0.174E-01    0.674E-02
DAV:  41    -0.789215562852E+03   -0.23372E-04   -0.87364E-04 12300   0.973E-02
   1 F= -.78921556E+03 E0= -.78918319E+03  d E =-.647488E-01  mag=     3.0601

  free  energy   TOTEN  =      -789.21556285 eV
  energy  without entropy=     -789.15081401  energy(sigma->0) =     -789.18318843
```

It started from PET-MAD's structure, slightly shaken. In 6 steps F fell by 0.00 eV, E0 ended at −789.1832 eV, and the largest force ended at 0.289 eV/Å. The relaxation hadn't ended, with about 0.12 eV still to gain, so the energy is an upper bound. The cell's moment is 3.06 μB, against 3.65 without the defect.

Its atoms are Na 1 to 13, Cl 14 to 61, Cu 62 to 85 and Te 86 to 91. These are the relaxed atoms nearest to the defect, and any others that moved far, with the moments that VASP found in their spheres.

| Atom | From the defect (Å) | Offset x, y, z (Å) | Moved (Å) | Moment (μB) |
|---|---|---|---|---|
| Na13 (the defect's) | 0.00 | 0.00 0.00 0.00 |  | 0.00 |
| Cl35 | 2.61 | −1.79 −1.09 −1.54 | 0.24 | 0.02 |
| Cl43 | 2.68 | 1.92 −1.02 −1.56 | 0.21 | 0.01 |
| Cl38 | 2.69 | 1.70 1.13 1.75 | 0.07 | 0.00 |
| Cl30 | 2.69 | −1.88 1.04 1.61 | 0.19 | 0.00 |
| Cl32 | 2.78 | 0.07 −2.30 1.55 | 0.04 | 0.00 |
| Cu83 | 2.80 | 0.10 −0.38 −2.78 | 0.22 | 0.04 |
| Cl17 | 2.87 | 0.12 1.96 −2.09 | 0.25 | 0.06 |
| Na1 | 2.92 | −0.16 2.85 0.62 | 0.62 | 0.00 |
| Cu70 | 3.23 | −1.89 −2.62 0.11 | 0.12 | −0.02 |
| Cu74 | 3.27 | 2.02 −2.56 0.13 | 0.12 | 0.03 |
| Na12 | 3.45 | −0.12 −0.01 3.44 | 0.17 | 0.00 |
| Na3 | 4.28 | 3.59 2.30 0.35 | 0.03 | 0.00 |
| Cu67 | 4.53 | −3.70 −0.37 −2.58 | 0.08 | 0.12 |

These pairs are much closer than any of their kind in the perfect crystal: Cu–Na at 2.80 Å, Na–Na at 2.92 Å and Cu–Na at 3.23 Å.

E_defect − E_perfect = −789.1832 − (−783.2388) = −5.944 eV.

With the second sampling of k the same atoms gave this.

```
   1 F= -.78924919E+03 E0= -.78922244E+03  d E =-.534957E-01  mag=     3.0131
```

There the difference is −789.2224 − (−783.2737) = −5.949 eV, which is the one used, as that mesh is denser. The error bar is √(0.004² + 0.116²), which is rounded to 0.12 eV.

Against the pure elements, E_f = −5.949 − (−3.274) = −2.67 ± 0.12 eV. It becomes −2.67 − (−3.06) = 0.39 eV when fixed by the rival phases.

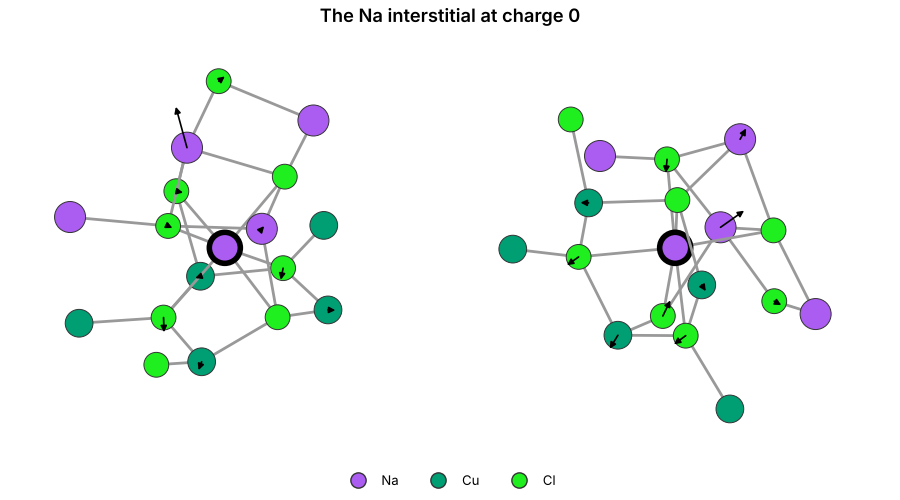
The relaxed atoms within 4.7 Å of the Na interstitial at charge 0, in two views. The defect's own atom has a thick black ring. An arrow starts at an atom's new place and shows the move that brought it there, 2 times enlarged, where that is over 0.1 Å.

#### The Na-on-Cu antisite, on site Cu3

##### Charge 0

VASP printed this energy after each step of the relaxation, in eV, and then these last iterations.

```
   1 F= -.77942356E+03 E0= -.77940321E+03  d E =-.407065E-01  mag=     3.0922
   1 F= -.77951489E+03 E0= -.77949532E+03  d E =-.779515E+03  mag=     3.0858
   2 F= -.77954839E+03 E0= -.77952917E+03  d E =-.779548E+03  mag=     3.0883
   3 F= -.77956067E+03 E0= -.77954154E+03  d E =-.779561E+03  mag=     3.0921
   4 F= -.77956690E+03 E0= -.77954747E+03  d E =-.779567E+03  mag=     3.0982
   5 F= -.77957064E+03 E0= -.77955100E+03  d E =-.779571E+03  mag=     3.1015
   6 F= -.77945189E+03 E0= -.77942992E+03  d E =-.779452E+03  mag=     3.1493
   7 F= -.77957432E+03 E0= -.77955445E+03  d E =-.779574E+03  mag=     3.1102
   8 F= -.77957830E+03 E0= -.77955862E+03  d E =-.779578E+03  mag=     3.1072
   9 F= -.77956020E+03 E0= -.77954137E+03  d E =-.779560E+03  mag=     3.1000
  10 F= -.77957960E+03 E0= -.77956037E+03  d E =-.779580E+03  mag=     3.1068
  11 F= -.77957201E+03 E0= -.77955241E+03  d E =-.779572E+03  mag=     3.1141
  12 F= -.77957943E+03 E0= -.77955995E+03  d E =-.779579E+03  mag=     3.1148
  13 F= -.77957234E+03 E0= -.77955329E+03  d E =-.779572E+03  mag=     3.1136
  14 F= -.77958314E+03 E0= -.77956388E+03  d E =-.779583E+03  mag=     3.1146
   1 F= -.77958319E+03 E0= -.77956390E+03  d E =-.385875E-01  mag=     3.1148

       N       E                     dE             d eps       ncg     rms          rms(c)
DAV:   1    -0.779583299614E+03   -0.77958E+03   -0.96375E-04  9090   0.286E-01    0.153E-01
DAV:   2    -0.779583165643E+03    0.13397E-03   -0.12456E-03 11895   0.506E-01    0.476E-02
DAV:   3    -0.779583187905E+03   -0.22263E-04   -0.11364E-04  7200   0.955E-02    0.482E-02
DAV:   4    -0.779583194804E+03   -0.68987E-05   -0.28133E-05  7170   0.645E-02
   1 F= -.77958319E+03 E0= -.77956390E+03  d E =-.385875E-01  mag=     3.1148

  free  energy   TOTEN  =      -779.58319480 eV
  energy  without entropy=     -779.54460732  energy(sigma->0) =     -779.56390106
```

It started from PET-MAD's structure, slightly shaken. In 16 steps F fell by 0.16 eV, E0 ended at −779.5639 eV, and the largest force ended at 0.076 eV/Å. The cell's moment is 3.12 μB, against 3.65 without the defect.

Its atoms are Na 1 to 13, Cl 14 to 61, Cu 62 to 84 and Te 85 to 90. These are the relaxed atoms nearest to the defect, and any others that moved far, with the moments that VASP found in their spheres.

| Atom | From the defect (Å) | Offset x, y, z (Å) | Moved (Å) | Moment (μB) |
|---|---|---|---|---|
| Na3 (the defect's) | 0.00 | 0.00 0.00 0.00 | 0.12 | 0.00 |
| Cl15 | 2.61 | 0.00 0.44 2.58 | 0.39 | 0.00 |
| Cl42 | 2.65 | 1.93 1.78 −0.42 | 0.42 | 0.00 |
| Cl33 | 2.67 | −1.87 −1.89 0.28 | 0.33 | 0.02 |
| Cl20 | 2.68 | −0.03 −0.75 −2.57 | 0.20 | 0.00 |
| Cl34 | 2.75 | −2.26 1.50 −0.45 | 0.12 | −0.07 |
| Cl41 | 2.80 | 2.19 −1.72 0.30 | 0.05 | 0.07 |
| Cu79 | 3.69 | 3.69 0.00 −0.08 | 0.08 | 0.62 |
| Cu71 | 3.77 | −3.76 −0.20 −0.07 | 0.10 | −0.65 |
| Na6 | 3.78 | −1.81 −1.51 2.96 | 0.05 | 0.00 |
| Na8 | 3.83 | 1.87 −1.47 3.00 | 0.05 | 0.00 |
| Cu73 | 3.88 | −0.11 2.69 2.79 | 0.08 | 0.06 |
| Cu76 | 3.90 | 1.72 2.33 −2.62 | 0.03 | 0.00 |
| Cu72 | 3.99 | −1.99 2.26 −2.61 | 0.06 | −0.01 |

E_defect − E_perfect = −779.5639 − (−783.2388) = 3.675 eV.

With the second sampling of k the same atoms gave this.

```
   1 F= -.77958919E+03 E0= -.77957058E+03  d E =-.372112E-01  mag=     3.3205
```

There the difference is −779.5706 − (−783.2737) = 3.703 eV, which is the one used, as that mesh is denser. The error bar is √(0.028² + 0.006²), which is rounded to 0.03 eV.

Against the pure elements, E_f = 3.703 − (−3.274) + (−9.143) = −2.17 ± 0.03 eV. It becomes −2.17 − (−3.06) + (−0.27) = 0.62 eV when fixed by the rival phases.

#### The Cu vacancy, on site Cu1

##### Charge 0

VASP printed this energy after each step of the relaxation, in eV, and then these last iterations.

```
   1 F= -.77318400E+03 E0= -.77316627E+03  d E =-.354626E-01  mag=     4.1003
   1 F= -.77323792E+03 E0= -.77322044E+03  d E =-.773238E+03  mag=     4.0948
   2 F= -.77325473E+03 E0= -.77323830E+03  d E =-.773255E+03  mag=     4.0849
   3 F= -.77326167E+03 E0= -.77324580E+03  d E =-.773262E+03  mag=     4.0783
   4 F= -.77326479E+03 E0= -.77324906E+03  d E =-.773265E+03  mag=     4.0809
   5 F= -.77325070E+03 E0= -.77323535E+03  d E =-.773251E+03  mag=     4.0771
   6 F= -.77326753E+03 E0= -.77325201E+03  d E =-.773268E+03  mag=     4.0779
   7 F= -.77326748E+03 E0= -.77325189E+03  d E =-.773267E+03  mag=     4.0794
   8 F= -.77326970E+03 E0= -.77325435E+03  d E =-.773270E+03  mag=     4.0767
   9 F= -.77326848E+03 E0= -.77325347E+03  d E =-.773268E+03  mag=     4.0761
  10 F= -.77327068E+03 E0= -.77325555E+03  d E =-.773271E+03  mag=     4.0773
  11 F= -.77326511E+03 E0= -.77324978E+03  d E =-.773265E+03  mag=     4.0777
  12 F= -.77327131E+03 E0= -.77325612E+03  d E =-.773271E+03  mag=     4.0772
  13 F= -.77326167E+03 E0= -.77324657E+03  d E =-.773262E+03  mag=     4.0794
   1 F= -.77326175E+03 E0= -.77324672E+03  d E =-.300561E-01  mag=     4.0782

       N       E                     dE             d eps       ncg     rms          rms(c)
DAV:   1    -0.773262210821E+03   -0.77326E+03   -0.37853E-03 13680   0.593E-01    0.287E-01
DAV:   2    -0.773261664432E+03    0.54639E-03   -0.41560E-03 12750   0.971E-01    0.793E-02
DAV:   3    -0.773261746322E+03   -0.81890E-04   -0.50951E-04 10410   0.164E-01    0.811E-02
DAV:   4    -0.773261749527E+03   -0.32054E-05   -0.89142E-05  7260   0.164E-01
   1 F= -.77326175E+03 E0= -.77324672E+03  d E =-.300561E-01  mag=     4.0782

  free  energy   TOTEN  =      -773.26174953 eV
  energy  without entropy=     -773.23169344  energy(sigma->0) =     -773.24672149
```

It started from PET-MAD's structure, slightly shaken. In 15 steps F fell by 0.08 eV, E0 ended at −773.2467 eV, and the largest force ended at 0.098 eV/Å. The cell's moment is 4.08 μB, against 3.65 without the defect.

Its atoms are Na 1 to 12, Cl 13 to 60, Cu 61 to 83 and Te 84 to 89. These are the relaxed atoms nearest to the defect, and any others that moved far, with the moments that VASP found in their spheres.

| Atom | From the defect (Å) | Offset x, y, z (Å) | Moved (Å) | Moment (μB) |
|---|---|---|---|---|
| Cl18 | 2.11 | 0.02 1.65 −1.32 | 0.24 | 0.08 |
| Cl38 | 2.31 | 0.10 −2.23 −0.59 | 0.03 | 0.09 |
| Cl15 | 2.38 | 1.87 0.19 1.46 | 0.05 | 0.01 |
| Cl55 | 2.42 | −1.89 0.19 1.50 | 0.08 | 0.00 |
| Cu80 | 3.64 | −3.64 0.00 0.01 | 0.09 | 0.00 |
| Cu64 | 3.65 | 3.65 0.03 0.01 | 0.09 | 0.06 |
| Cu69 | 3.75 | −1.62 2.04 −2.69 | 0.22 | 0.35 |
| Cu61 | 3.76 | 1.66 2.00 −2.72 | 0.30 | 0.31 |
| Cl17 | 3.77 | 1.67 −1.09 −3.20 | 0.01 | 0.06 |
| Cu74 | 3.87 | 0.03 −2.69 −2.78 | 0.07 | 0.63 |
| Te87 | 3.97 | 1.84 −1.89 2.96 | 0.10 | 0.00 |
| Cl57 | 3.97 | −2.08 −1.13 −3.19 | 0.02 | −0.06 |
| Te86 | 4.01 | −1.90 −1.90 2.97 | 0.09 | 0.00 |
| Cl13 | 4.15 | −0.18 3.77 1.73 | 0.21 | 0.00 |

E_defect − E_perfect = −773.2467 − (−783.2388) = 9.992 eV.

With the second sampling of k the same atoms gave this.

```
   1 F= -.77326266E+03 E0= -.77324605E+03  d E =-.332029E-01  mag=     4.2918
```

There the difference is −773.2460 − (−783.2737) = 10.028 eV, which is the one used, as that mesh is denser. The error bar is √(0.035² + 0.016²), which is rounded to 0.04 eV.

Against the pure elements, E_f = 10.028 + (−9.143) = 0.88 ± 0.04 eV. It becomes 0.88 + (−0.27) = 0.61 eV when fixed by the rival phases.

#### The Cu interstitial, from void 5

##### Charge 0

VASP printed this energy after each step of the relaxation, in eV, and then these last iterations.

```
   1 F= -.79256410E+03 E0= -.79252488E+03  d E =-.784420E-01  mag=     3.3303
   1 F= -.79265686E+03 E0= -.79261732E+03  d E =-.792657E+03  mag=     3.3744
   2 F= -.79267834E+03 E0= -.79263849E+03  d E =-.792678E+03  mag=     3.3931
   3 F= -.79268371E+03 E0= -.79264400E+03  d E =-.792684E+03  mag=     3.4210
   4 F= -.79268673E+03 E0= -.79264716E+03  d E =-.792687E+03  mag=     3.4274
   5 F= -.79266032E+03 E0= -.79262192E+03  d E =-.792660E+03  mag=     3.4561
   6 F= -.79268807E+03 E0= -.79264863E+03  d E =-.792688E+03  mag=     3.4355
   7 F= -.79268911E+03 E0= -.79264980E+03  d E =-.792689E+03  mag=     3.4444
   8 F= -.79268177E+03 E0= -.79264285E+03  d E =-.792682E+03  mag=     3.4745
   9 F= -.79268832E+03 E0= -.79264903E+03  d E =-.792688E+03  mag=     3.4576
  10 F= -.79265764E+03 E0= -.79261807E+03  d E =-.792658E+03  mag=     3.4068
  11 F= -.79268906E+03 E0= -.79264969E+03  d E =-.792689E+03  mag=     3.4465
  12 F= -.79269042E+03 E0= -.79265127E+03  d E =-.792690E+03  mag=     3.4601
   1 F= -.79269041E+03 E0= -.79265121E+03  d E =-.783908E-01  mag=     3.4635

       N       E                     dE             d eps       ncg     rms          rms(c)
...
DAV:   5    -0.792690806593E+03   -0.24663E-02   -0.30321E-02 19470   0.626E-01    0.486E-01
DAV:   6    -0.792691088013E+03   -0.28142E-03   -0.20195E-03 17355   0.181E-01    0.385E-01
DAV:   7    -0.792690594353E+03    0.49366E-03   -0.95778E-04 11985   0.466E-01    0.220E-01
DAV:   8    -0.792690284649E+03    0.30970E-03   -0.65786E-03 21915   0.691E-01    0.155E-01
DAV:   9    -0.792690461773E+03   -0.17712E-03   -0.26481E-03 18705   0.193E-01    0.191E-01
DAV:  10    -0.792690406205E+03    0.55568E-04   -0.12341E-04  7515   0.716E-02
   1 F= -.79269041E+03 E0= -.79265121E+03  d E =-.783908E-01  mag=     3.4635

  free  energy   TOTEN  =      -792.69040620 eV
  energy  without entropy=     -792.61201536  energy(sigma->0) =     -792.65121078
```

It started from PET-MAD's structure, slightly shaken. In 14 steps F fell by 0.13 eV, E0 ended at −792.6512 eV, and the largest force ended at 0.034 eV/Å. The cell's moment is 3.46 μB, against 3.65 without the defect.

Its atoms are Na 1 to 12, Cl 13 to 60, Cu 61 to 85 and Te 86 to 91. These are the relaxed atoms nearest to the defect, and any others that moved far, with the moments that VASP found in their spheres.

| Atom | From the defect (Å) | Offset x, y, z (Å) | Moved (Å) | Moment (μB) |
|---|---|---|---|---|
| Cu85 (the defect's) | 0.00 | 0.00 0.00 0.00 |  | 0.01 |
| Cl35 | 2.33 | −1.94 −0.57 1.15 | 0.15 | −0.05 |
| Cl29 | 2.35 | 0.09 −1.66 −1.66 | 0.24 | 0.00 |
| Cl19 | 2.37 | 2.01 −0.52 1.14 | 0.12 | 0.05 |
| Cu72 | 2.59 | −0.06 2.45 0.84 | 0.15 | 0.00 |
| Te89 | 2.64 | 1.97 1.67 −0.55 | 0.23 | 0.01 |
| Te88 | 2.70 | −2.07 1.64 −0.55 | 0.23 | 0.02 |
| Cl33 | 3.47 | −0.21 1.70 3.02 | 0.09 | −0.06 |
| Na10 | 3.55 | −1.79 −3.05 −0.31 | 0.15 | 0.00 |
| Na12 | 3.66 | 2.07 −3.00 −0.31 | 0.11 | 0.00 |
| Na11 | 3.80 | −1.85 −0.60 −3.26 | 0.06 | 0.00 |
| Na1 | 3.87 | 1.98 −0.61 −3.27 | 0.03 | 0.00 |
| Cu71 | 3.90 | −1.83 0.10 3.45 | 0.06 | −0.60 |
| Cu63 | 3.96 | 1.94 0.14 3.45 | 0.01 | 0.60 |

These pairs are much closer than any of their kind in the perfect crystal: Cu–Cu at 2.59 Å.

E_defect − E_perfect = −792.6512 − (−783.2388) = −9.412 eV.

With the second sampling of k the same atoms gave this.

```
   1 F= -.79272430E+03 E0= -.79269269E+03  d E =-.632173E-01  mag=     3.2716
```

There the difference is −792.6927 − (−783.2737) = −9.419 eV, which is the one used, as that mesh is denser. The error bar is √(0.007² + 0.001²), which is rounded to 0.01 eV.

Against the pure elements, E_f = −9.419 − (−9.143) = −0.28 ± 0.01 eV. It becomes −0.28 − (−0.27) = 0.00 eV when fixed by the rival phases.

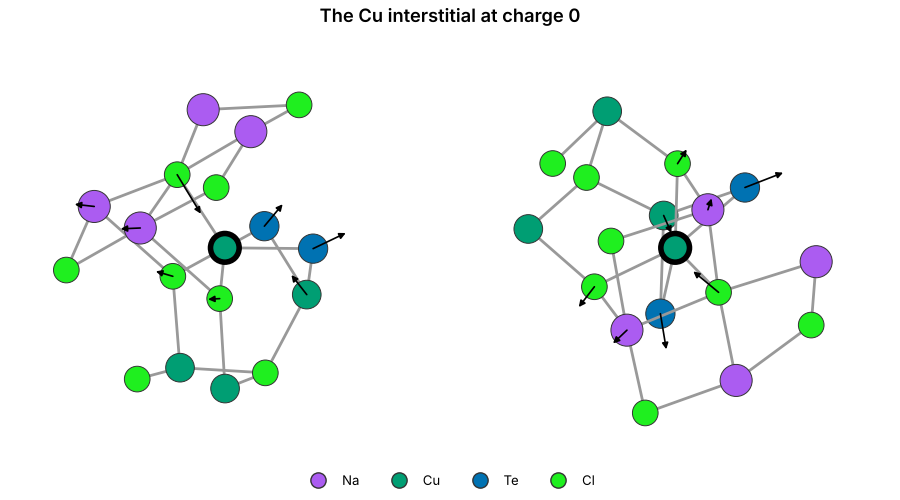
The relaxed atoms within 4.5 Å of the Cu interstitial at charge 0, in two views. The defect's own atom has a thick black ring. An arrow starts at an atom's new place and shows the move that brought it there, 5 times enlarged, where that is over 0.1 Å.

#### The Cu-on-Te antisite, on site Te1

##### Charge 0

VASP printed this energy after each step of the relaxation, in eV, and then these last iterations.

```
   1 F= -.76674310E+03 E0= -.76671675E+03  d E =-.526998E-01  mag=     3.8337
   1 F= -.76684695E+03 E0= -.76681973E+03  d E =-.766847E+03  mag=     3.5472
   2 F= -.76688771E+03 E0= -.76686071E+03  d E =-.766888E+03  mag=     3.4392
   3 F= -.76691261E+03 E0= -.76689045E+03  d E =-.766913E+03  mag=     3.0599
   4 F= -.76692328E+03 E0= -.76690216E+03  d E =-.766923E+03  mag=     3.1055
   5 F= -.76692938E+03 E0= -.76690756E+03  d E =-.766929E+03  mag=     3.0328
   6 F= -.76693328E+03 E0= -.76691120E+03  d E =-.766933E+03  mag=     3.0182
   7 F= -.76692960E+03 E0= -.76690657E+03  d E =-.766930E+03  mag=     3.0286
   8 F= -.76693287E+03 E0= -.76691058E+03  d E =-.766933E+03  mag=     3.0684
   9 F= -.76693381E+03 E0= -.76691104E+03  d E =-.766934E+03  mag=     3.0792
  10 F= -.76693124E+03 E0= -.76690759E+03  d E =-.766931E+03  mag=     3.0913
  11 F= -.76694017E+03 E0= -.76691740E+03  d E =-.766940E+03  mag=     3.0479
  12 F= -.76694177E+03 E0= -.76691895E+03  d E =-.766942E+03  mag=     3.0493
  13 F= -.76694231E+03 E0= -.76691928E+03  d E =-.766942E+03  mag=     3.0522
  14 F= -.76694281E+03 E0= -.76692008E+03  d E =-.766943E+03  mag=     3.0631
  15 F= -.76694320E+03 E0= -.76692004E+03  d E =-.766943E+03  mag=     3.0538
  16 F= -.76694360E+03 E0= -.76692053E+03  d E =-.766944E+03  mag=     3.0436
  17 F= -.76694507E+03 E0= -.76692190E+03  d E =-.766945E+03  mag=     3.0469
  18 F= -.76694479E+03 E0= -.76692171E+03  d E =-.766945E+03  mag=     3.0464
   1 F= -.76694618E+03 E0= -.76692289E+03  d E =-.465844E-01  mag=     3.0577

       N       E                     dE             d eps       ncg     rms          rms(c)
...
DAV:   5    -0.766947363800E+03   -0.50362E-02   -0.52521E-02 19635   0.871E-01    0.806E-01
DAV:   6    -0.766947955330E+03   -0.59153E-03   -0.33795E-03 19095   0.261E-01    0.599E-01
DAV:   7    -0.766946664620E+03    0.12907E-02   -0.24286E-03 17625   0.604E-01    0.315E-01
DAV:   8    -0.766946128657E+03    0.53596E-03   -0.10584E-02 20910   0.789E-01    0.244E-01
DAV:   9    -0.766946261963E+03   -0.13331E-03   -0.34007E-03 18870   0.274E-01    0.278E-01
DAV:  10    -0.766946184248E+03    0.77715E-04   -0.23309E-04  7905   0.695E-02
   1 F= -.76694618E+03 E0= -.76692289E+03  d E =-.465844E-01  mag=     3.0577

  free  energy   TOTEN  =      -766.94618425 eV
  energy  without entropy=     -766.89959986  energy(sigma->0) =     -766.92289206
```

It started from PET-MAD's structure, slightly shaken. In 20 steps F fell by 0.20 eV, E0 ended at −766.9229 eV, and the largest force ended at 0.033 eV/Å. The cell's moment is 3.06 μB, against 3.65 without the defect.

Its atoms are Na 1 to 12, Cl 13 to 60, Cu 61 to 85 and Te 86 to 90. These are the relaxed atoms nearest to the defect, and any others that moved far, with the moments that VASP found in their spheres.

| Atom | From the defect (Å) | Offset x, y, z (Å) | Moved (Å) | Moment (μB) |
|---|---|---|---|---|
| Cu65 (the defect's) | 0.00 | 0.00 0.00 0.00 | 0.45 | 0.01 |
| Cl43 | 2.14 | −0.21 −1.74 1.23 | 0.60 | 0.05 |
| Cl39 | 2.17 | −0.23 1.56 −1.48 | 0.42 | 0.01 |
| Cu64 | 2.65 | 2.10 0.84 1.39 | 0.57 | 0.01 |
| Te86 | 3.55 | 3.53 −0.36 −0.20 | 0.12 | −0.03 |
| Cu85 | 3.58 | −3.08 1.00 1.51 | 1.03 | −0.02 |
| Cl20 | 3.66 | 1.44 2.98 1.55 | 0.05 | 0.01 |
| Cl17 | 3.75 | 1.54 −0.01 3.42 | 0.15 | 0.07 |
| Cu78 | 3.81 | 1.58 1.60 −3.08 | 0.14 | 0.06 |
| Cu76 | 3.90 | −0.18 −1.53 3.58 | 0.21 | 0.60 |
| Na7 | 3.97 | −0.17 −2.58 −3.02 | 0.12 | 0.00 |
| Cu74 | 4.05 | −2.10 1.57 −3.08 | 0.14 | 0.05 |
| Cl46 | 4.12 | 1.66 −0.60 −3.73 | 0.07 | 0.07 |
| Cl36 | 4.13 | −2.28 3.06 1.57 | 0.10 | 0.01 |
| Na6 | 4.46 | −0.11 −4.46 0.17 | 0.39 | 0.00 |

These pairs are much closer than any of their kind in the perfect crystal: Cu–Cu at 2.65 Å and Cu–Cu at 2.83 Å.

E_defect − E_perfect = −766.9229 − (−783.2388) = 16.316 eV.

With the second sampling of k the same atoms gave this.

```
   1 F= -.76694498E+03 E0= -.76691912E+03  d E =-.517262E-01  mag=     3.0813
```

There the difference is −766.9191 − (−783.2737) = 16.355 eV, which is the one used, as that mesh is denser. The error bar is √(0.039² + 0.006²), which is rounded to 0.04 eV.

Against the pure elements, E_f = 16.355 − (−9.143) + (−25.246) = 0.25 ± 0.04 eV. It becomes 0.25 − (−0.27) + (0.00) = 0.52 eV when fixed by the rival phases.

#### The Te vacancy, on site Te1

##### Charge 0

VASP printed this energy after each step of the relaxation, in eV, and then these last iterations.

```
   1 F= -.75704460E+03 E0= -.75702285E+03  d E =-.435059E-01  mag=     4.0310
   1 F= -.75717658E+03 E0= -.75715862E+03  d E =-.757177E+03  mag=     4.0031
   2 F= -.75722432E+03 E0= -.75720771E+03  d E =-.757224E+03  mag=     4.0140
   3 F= -.75724228E+03 E0= -.75722617E+03  d E =-.757242E+03  mag=     4.0030
   4 F= -.75725424E+03 E0= -.75723890E+03  d E =-.757254E+03  mag=     4.0059
   5 F= -.75726031E+03 E0= -.75724540E+03  d E =-.757260E+03  mag=     3.9992
   6 F= -.75726062E+03 E0= -.75724611E+03  d E =-.757261E+03  mag=     4.0014
   7 F= -.75724613E+03 E0= -.75723233E+03  d E =-.757246E+03  mag=     4.0016
   8 F= -.75726667E+03 E0= -.75725227E+03  d E =-.757267E+03  mag=     4.0024
   9 F= -.75726565E+03 E0= -.75725094E+03  d E =-.757266E+03  mag=     4.0023
  10 F= -.75726822E+03 E0= -.75725361E+03  d E =-.757268E+03  mag=     4.0019
  11 F= -.75726456E+03 E0= -.75725017E+03  d E =-.757265E+03  mag=     4.0019
  12 F= -.75726876E+03 E0= -.75725430E+03  d E =-.757269E+03  mag=     4.0010
  13 F= -.75723237E+03 E0= -.75721770E+03  d E =-.757232E+03  mag=     4.0008
   1 F= -.75726882E+03 E0= -.75725438E+03  d E =-.288818E-01  mag=     4.0015

       N       E                     dE             d eps       ncg     rms          rms(c)
...
DAV:   9    -0.757266539722E+03   -0.16529E-02   -0.13619E-01 19485   0.179E+00    0.677E-01
DAV:  10    -0.757267909593E+03   -0.13699E-02   -0.28158E-02 19020   0.135E+00    0.539E-01
DAV:  11    -0.757267964186E+03   -0.54593E-04   -0.55272E-03 18450   0.530E-01    0.360E-01
DAV:  12    -0.757268420740E+03   -0.45655E-03   -0.46240E-03 18585   0.581E-01    0.171E-01
DAV:  13    -0.757268786127E+03   -0.36539E-03   -0.33319E-03 18720   0.442E-01    0.122E-01
DAV:  14    -0.757268822707E+03   -0.36579E-04   -0.11727E-03 13680   0.179E-01
   1 F= -.75726882E+03 E0= -.75725438E+03  d E =-.288818E-01  mag=     4.0015

  free  energy   TOTEN  =      -757.26882271 eV
  energy  without entropy=     -757.23994088  energy(sigma->0) =     -757.25438179
```

It started from PET-MAD's structure, slightly shaken. In 15 steps F fell by 0.22 eV, E0 ended at −757.2544 eV, and the largest force ended at 0.063 eV/Å. The cell's moment is 4.00 μB, against 3.65 without the defect.

Its atoms are Na 1 to 12, Cl 13 to 60, Cu 61 to 84 and Te 85 to 89. These are the relaxed atoms nearest to the defect, and any others that moved far, with the moments that VASP found in their spheres.

| Atom | From the defect (Å) | Offset x, y, z (Å) | Moved (Å) | Moment (μB) |
|---|---|---|---|---|
| Cl43 | 2.09 | 0.20 −1.46 1.48 | 0.57 | 0.09 |
| Cl39 | 2.43 | 0.01 1.96 −1.44 | 0.27 | 0.05 |
| Cu64 | 3.18 | 2.53 1.09 1.60 | 0.71 | 0.01 |
| Na7 | 3.26 | 0.13 −1.93 −2.63 | 0.30 | 0.00 |
| Cu84 | 3.57 | −2.85 1.32 1.70 | 1.09 | −0.01 |
| Cu75 | 3.90 | 0.15 −1.25 3.69 | 0.23 | 0.63 |
| Te85 | 3.90 | 3.90 −0.12 −0.02 | 0.22 | −0.01 |
| Cu73 | 3.91 | −1.76 2.03 −2.84 | 0.22 | 0.16 |
| Cu77 | 3.93 | 1.78 2.07 −2.83 | 0.25 | 0.17 |
| Te89 | 3.94 | −3.93 −0.05 −0.01 | 0.20 | −0.01 |
| Cl53 | 3.96 | −1.71 −3.31 −1.36 | 0.08 | 0.00 |
| Na6 | 3.98 | 0.18 −3.95 0.44 | 0.63 | 0.00 |
| Cl14 | 4.04 | −1.81 −0.21 −3.61 | 0.06 | 0.08 |
| Cl20 | 4.05 | 1.79 3.23 1.69 | 0.06 | 0.01 |

These pairs are much closer than any of their kind in the perfect crystal: Cu–Cu at 2.78 Å.

E_defect − E_perfect = −757.2544 − (−783.2388) = 25.984 eV.

With the second sampling of k the same atoms gave this.

```
   1 F= -.75727053E+03 E0= -.75725752E+03  d E =-.260155E-01  mag=     3.9953
```

There the difference is −757.2575 − (−783.2737) = 26.016 eV, which is the one used, as that mesh is denser. The error bar is √(0.032² + 0.029²), which is rounded to 0.05 eV.

Against the pure elements, E_f = 26.016 + (−25.246) = 0.77 ± 0.05 eV. It becomes 0.77 + (0.00) = 0.77 eV when fixed by the rival phases.

#### The Te interstitial, from void 1

##### Charge 0

VASP printed this energy after each step of the relaxation, in eV, and then these last iterations.

```
   1 F= -.80623488E+03 E0= -.80620460E+03  d E =-.605622E-01  mag=     2.1456
   1 F= -.80657278E+03 E0= -.80654461E+03  d E =-.806573E+03  mag=     2.2161
   2 F= -.80670359E+03 E0= -.80667769E+03  d E =-.806704E+03  mag=     2.2225
   3 F= -.80676689E+03 E0= -.80674132E+03  d E =-.806767E+03  mag=     2.2288
   4 F= -.80681214E+03 E0= -.80678656E+03  d E =-.806812E+03  mag=     2.1999
   5 F= -.80684309E+03 E0= -.80681801E+03  d E =-.806843E+03  mag=     2.1424
   6 F= -.80686759E+03 E0= -.80684294E+03  d E =-.806868E+03  mag=     2.1169
   7 F= -.80689083E+03 E0= -.80686649E+03  d E =-.806891E+03  mag=     2.0776
   8 F= -.80690257E+03 E0= -.80687792E+03  d E =-.806903E+03  mag=     2.0788
   9 F= -.80690560E+03 E0= -.80688074E+03  d E =-.806906E+03  mag=     2.0901
  10 F= -.80689825E+03 E0= -.80687287E+03  d E =-.806898E+03  mag=     2.0955
  11 F= -.80691548E+03 E0= -.80689034E+03  d E =-.806915E+03  mag=     2.0982
  12 F= -.80691679E+03 E0= -.80689166E+03  d E =-.806917E+03  mag=     2.0882
  13 F= -.80691382E+03 E0= -.80688881E+03  d E =-.806914E+03  mag=     2.0928
  14 F= -.80691785E+03 E0= -.80689286E+03  d E =-.806918E+03  mag=     2.0897
  15 F= -.80691703E+03 E0= -.80689225E+03  d E =-.806917E+03  mag=     2.0975
  16 F= -.80692010E+03 E0= -.80689531E+03  d E =-.806920E+03  mag=     2.0932
  17 F= -.80691924E+03 E0= -.80689447E+03  d E =-.806919E+03  mag=     2.0890
  18 F= -.80691855E+03 E0= -.80689363E+03  d E =-.806919E+03  mag=     2.0908
   1 F= -.80691872E+03 E0= -.80689356E+03  d E =-.503170E-01  mag=     2.0983

       N       E                     dE             d eps       ncg     rms          rms(c)
...
DAV:   5    -0.806919806606E+03   -0.46497E-02   -0.53242E-02 19470   0.951E-01    0.744E-01
DAV:   6    -0.806920194460E+03   -0.38785E-03   -0.40980E-03 18435   0.323E-01    0.602E-01
DAV:   7    -0.806919251559E+03    0.94290E-03   -0.11256E-03 13320   0.366E-01    0.334E-01
DAV:   8    -0.806918638950E+03    0.61261E-03   -0.80484E-03 20040   0.529E-01    0.147E-01
DAV:   9    -0.806918754287E+03   -0.11534E-03   -0.20160E-03 18210   0.158E-01    0.134E-01
DAV:  10    -0.806918719260E+03    0.35027E-04   -0.98460E-05  7470   0.701E-02
   1 F= -.80691872E+03 E0= -.80689356E+03  d E =-.503170E-01  mag=     2.0983

  free  energy   TOTEN  =      -806.91871926 eV
  energy  without entropy=     -806.86840226  energy(sigma->0) =     -806.89356076
```

It started from PET-MAD's structure, slightly shaken. In 20 steps F fell by 0.68 eV, E0 ended at −806.8936 eV, and the largest force ended at 0.064 eV/Å. The cell's moment is 2.10 μB, against 3.65 without the defect.

Its atoms are Na 1 to 12, Cl 13 to 60, Cu 61 to 84 and Te 85 to 91. These are the relaxed atoms nearest to the defect, and any others that moved far, with the moments that VASP found in their spheres.

| Atom | From the defect (Å) | Offset x, y, z (Å) | Moved (Å) | Moment (μB) |
|---|---|---|---|---|
| Te91 (the defect's) | 0.00 | 0.00 0.00 0.00 |  | −0.38 |
| Cu71 | 2.55 | 0.49 −2.48 0.29 | 0.49 | −0.32 |
| Cl25 | 2.55 | −2.54 −0.13 −0.18 | 0.83 | 0.03 |
| Cl33 | 2.55 | 2.55 −0.05 −0.07 | 0.67 | −0.01 |
| Cu69 | 2.74 | 0.31 0.55 2.66 | 0.48 | −0.24 |
| Cu68 | 2.85 | −1.57 0.39 −2.35 | 0.12 | −0.01 |
| Cl30 | 3.21 | 0.47 −1.69 2.68 | 0.25 | −0.11 |
| Cu66 | 3.26 | −1.37 2.92 0.40 | 0.16 | −0.03 |
| Cl34 | 3.29 | 0.41 2.66 1.89 | 0.47 | −0.07 |
| Cu72 | 3.35 | 2.29 0.48 −2.39 | 0.24 | −0.04 |
| Cl35 | 3.44 | 0.51 −2.70 −2.07 | 0.21 | −0.08 |
| Cl28 | 3.65 | −1.66 2.67 −1.86 | 0.05 | −0.01 |
| Te87 | 3.69 | 0.36 −0.66 −3.61 | 0.12 | −0.05 |
| Cu82 | 3.74 | 2.27 2.95 0.41 | 0.10 | 0.06 |

E_defect − E_perfect = −806.8936 − (−783.2388) = −23.655 eV.

With the second sampling of k the same atoms gave this.

```
   1 F= -.80693293E+03 E0= -.80691088E+03  d E =-.440924E-01  mag=     0.1849
```

There the difference is −806.9109 − (−783.2737) = −23.637 eV, which is the one used, as that mesh is denser. The error bar is √(0.018² + 0.003²), which is rounded to 0.02 eV.

Against the pure elements, E_f = −23.637 − (−25.246) = 1.61 ± 0.02 eV. It becomes 1.61 − (0.00) = 1.61 eV when fixed by the rival phases.

#### The Te-on-Cu antisite, on site Cu3

##### Charge 0

VASP printed this energy after each step of the relaxation, in eV, and then these last iterations.

```
   1 F= -.79783070E+03 E0= -.79776482E+03  d E =-.131758E+00  mag=     0.1963
   1 F= -.79803103E+03 E0= -.79797067E+03  d E =-.798031E+03  mag=    -0.5041
   2 F= -.79810783E+03 E0= -.79805105E+03  d E =-.798108E+03  mag=    -0.5693
   3 F= -.79813243E+03 E0= -.79807759E+03  d E =-.798132E+03  mag=    -0.6001
   4 F= -.79814485E+03 E0= -.79809232E+03  d E =-.798145E+03  mag=    -0.6184
   5 F= -.79815247E+03 E0= -.79810106E+03  d E =-.798152E+03  mag=    -0.6336
   6 F= -.79815530E+03 E0= -.79810372E+03  d E =-.798155E+03  mag=    -0.6267
   7 F= -.79815693E+03 E0= -.79810612E+03  d E =-.798157E+03  mag=    -0.6192
   8 F= -.79815910E+03 E0= -.79810816E+03  d E =-.798159E+03  mag=    -0.6160
   9 F= -.79815432E+03 E0= -.79810319E+03  d E =-.798154E+03  mag=    -0.6037
  10 F= -.79815979E+03 E0= -.79810913E+03  d E =-.798160E+03  mag=    -0.6129
  11 F= -.79815632E+03 E0= -.79810655E+03  d E =-.798156E+03  mag=    -0.6230
  12 F= -.79816204E+03 E0= -.79811183E+03  d E =-.798162E+03  mag=    -0.6113
  13 F= -.79815676E+03 E0= -.79810540E+03  d E =-.798157E+03  mag=    -0.6051
  14 F= -.79816135E+03 E0= -.79811045E+03  d E =-.798161E+03  mag=    -0.6007
   1 F= -.79816138E+03 E0= -.79811051E+03  d E =-.101729E+00  mag=    -0.5968

       N       E                     dE             d eps       ncg     rms          rms(c)
DAV:   1    -0.798161501913E+03   -0.79816E+03   -0.38879E-04  8085   0.214E-01    0.234E-01
DAV:   2    -0.798161399912E+03    0.10200E-03   -0.20081E-03 12000   0.646E-01    0.235E-01
DAV:   3    -0.798161364268E+03    0.35644E-04   -0.49647E-04  9825   0.313E-01    0.787E-02
DAV:   4    -0.798161376134E+03   -0.11866E-04   -0.69873E-05  7770   0.114E-01
   1 F= -.79816138E+03 E0= -.79811051E+03  d E =-.101729E+00  mag=    -0.5968

  free  energy   TOTEN  =      -798.16137613 eV
  energy  without entropy=     -798.05964667  energy(sigma->0) =     -798.11051140
```

It started from PET-MAD's structure, slightly shaken. In 16 steps F fell by 0.33 eV, E0 ended at −798.1105 eV, and the largest force ended at 0.069 eV/Å. The cell's moment is −0.60 μB, against 3.65 without the defect.

Its atoms are Na 1 to 12, Cl 13 to 60, Cu 61 to 83 and Te 84 to 90. These are the relaxed atoms nearest to the defect, and any others that moved far, with the moments that VASP found in their spheres.

| Atom | From the defect (Å) | Offset x, y, z (Å) | Moved (Å) | Moment (μB) |
|---|---|---|---|---|
| Te84 (the defect's) | 0.00 | 0.00 0.00 0.00 | 0.06 | 0.00 |
| Cl40 | 2.43 | 1.74 −1.67 0.35 | 0.43 | 0.00 |
| Cl14 | 2.46 | 0.01 0.57 2.40 | 0.13 | 0.00 |
| Cl32 | 2.48 | −1.69 −1.77 0.38 | 0.19 | 0.00 |
| Cl41 | 2.62 | 1.95 1.70 −0.41 | 0.37 | 0.01 |
| Cl19 | 2.64 | −0.01 −0.70 −2.55 | 0.29 | 0.00 |
| Cl33 | 2.77 | −2.20 1.62 −0.43 | 0.10 | −0.05 |
| Na5 | 3.89 | −1.88 −1.38 3.12 | 0.06 | 0.00 |
| Na7 | 3.95 | 1.95 −1.36 3.15 | 0.12 | 0.00 |
| Cu70 | 3.97 | −3.97 0.06 −0.03 | 0.20 | −0.55 |
| Cu78 | 4.00 | 4.00 0.07 0.00 | 0.30 | 0.20 |
| Cu75 | 4.02 | 1.77 2.47 −2.62 | 0.12 | −0.01 |
| Cu71 | 4.13 | −2.01 2.47 −2.62 | 0.11 | −0.01 |
| Cl42 | 4.25 | −0.08 4.11 1.07 | 0.37 | −0.04 |
| Cu77 | 5.04 | −1.65 −4.76 0.10 | 0.73 | −0.14 |
| Cu72 | 5.20 | −0.11 4.00 3.32 | 1.32 | −0.02 |
| Cu69 | 5.29 | 1.97 −4.90 0.08 | 0.90 | −0.11 |
| Cl49 | 5.88 | 5.58 1.81 −0.39 | 0.30 | 0.01 |
| Cl37 | 6.16 | 1.89 −2.18 −5.44 | 0.30 | 0.00 |

E_defect − E_perfect = −798.1105 − (−783.2388) = −14.872 eV.

With the second sampling of k the same atoms gave this.

```
   1 F= -.79818987E+03 E0= -.79814678E+03  d E =-.861785E-01  mag=    -0.3413
```

There the difference is −798.1468 − (−783.2737) = −14.873 eV, which is the one used, as that mesh is denser. The error bar is √(0.001² + 0.007²), which is rounded to 0.01 eV.

Against the pure elements, E_f = −14.873 + (−9.143) − (−25.246) = 1.23 ± 0.01 eV. It becomes 1.23 + (−0.27) − (0.00) = 0.96 eV when fixed by the rival phases.

#### The Te-on-Cl antisite, on site Cl3

##### Charge 0

VASP printed this energy after each step of the relaxation, in eV, and then these last iterations.

```
   1 F= -.80102073E+03 E0= -.80099635E+03  d E =-.487568E-01  mag=     4.4573
   1 F= -.80014584E+03 E0= -.80011241E+03  d E =-.800146E+03  mag=     5.2137
   2 F= -.80099919E+03 E0= -.80097777E+03  d E =-.800999E+03  mag=     4.7677
   3 F= -.80107388E+03 E0= -.80105135E+03  d E =-.801074E+03  mag=     4.5164
   4 F= -.80117876E+03 E0= -.80115498E+03  d E =-.801179E+03  mag=     4.4137
   5 F= -.80119841E+03 E0= -.80117469E+03  d E =-.801198E+03  mag=     4.3480
   6 F= -.80120435E+03 E0= -.80118071E+03  d E =-.801204E+03  mag=     4.3274
   7 F= -.80119975E+03 E0= -.80117647E+03  d E =-.801200E+03  mag=     4.2493
   8 F= -.80120104E+03 E0= -.80117820E+03  d E =-.801201E+03  mag=     4.2145
   9 F= -.80120191E+03 E0= -.80117886E+03  d E =-.801202E+03  mag=     4.2309
  10 F= -.80120623E+03 E0= -.80118353E+03  d E =-.801206E+03  mag=     4.2191
  11 F= -.80120219E+03 E0= -.80117976E+03  d E =-.801202E+03  mag=     4.2045
  12 F= -.80120798E+03 E0= -.80118527E+03  d E =-.801208E+03  mag=     4.2188
  13 F= -.80120668E+03 E0= -.80118410E+03  d E =-.801207E+03  mag=     4.2122
   1 F= -.80120944E+03 E0= -.80118694E+03  d E =-.450061E-01  mag=     4.2084

       N       E                     dE             d eps       ncg     rms          rms(c)
...
DAV:   5    -0.801210732362E+03   -0.40169E-02   -0.51519E-02 18720   0.893E-01    0.653E-01
DAV:   6    -0.801211046913E+03   -0.31455E-03   -0.39478E-03 17235   0.280E-01    0.521E-01
DAV:   7    -0.801210193045E+03    0.85387E-03   -0.12153E-03 12630   0.502E-01    0.297E-01
DAV:   8    -0.801209465793E+03    0.72725E-03   -0.95087E-03 20190   0.763E-01    0.220E-01
DAV:   9    -0.801209546165E+03   -0.80372E-04   -0.32177E-03 18255   0.283E-01    0.236E-01
DAV:  10    -0.801209444230E+03    0.10194E-03   -0.20005E-04  7980   0.765E-02
   1 F= -.80120944E+03 E0= -.80118694E+03  d E =-.450061E-01  mag=     4.2084

  free  energy   TOTEN  =      -801.20944423 eV
  energy  without entropy=     -801.16443818  energy(sigma->0) =     -801.18694120
```

It started from PET-MAD's structure, slightly shaken. In 15 steps F fell by 0.19 eV, E0 ended at −801.1869 eV, and the largest force ended at 0.034 eV/Å. The cell's moment is 4.21 μB, against 3.65 without the defect.

Its atoms are Na 1 to 12, Cl 13 to 59, Cu 60 to 83 and Te 84 to 90. These are the relaxed atoms nearest to the defect, and any others that moved far, with the moments that VASP found in their spheres.

| Atom | From the defect (Å) | Offset x, y, z (Å) | Moved (Å) | Moment (μB) |
|---|---|---|---|---|
| Te84 (the defect's) | 0.00 | 0.00 0.00 0.00 | 0.26 | 0.28 |
| Cu64 | 2.54 | 2.04 −0.47 −1.43 | 0.21 | 0.17 |
| Cu60 | 2.54 | −2.00 −0.51 −1.48 | 0.26 | 0.20 |
| Te88 | 2.71 | −0.03 −2.23 1.54 | 0.26 | 0.03 |
| Na8 | 3.15 | −0.14 2.34 2.10 | 0.38 | 0.00 |
| Cl20 | 3.62 | 1.67 3.20 0.36 | 0.05 | 0.01 |
| Cl17 | 3.66 | −1.89 1.20 −2.90 | 0.10 | 0.05 |
| Cl25 | 3.71 | 1.97 1.22 −2.89 | 0.07 | 0.06 |
| Cl37 | 3.75 | −1.79 −2.73 −1.86 | 0.07 | 0.09 |
| Cl54 | 3.79 | −3.78 −0.26 0.10 | 0.08 | 0.01 |
| Cl13 | 3.79 | −2.01 3.19 0.36 | 0.06 | 0.01 |
| Cl21 | 3.83 | 1.98 −2.70 −1.85 | 0.06 | 0.08 |
| Cl22 | 3.83 | 3.82 −0.25 0.11 | 0.08 | 0.01 |
| Cu75 | 3.87 | 1.88 −1.45 3.06 | 0.09 | 0.00 |

These pairs are much closer than any of their kind in the perfect crystal: Te–Te at 2.71 Å.

E_defect − E_perfect = −801.1869 − (−783.2388) = −17.948 eV.

With the second sampling of k the same atoms gave this.

```
   1 F= -.80122167E+03 E0= -.80120210E+03  d E =-.391499E-01  mag=     4.4459
```

There the difference is −801.2021 − (−783.2737) = −17.928 eV, which is the one used, as that mesh is denser. The error bar is √(0.020² + 0.004²), which is rounded to 0.02 eV.

Against the pure elements, E_f = −17.928 − (−25.246) + (−5.949) = 1.37 ± 0.02 eV. It becomes 1.37 − (0.00) + (−0.92) = 0.45 eV when fixed by the rival phases.

#### The Cl vacancy, on site Cl4

##### Charge 0

VASP printed this energy after each step of the relaxation, in eV, and then these last iterations.

```
   1 F= -.77570395E+03 E0= -.77565953E+03  d E =-.888403E-01  mag=     2.8849
   1 F= -.77578127E+03 E0= -.77573571E+03  d E =-.775781E+03  mag=     2.8646
   2 F= -.77580697E+03 E0= -.77576171E+03  d E =-.775807E+03  mag=     2.8590
   3 F= -.77581890E+03 E0= -.77577371E+03  d E =-.775819E+03  mag=     2.8485
   4 F= -.77582143E+03 E0= -.77577642E+03  d E =-.775821E+03  mag=     2.8445
   5 F= -.77580704E+03 E0= -.77576249E+03  d E =-.775807E+03  mag=     2.8470
   6 F= -.77582521E+03 E0= -.77578025E+03  d E =-.775825E+03  mag=     2.8523
   7 F= -.77582445E+03 E0= -.77577927E+03  d E =-.775824E+03  mag=     2.8602
   8 F= -.77582670E+03 E0= -.77578171E+03  d E =-.775827E+03  mag=     2.8671
   9 F= -.77582585E+03 E0= -.77578146E+03  d E =-.775826E+03  mag=     2.8729
  10 F= -.77582894E+03 E0= -.77578418E+03  d E =-.775829E+03  mag=     2.8830
  11 F= -.77582631E+03 E0= -.77578100E+03  d E =-.775826E+03  mag=     2.8876
  12 F= -.77582939E+03 E0= -.77578425E+03  d E =-.775829E+03  mag=     2.8889
  13 F= -.77580739E+03 E0= -.77576350E+03  d E =-.775807E+03  mag=     2.8962
   1 F= -.77582930E+03 E0= -.77578393E+03  d E =-.907383E-01  mag=     2.8881

       N       E                     dE             d eps       ncg     rms          rms(c)
...
DAV:   8    -0.775828348958E+03    0.28226E-01   -0.10786E-01 19980   0.440E+00    0.104E+00
DAV:   9    -0.775828912669E+03   -0.56371E-03   -0.11709E-01 18420   0.129E+00    0.980E-01
DAV:  10    -0.775828497355E+03    0.41531E-03   -0.30607E-02 17070   0.198E+00    0.407E-01
DAV:  11    -0.775828924193E+03   -0.42684E-03   -0.80905E-03 17940   0.987E-01    0.249E-01
DAV:  12    -0.775829165591E+03   -0.24140E-03   -0.26996E-03 17985   0.383E-01    0.170E-01
DAV:  13    -0.775829298944E+03   -0.13335E-03   -0.16240E-03 13695   0.329E-01
   1 F= -.77582930E+03 E0= -.77578393E+03  d E =-.907383E-01  mag=     2.8881

  free  energy   TOTEN  =      -775.82929894 eV
  energy  without entropy=     -775.73856065  energy(sigma->0) =     -775.78392980
```

It started from PET-MAD's structure, slightly shaken. In 15 steps F fell by 0.13 eV, E0 ended at −775.7839 eV, and the largest force ended at 0.043 eV/Å. The cell's moment is 2.89 μB, against 3.65 without the defect.

Its atoms are Na 1 to 12, Cl 13 to 59, Cu 60 to 83 and Te 84 to 89. These are the relaxed atoms nearest to the defect, and any others that moved far, with the moments that VASP found in their spheres.

| Atom | From the defect (Å) | Offset x, y, z (Å) | Moved (Å) | Moment (μB) |
|---|---|---|---|---|
| Na1 | 2.62 | −0.27 0.12 2.60 | 0.18 | 0.00 |
| Cu66 | 2.63 | 1.64 2.02 −0.41 | 0.35 | 0.32 |
| Cu74 | 2.94 | −2.33 1.75 −0.38 | 0.16 | 0.56 |
| Cl26 | 3.13 | 1.50 1.09 −2.53 | 0.13 | 0.03 |
| Cl21 | 3.16 | 1.48 2.09 1.85 | 0.15 | 0.04 |
| Cl16 | 3.29 | −0.51 3.18 −0.69 | 0.13 | 0.08 |
| Cu81 | 3.33 | −0.13 −3.32 −0.24 | 0.93 | 0.06 |
| Cl41 | 3.45 | 1.74 −2.83 0.94 | 0.12 | 0.02 |
| Cl33 | 3.53 | −1.89 −2.78 1.07 | 0.19 | 0.04 |
| Cl59 | 3.54 | −0.23 −2.56 −2.44 | 0.07 | 0.00 |
| Cl37 | 3.55 | −2.14 2.10 1.89 | 0.08 | 0.07 |
| Cl42 | 3.60 | −2.22 1.05 −2.63 | 0.02 | 0.05 |
| Cl23 | 3.66 | 3.66 0.08 0.00 | 0.09 | −0.05 |
| Cl55 | 3.71 | −3.71 −0.05 0.00 | 0.05 | 0.08 |
| Cl24 | 4.96 | 3.41 3.53 −0.69 | 0.34 | 0.02 |

E_defect − E_perfect = −775.7839 − (−783.2388) = 7.455 eV.

With the second sampling of k the same atoms gave this.

```
   1 F= -.77586099E+03 E0= -.77582053E+03  d E =-.809272E-01  mag=     2.7907
```

There the difference is −775.8205 − (−783.2737) = 7.453 eV, which is the one used, as that mesh is denser. The error bar is √(0.002² + 0.006²), which is rounded to 0.01 eV.

Against the pure elements, E_f = 7.453 + (−5.949) = 1.50 ± 0.01 eV. It becomes 1.50 + (−0.92) = 0.58 eV when fixed by the rival phases.

#### The Cl interstitial, from void 5

##### Charge 0

VASP printed this energy after each step of the relaxation, in eV, and then these last iterations.

```
   1 F= -.78873588E+03 E0= -.78871268E+03  d E =-.463991E-01  mag=     3.4058
   1 F= -.78891848E+03 E0= -.78889570E+03  d E =-.788918E+03  mag=     3.2717
   2 F= -.78900191E+03 E0= -.78897923E+03  d E =-.789002E+03  mag=     3.2394
   3 F= -.78902553E+03 E0= -.78900295E+03  d E =-.789026E+03  mag=     3.2482
   4 F= -.78903665E+03 E0= -.78901417E+03  d E =-.789037E+03  mag=     3.2318
   5 F= -.78904496E+03 E0= -.78902252E+03  d E =-.789045E+03  mag=     3.2157
   6 F= -.78900247E+03 E0= -.78897962E+03  d E =-.789002E+03  mag=     3.2188
   7 F= -.78904824E+03 E0= -.78902561E+03  d E =-.789048E+03  mag=     3.2273
   8 F= -.78905340E+03 E0= -.78903066E+03  d E =-.789053E+03  mag=     3.2392
   9 F= -.78903778E+03 E0= -.78901481E+03  d E =-.789038E+03  mag=     3.2807
  10 F= -.78905720E+03 E0= -.78903443E+03  d E =-.789057E+03  mag=     3.2516
  11 F= -.78905692E+03 E0= -.78903422E+03  d E =-.789057E+03  mag=     3.2404
  12 F= -.78905794E+03 E0= -.78903525E+03  d E =-.789058E+03  mag=     3.2361
  13 F= -.78905415E+03 E0= -.78903142E+03  d E =-.789054E+03  mag=     3.2417
  14 F= -.78905217E+03 E0= -.78902937E+03  d E =-.789052E+03  mag=     3.2508
  15 F= -.78905505E+03 E0= -.78903225E+03  d E =-.789055E+03  mag=     3.2547
   1 F= -.78905516E+03 E0= -.78903233E+03  d E =-.456538E-01  mag=     3.2548

       N       E                     dE             d eps       ncg     rms          rms(c)
DAV:   1    -0.789055559841E+03   -0.78906E+03   -0.23341E-03 11850   0.532E-01    0.245E-01
DAV:   2    -0.789055184366E+03    0.37548E-03   -0.28619E-03 13275   0.776E-01    0.681E-02
DAV:   3    -0.789055183600E+03    0.76535E-06   -0.27486E-04  9480   0.151E-01    0.430E-02
DAV:   4    -0.789055161581E+03    0.22019E-04   -0.78332E-05  7590   0.123E-01
   1 F= -.78905516E+03 E0= -.78903233E+03  d E =-.456538E-01  mag=     3.2548

  free  energy   TOTEN  =      -789.05516158 eV
  energy  without entropy=     -789.00950777  energy(sigma->0) =     -789.03233468
```

It started from PET-MAD's structure, slightly shaken. In 17 steps F fell by 0.32 eV, E0 ended at −789.0323 eV, and the largest force ended at 0.061 eV/Å. The cell's moment is 3.25 μB, against 3.65 without the defect.

Its atoms are Na 1 to 12, Cl 13 to 61, Cu 62 to 85 and Te 86 to 91. These are the relaxed atoms nearest to the defect, and any others that moved far, with the moments that VASP found in their spheres.

| Atom | From the defect (Å) | Offset x, y, z (Å) | Moved (Å) | Moment (μB) |
|---|---|---|---|---|
| Cl61 (the defect's) | 0.00 | 0.00 0.00 0.00 |  | 0.00 |
| Cu73 | 2.31 | −0.65 1.42 1.71 | 0.54 | −0.01 |
| Te89 | 2.59 | 2.53 0.41 0.38 | 0.78 | 0.00 |
| Te88 | 2.74 | −2.67 0.46 0.43 | 0.69 | −0.01 |
| Cl38 | 3.25 | 0.00 0.15 −3.24 | 0.03 | 0.08 |
| Cl19 | 3.37 | 2.27 −1.60 1.91 | 0.43 | 0.05 |
| Cl35 | 3.40 | −2.32 −1.57 1.91 | 0.43 | −0.05 |
| Cl15 | 3.41 | 1.91 2.55 −1.22 | 0.15 | 0.01 |
| Cu62 | 3.42 | −0.07 2.33 −2.51 | 0.15 | 0.04 |
| Na11 | 3.46 | −1.81 −1.74 −2.39 | 0.08 | 0.00 |
| Cl29 | 3.48 | 0.07 −3.25 −1.24 | 0.35 | 0.00 |
| Cl55 | 3.52 | −2.07 2.57 −1.23 | 0.10 | 0.00 |
| Na1 | 3.60 | 1.87 −1.83 −2.47 | 0.07 | 0.00 |
| Cl33 | 3.78 | −0.28 0.49 3.74 | 0.19 | −0.06 |
| Cu77 | 4.83 | 4.12 1.58 1.97 | 0.58 | 0.01 |
| Cu69 | 5.04 | −4.37 1.58 1.95 | 0.59 | 0.01 |

These pairs are much closer than any of their kind in the perfect crystal: Te–Te at 3.14 Å.

E_defect − E_perfect = −789.0323 − (−783.2388) = −5.793 eV.

With the second sampling of k the same atoms gave this.

```
   1 F= -.78905126E+03 E0= -.78902635E+03  d E =-.498216E-01  mag=     3.1750
```

There the difference is −789.0263 − (−783.2737) = −5.753 eV, which is the one used, as that mesh is denser. The error bar is √(0.041² + 0.009²), which is rounded to 0.04 eV.

Against the pure elements, E_f = −5.753 − (−5.949) = 0.20 ± 0.04 eV. It becomes 0.20 − (−0.92) = 1.12 eV when fixed by the rival phases.

#### The Cl-on-Te antisite, on site Te1

##### Charge 0

VASP printed this energy after each step of the relaxation, in eV, and then these last iterations.

```
   1 F= -.76357723E+03 E0= -.76355304E+03  d E =-.483702E-01  mag=     4.9617
   1 F= -.76377702E+03 E0= -.76375612E+03  d E =-.763777E+03  mag=     5.0085
   2 F= -.76383658E+03 E0= -.76381613E+03  d E =-.763837E+03  mag=     5.0060
   3 F= -.76386643E+03 E0= -.76384622E+03  d E =-.763866E+03  mag=     5.0080
   4 F= -.76388573E+03 E0= -.76386589E+03  d E =-.763886E+03  mag=     5.0077
   5 F= -.76389717E+03 E0= -.76387746E+03  d E =-.763897E+03  mag=     5.0071
   6 F= -.76389857E+03 E0= -.76387890E+03  d E =-.763899E+03  mag=     5.0087
   7 F= -.76388809E+03 E0= -.76386863E+03  d E =-.763888E+03  mag=     5.0086
   8 F= -.76390426E+03 E0= -.76388471E+03  d E =-.763904E+03  mag=     5.0085
   9 F= -.76390568E+03 E0= -.76388613E+03  d E =-.763906E+03  mag=     5.0071
  10 F= -.76390700E+03 E0= -.76388754E+03  d E =-.763907E+03  mag=     5.0067
  11 F= -.76390951E+03 E0= -.76389011E+03  d E =-.763910E+03  mag=     5.0078
  12 F= -.76390959E+03 E0= -.76389010E+03  d E =-.763910E+03  mag=     5.0078
   1 F= -.76391147E+03 E0= -.76389196E+03  d E =-.390173E-01  mag=     5.0079

       N       E                     dE             d eps       ncg     rms          rms(c)
...
DAV:   5    -0.763911953895E+03   -0.40160E-02   -0.73760E-02 18720   0.109E+00    0.688E-01
DAV:   6    -0.763912800226E+03   -0.84633E-03   -0.80466E-03 17475   0.423E-01    0.582E-01
DAV:   7    -0.763912339328E+03    0.46090E-03   -0.24192E-03 13425   0.412E-01    0.458E-01
DAV:   8    -0.763911319834E+03    0.10195E-02   -0.61722E-03 20715   0.934E-01    0.280E-01
DAV:   9    -0.763911308974E+03    0.10860E-04   -0.49627E-03 18510   0.565E-01    0.138E-01
DAV:  10    -0.763911471310E+03   -0.16234E-03   -0.15326E-03 15840   0.330E-01
   1 F= -.76391147E+03 E0= -.76389196E+03  d E =-.390173E-01  mag=     5.0079

  free  energy   TOTEN  =      -763.91147131 eV
  energy  without entropy=     -763.87245405  energy(sigma->0) =     -763.89196268
```

It started from PET-MAD's structure, slightly shaken. In 14 steps F fell by 0.33 eV, E0 ended at −763.8920 eV, and the largest force ended at 0.044 eV/Å. The cell's moment is 5.01 μB, against 3.65 without the defect.

Its atoms are Na 1 to 12, Cl 13 to 61, Cu 62 to 85 and Te 86 to 90. These are the relaxed atoms nearest to the defect, and any others that moved far, with the moments that VASP found in their spheres.

| Atom | From the defect (Å) | Offset x, y, z (Å) | Moved (Å) | Moment (μB) |
|---|---|---|---|---|
| Cl21 (the defect's) | 0.00 | 0.00 0.00 0.00 | 0.52 | 0.05 |
| Cu85 | 2.21 | −1.62 0.39 1.46 | 0.21 | 0.22 |
| Cu65 | 2.24 | 1.75 0.29 1.38 | 0.34 | 0.09 |
| Na7 | 3.16 | 0.23 −2.25 −2.20 | 0.62 | 0.00 |
| Cl40 | 3.28 | 0.12 2.51 −2.10 | 1.05 | 0.09 |
| Cl44 | 3.33 | 0.28 −2.72 1.89 | 0.30 | 0.09 |
| Te90 | 3.70 | −3.66 −0.55 0.19 | 0.06 | 0.06 |
| Cl20 | 3.71 | 1.85 2.68 1.78 | 0.14 | 0.02 |
| Cu74 | 3.75 | −1.72 1.60 −2.93 | 0.15 | 0.32 |
| Cl37 | 3.79 | −1.84 2.74 1.85 | 0.05 | 0.01 |
| Cl14 | 3.87 | −1.70 −0.65 −3.42 | 0.11 | 0.07 |
| Cu78 | 3.89 | 1.97 1.61 −2.93 | 0.14 | 0.22 |
| Te86 | 3.89 | 3.84 −0.59 0.17 | 0.12 | −0.02 |
| Na2 | 4.00 | −0.04 3.99 0.23 | 0.02 | 0.00 |
| Cl43 | 5.87 | −1.87 3.01 −4.69 | 0.30 | 0.09 |

E_defect − E_perfect = −763.8920 − (−783.2388) = 19.347 eV.

The error bar lacks the part for the sampling of k, which wasn't measured. The error bar is √(0.000² + 0.003²), which is rounded to 0.01 eV.

Against the pure elements, E_f = 19.347 + (−25.246) − (−5.949) = 0.05 ± 0.01 eV. It becomes 0.05 + (0.00) − (−0.92) = 0.97 eV when fixed by the rival phases.

### All the formation energies

| Defect | fixed by the rival phases (eV) | Error bar (eV) |
|---|---|---|
| Na vacancy | 0.95 | 0.04 |
| Na interstitial | 0.39 | 0.12 |
| Na-on-Cu antisite | 0.62 | 0.03 |
| Cu vacancy | 0.61 | 0.04 |
| Cu interstitial | 0.00 | 0.01 |
| Cu-on-Te antisite | 0.52 | 0.04 |
| Te vacancy | 0.77 | 0.05 |
| Te interstitial | 1.61 | 0.02 |
| Te-on-Cu antisite | 0.96 | 0.01 |
| Te-on-Cl antisite | 0.45 | 0.02 |
| Cl vacancy | 0.58 | 0.01 |
| Cl interstitial | 1.12 | 0.04 |
| Cl-on-Te antisite | 0.97 | 0.01 |

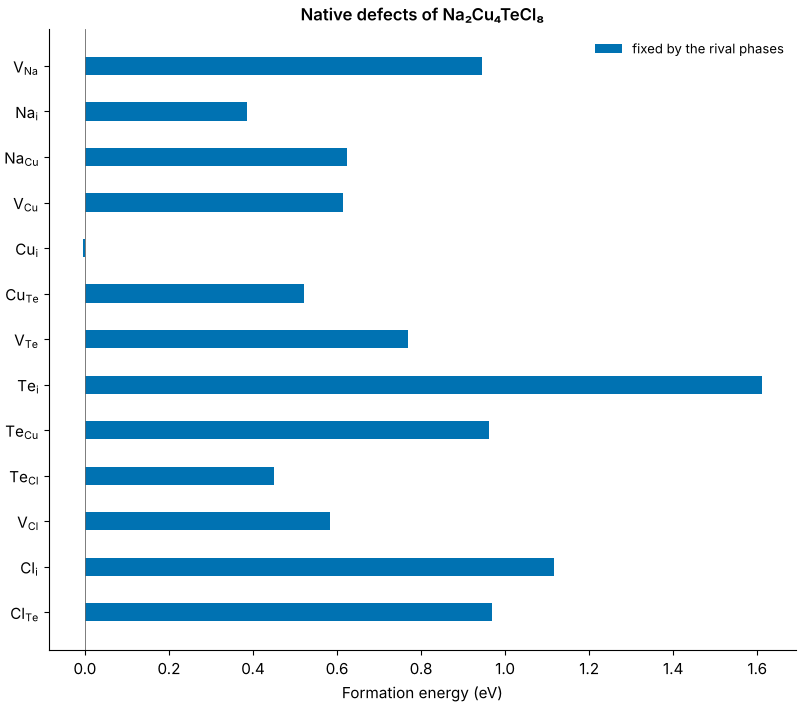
Each defect's formation energy at the chemical potentials that the neighbouring phases fix. V is a vacancy. A subscript i marks an interstitial. A pair of elements is an atom of the first on a site of the second.

### Disorder that keeps the composition

A set of defects that keeps the composition has an energy that depends on no chemical potential. Its members are far apart. In its error bar their changes with k add with their signs.

| Set | Defects | Their E_f against the pure elements (eV) | Sum (eV) | For each defect (eV) |
|---|---|---|---|---|
| Cu Frenkel pair | Cu vacancy, Cu interstitial | (0.88) + (−0.28) | 0.61 ± 0.04 | 0.30 |
| Schottky set | 8 × Cl vacancy, 4 × Cu vacancy, 2 × Na vacancy, Te vacancy | 8 × (1.50) + 4 × (0.88) + 2 × (4.01) + (0.77), with 15 atoms returned to the crystal at −0.972 each | 9.78 ± 0.25 | 0.65 |
| Na Frenkel pair | Na vacancy, Na interstitial | (4.01) + (−2.67) | 1.33 ± 0.13 | 0.67 |
| Te–Cl exchange | Te-on-Cl antisite, Cl-on-Te antisite | (1.37) + (0.05) | 1.42 ± 0.03 | 0.71 |
| Cu–Te exchange | Cu-on-Te antisite, Te-on-Cu antisite | (0.25) + (1.23) | 1.48 ± 0.04 | 0.74 |
| Cl Frenkel pair | Cl vacancy, Cl interstitial | (1.50) + (0.20) | 1.70 ± 0.05 | 0.85 |
| Te Frenkel pair | Te vacancy, Te interstitial | (0.77) + (1.61) | 2.38 ± 0.06 | 1.19 |

### Limits

The supercell has 90 atoms, and no larger one was tried. Each kind was calculated on one site, from one start. Clusters and impurities are left out, so the cheapest defect is only that among defects of single atoms. The crystal has covalent Te–Cl bonds, so a defect of a whole bonded group, which wasn't tried, could be cheaper. The diagrams, the sets and the equilibrium lack the Cu-on-Na antisite at 0, for which no run reached a usable energy. Of the 13 states that count, 1 hadn't finished relaxing. The Cu-on-Na antisite has no usable state. The error bars cover the k-points, and the unfinished relaxation, and leave out the cell's size, the functional and any lower minimum that no start found. The filling of the shells with U wasn't controlled, so part of an energy's change with k may be a change of filling. Spin–orbit coupling is left out. The balance between an ion's charges, and so the levels and chemical potentials, depends on U. The ions' moments start with 2 Cu up and 1 Cu down in the cell of 45 atoms, an order taken from the study of its magnetism. A Hubbard term is added, with U − J = 4.2 eV on the d shell of Cu (fitted so that the shell has HSE06's moment), in the crystal and in every phase that holds that element.
